# Simulated properties of Fe5Ni4O2F14, polymorph F1 (part 3 of 4)

The nominal charges in Fe5Ni4O2F14 are Fe +2, Ni +2, O -2 and F -1. A structure search gave the polymorphs and their orderings their names. “The learned potential” is the interatomic potential of that search. PET-MAD and PET-OMat are open learned potentials, and are named wherever they're used. Our DFT code, like VASP, is a plane-wave DFT code. These logs supplement a report on the compound, whose other calculations supply the inputs that aren't derived here.

## Molecular dynamics of Fe5Ni4O2F14, polymorph F1

Classical molecular dynamics in a learned interatomic potential, by velocity Verlet with stochastic rescaling of the velocities and of the cell, which sample the constant-temperature, constant-pressure ensemble. It asks whether the structure survives heat, where it melts, and how its atoms move. The nuclei are classical, which overstates the heat capacity and the expansion of light or stiffly bound atoms near room temperature, and understates their motion. The potential has no explicit electrons or spins. The runs last tens of picoseconds in small boxes, so surviving them shows that nothing happens quickly, and says nothing of slow decomposition.

Polymorph F1 has several orderings. Those run were F1-420 (56%) and F1-718 (44%), with the shares that they stand for at 300 K, by which the averages are weighted. No run is long enough for the orderings to come to equilibrium, so each keeps the one that it began with unless atoms are seen to move.

### Ordering F1-420

#### The box

Relaxed again in the learned potential, the cell has 50 atoms, with a = 5.834, b = 5.844 and c = 18.603 Å, α = 94.5°, β = 91.0° and γ = 115.7°. Its volume is 11.378 Å³ per atom, 0.5% more than in r²SCAN+rVV10. This is the smallest cell with its shortest edges, and all directions below refer to it.

| Atom | Element | x | y | z |
| --- | --- | --- | --- | --- |
| 1 | F | 0.0118 | 0.3027 | 0.7034 |
| 2 | Ni | 0.0236 | 0.2559 | 0.5058 |
| 3 | Fe | 0.3216 | 0.3700 | 0.3656 |
| 4 | Fe | 0.2696 | 0.2854 | 0.1226 |
| 5 | Fe | 0.7200 | 0.7068 | 0.8783 |
| 6 | Fe | 0.1951 | 0.6654 | 0.7572 |
| 7 | Fe | 0.6773 | 0.6314 | 0.6319 |
| 8 | Ni | 0.0073 | 0.7662 | 0.4908 |
| 9 | Fe | 0.7959 | 0.3264 | 0.2456 |
| 10 | Ni | 0.2440 | 0.7458 | 0.9991 |
| 11 | F | 0.3580 | 0.5219 | 0.8254 |
| 12 | F | 0.8480 | 0.4529 | 0.5532 |
| 13 | F | 0.9617 | 0.1819 | 0.3121 |
| 14 | F | 0.9094 | 0.1211 | 0.0707 |
| 15 | F | 0.0829 | 0.3943 | 0.9473 |
| 16 | F | 0.0198 | 0.7951 | 0.6879 |
| 17 | O | 0.6623 | 0.5872 | 0.4352 |
| 18 | F | 0.9751 | 0.6927 | 0.3007 |
| 19 | F | 0.6307 | 0.4561 | 0.1749 |
| 20 | F | 0.0825 | 0.8883 | 0.9292 |
| 21 | F | 0.8527 | 0.5177 | 0.8092 |
| 22 | O | 0.3649 | 0.4306 | 0.5636 |
| 23 | F | 0.1672 | 0.5596 | 0.4429 |
| 24 | F | 0.1395 | 0.4753 | 0.1944 |
| 25 | F | 0.9176 | 0.6194 | 0.0502 |
| 26 | F | 0.5336 | 0.8184 | 0.7037 |
| 27 | Fe | 0.5287 | 0.7543 | 0.5093 |
| 28 | Ni | 0.8251 | 0.8730 | 0.3671 |
| 29 | Fe | 0.7682 | 0.7876 | 0.1223 |
| 30 | Ni | 0.2192 | 0.2064 | 0.8780 |
| 31 | Ni | 0.6948 | 0.1663 | 0.7573 |
| 32 | Fe | 0.1810 | 0.1339 | 0.6343 |
| 33 | Ni | 0.5065 | 0.2643 | 0.4899 |
| 34 | Ni | 0.2950 | 0.8267 | 0.2460 |
| 35 | Fe | 0.7426 | 0.2477 | 0.9991 |
| 36 | F | 0.8734 | 0.0407 | 0.8267 |
| 37 | F | 0.3540 | 0.9539 | 0.5520 |
| 38 | F | 0.4755 | 0.6963 | 0.3147 |
| 39 | F | 0.4108 | 0.6123 | 0.0688 |
| 40 | F | 0.5694 | 0.8773 | 0.9479 |
| 41 | F | 0.5219 | 0.2980 | 0.6877 |
| 42 | O | 0.1582 | 0.0799 | 0.4339 |
| 43 | F | 0.4606 | 0.1733 | 0.2979 |
| 44 | F | 0.1240 | 0.9579 | 0.1767 |
| 45 | F | 0.5626 | 0.3724 | 0.9306 |
| 46 | F | 0.3699 | 0.0330 | 0.8088 |
| 47 | O | 0.8818 | 0.9485 | 0.5639 |
| 48 | F | 0.6871 | 0.0754 | 0.4411 |
| 49 | F | 0.6160 | 0.9565 | 0.1924 |
| 50 | F | 0.4015 | 0.0961 | 0.0521 |

It was repeated 3×3×1 times, which gives 450 atoms and a box 15.7 Å wide at its narrowest. The time step was 2 fs, set by the lightest atom.

#### Heating until it flows

Three independent runs began at 100 K and were heated at 20 K/ps at zero pressure, with the cell free to change size and shape. The first run's table has every element. Each row is a mean over 2 ps. An element's order is the projection of its 20 strongest Bragg amplitudes on those of the crystal at rest, Re Σ F(hkl) F₀(hkl)* / Σ |F₀(hkl)|². Vibration lowers it gently, and melting takes it to 0. Its move is the mean squared shift, in Å², of its atoms' mean positions since two rows before. The order counts as lost from where its mean over the atoms stays under 0.25, which sliding layers or turning groups can bring about too. The box flows from where every element's move stays over 1.5 Å².

| T (K) | Enthalpy (meV/atom) | V (Å³/atom) | F order | Ni order | Fe order | O order | Mean order | F move | Ni move | Fe move | O move |
| --- | --- | --- | --- | --- | --- | --- | --- | --- | --- | --- | --- |
| 120 | 0.0 | 11.403 | 0.98 | 0.99 | 0.99 | 0.99 | 0.99 | 0.00 | 0.00 | 0.00 | 0.00 |
| 160 | 11.5 | 11.432 | 0.98 | 0.99 | 0.99 | 0.99 | 0.98 | 0.00 | 0.00 | 0.00 | 0.00 |
| 200 | 21.3 | 11.434 | 0.97 | 0.99 | 0.98 | 0.99 | 0.98 | 0.00 | 0.00 | 0.00 | 0.00 |
| 240 | 32.0 | 11.444 | 0.96 | 0.98 | 0.98 | 0.98 | 0.97 | 0.00 | 0.00 | 0.00 | 0.00 |
| 280 | 43.0 | 11.473 | 0.96 | 0.98 | 0.97 | 0.98 | 0.97 | 0.00 | 0.00 | 0.00 | 0.00 |
| 320 | 53.0 | 11.511 | 0.95 | 0.98 | 0.97 | 0.97 | 0.96 | 0.00 | 0.00 | 0.00 | 0.00 |
| 360 | 65.3 | 11.501 | 0.95 | 0.98 | 0.97 | 0.98 | 0.96 | 0.00 | 0.00 | 0.00 | 0.00 |
| 400 | 77.4 | 11.525 | 0.94 | 0.97 | 0.97 | 0.98 | 0.95 | 0.00 | 0.00 | 0.00 | 0.00 |
| 440 | 84.7 | 11.545 | 0.93 | 0.97 | 0.96 | 0.98 | 0.95 | 0.00 | 0.00 | 0.00 | 0.00 |
| 480 | 93.5 | 11.550 | 0.92 | 0.97 | 0.96 | 0.98 | 0.94 | 0.00 | 0.00 | 0.00 | 0.00 |
| 520 | 109.9 | 11.607 | 0.92 | 0.96 | 0.95 | 0.97 | 0.94 | 0.00 | 0.00 | 0.00 | 0.00 |
| 560 | 116.4 | 11.597 | 0.91 | 0.96 | 0.95 | 0.97 | 0.93 | 0.00 | 0.00 | 0.00 | 0.00 |
| 600 | 128.7 | 11.615 | 0.91 | 0.96 | 0.95 | 0.97 | 0.93 | 0.00 | 0.00 | 0.00 | 0.00 |
| 640 | 135.1 | 11.642 | 0.90 | 0.95 | 0.94 | 0.97 | 0.92 | 0.00 | 0.00 | 0.00 | 0.00 |
| 680 | 147.1 | 11.700 | 0.89 | 0.95 | 0.94 | 0.96 | 0.91 | 0.00 | 0.00 | 0.00 | 0.00 |
| 720 | 159.7 | 11.667 | 0.89 | 0.95 | 0.94 | 0.96 | 0.91 | 0.00 | 0.00 | 0.00 | 0.00 |
| 760 | 171.6 | 11.725 | 0.88 | 0.94 | 0.92 | 0.95 | 0.90 | 0.00 | 0.00 | 0.00 | 0.00 |
| 800 | 179.0 | 11.734 | 0.87 | 0.94 | 0.93 | 0.96 | 0.90 | 0.00 | 0.00 | 0.00 | 0.00 |
| 840 | 191.5 | 11.757 | 0.87 | 0.94 | 0.92 | 0.95 | 0.89 | 0.00 | 0.00 | 0.00 | 0.00 |
| 880 | 209.7 | 11.789 | 0.86 | 0.93 | 0.92 | 0.95 | 0.89 | 0.00 | 0.00 | 0.00 | 0.00 |
| 920 | 212.7 | 11.770 | 0.85 | 0.93 | 0.90 | 0.95 | 0.88 | 0.00 | 0.00 | 0.00 | 0.00 |
| 960 | 234.2 | 11.836 | 0.84 | 0.93 | 0.90 | 0.95 | 0.87 | 0.00 | 0.00 | 0.00 | 0.00 |
| 1000 | 238.9 | 11.829 | 0.84 | 0.92 | 0.90 | 0.95 | 0.87 | 0.00 | 0.00 | 0.00 | 0.00 |
| 1040 | 248.8 | 11.898 | 0.83 | 0.92 | 0.90 | 0.95 | 0.87 | 0.00 | 0.00 | 0.00 | 0.00 |
| 1080 | 274.6 | 11.947 | 0.82 | 0.91 | 0.89 | 0.94 | 0.86 | 0.00 | 0.00 | 0.00 | 0.00 |
| 1120 | 271.1 | 11.918 | 0.82 | 0.91 | 0.89 | 0.94 | 0.86 | 0.00 | 0.00 | 0.00 | 0.00 |
| 1160 | 289.0 | 11.991 | 0.81 | 0.91 | 0.88 | 0.94 | 0.85 | 0.00 | 0.00 | 0.00 | 0.00 |
| 1200 | 299.5 | 11.996 | 0.81 | 0.91 | 0.88 | 0.94 | 0.85 | 0.00 | 0.00 | 0.00 | 0.00 |
| 1240 | 319.1 | 12.065 | 0.79 | 0.88 | 0.87 | 0.93 | 0.83 | 0.00 | 0.00 | 0.00 | 0.00 |
| 1280 | 316.7 | 12.031 | 0.79 | 0.90 | 0.87 | 0.93 | 0.84 | 0.00 | 0.00 | 0.00 | 0.00 |
| 1320 | 330.2 | 12.011 | 0.78 | 0.89 | 0.86 | 0.93 | 0.83 | 0.00 | 0.00 | 0.00 | 0.00 |
| 1360 | 347.1 | 12.065 | 0.76 | 0.88 | 0.84 | 0.92 | 0.81 | 0.00 | 0.00 | 0.00 | 0.00 |
| 1400 | 360.0 | 12.120 | 0.76 | 0.88 | 0.85 | 0.92 | 0.81 | 0.00 | 0.00 | 0.00 | 0.00 |
| 1440 | 374.2 | 12.130 | 0.75 | 0.86 | 0.84 | 0.91 | 0.80 | 0.00 | 0.00 | 0.00 | 0.00 |
| 1480 | 388.6 | 12.225 | 0.74 | 0.85 | 0.82 | 0.90 | 0.78 | 0.00 | 0.00 | 0.00 | 0.00 |
| 1520 | 401.6 | 12.224 | 0.72 | 0.84 | 0.80 | 0.89 | 0.77 | 0.01 | 0.01 | 0.01 | 0.00 |
| 1560 | 402.0 | 12.230 | 0.71 | 0.85 | 0.81 | 0.91 | 0.77 | 0.01 | 0.01 | 0.00 | 0.00 |
| 1600 | 407.3 | 12.240 | 0.72 | 0.85 | 0.82 | 0.90 | 0.77 | 0.01 | 0.01 | 0.01 | 0.00 |
| 1640 | 444.1 | 12.284 | 0.70 | 0.83 | 0.79 | 0.88 | 0.75 | 0.01 | 0.01 | 0.01 | 0.01 |
| 1680 | 467.6 | 12.426 | 0.68 | 0.81 | 0.77 | 0.88 | 0.74 | 0.01 | 0.02 | 0.01 | 0.01 |
| 1720 | 479.5 | 12.508 | 0.66 | 0.78 | 0.75 | 0.88 | 0.71 | 0.01 | 0.11 | 0.02 | 0.01 |
| 1760 | 501.0 | 12.542 | 0.64 | 0.78 | 0.74 | 0.86 | 0.70 | 0.02 | 0.09 | 0.03 | 0.01 |
| 1800 | 509.1 | 12.518 | 0.62 | 0.75 | 0.71 | 0.85 | 0.68 | 0.02 | 0.35 | 0.05 | 0.02 |
| 1840 | 540.0 | 12.949 | 0.54 | 0.64 | 0.58 | 0.79 | 0.58 | 0.18 | 0.64 | 0.52 | 0.07 |
| 1880 | 622.3 | 13.680 | 0.23 | 0.34 | 0.24 | 0.50 | 0.28 | 1.69 | 1.75 | 2.14 | 0.62 |
| 1920 | 705.2 | 14.701 | 0.01 | 0.05 | -0.01 | 0.10 | 0.02 | 10.59 | 7.03 | 7.72 | 5.30 |
| 1960 | 715.5 | 15.317 | -0.01 | 0.01 | 0.01 | 0.05 | 0.00 | 19.58 | 13.04 | 10.11 | 10.32 |
| 2000 | 735.6 | 15.268 | 0.00 | -0.03 | 0.00 | 0.02 | 0.00 | 20.27 | 15.31 | 12.63 | 9.81 |
| 2040 | 767.1 | 15.471 | -0.01 | -0.02 | 0.00 | 0.06 | 0.00 | 22.77 | 13.77 | 15.74 | 10.78 |
| 2080 | 780.0 | 16.245 | 0.00 | 0.01 | 0.01 | 0.04 | 0.00 | 27.16 | 19.70 | 17.80 | 19.06 |

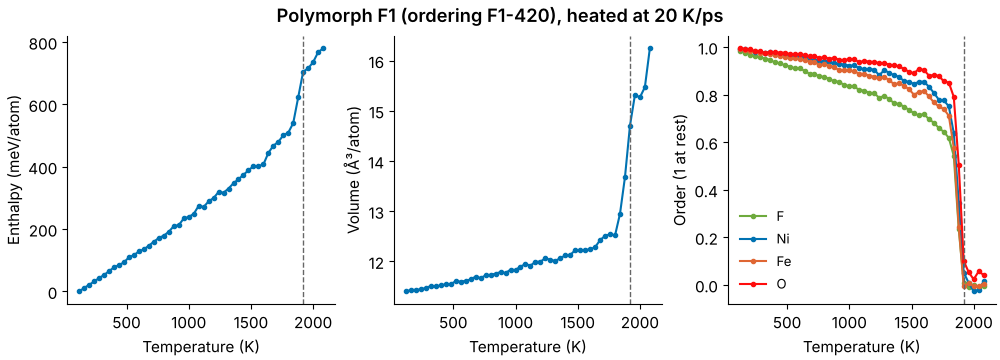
The enthalpy (from the first point), volume and each element's order as polymorph F1 (ordering F1-420) is heated at 20 K/ps in the learned potential. The dashed line, at 1920 K, is where the order's mean over the atoms falls under 0.25 for good.

Heated at 20 K/ps, the crystal lost its order at about 1920 K and flowed from there. A perfect crystal with no surface superheats at this rate, so it would melt below where it flowed.

Another run, with the order's mean over the atoms, and the least move among the elements:

| T (K) | Enthalpy (meV/atom) | V (Å³/atom) | Mean order | Move |
| --- | --- | --- | --- | --- |
| 120 | 0.0 | 11.410 | 0.99 | 0.00 |
| 160 | 9.7 | 11.438 | 0.98 | 0.00 |
| 200 | 19.8 | 11.443 | 0.98 | 0.00 |
| 240 | 31.2 | 11.473 | 0.97 | 0.00 |
| 280 | 39.9 | 11.474 | 0.97 | 0.00 |
| 320 | 52.4 | 11.494 | 0.96 | 0.00 |
| 360 | 63.5 | 11.502 | 0.96 | 0.00 |
| 400 | 71.5 | 11.534 | 0.95 | 0.00 |
| 440 | 82.2 | 11.548 | 0.95 | 0.00 |
| 480 | 93.0 | 11.564 | 0.95 | 0.00 |
| 520 | 105.8 | 11.582 | 0.94 | 0.00 |
| 560 | 117.9 | 11.608 | 0.93 | 0.00 |
| 600 | 129.5 | 11.633 | 0.92 | 0.00 |
| 640 | 136.7 | 11.673 | 0.92 | 0.00 |
| 680 | 149.9 | 11.656 | 0.92 | 0.00 |
| 720 | 159.5 | 11.644 | 0.91 | 0.00 |
| 760 | 168.1 | 11.697 | 0.91 | 0.00 |
| 800 | 184.0 | 11.757 | 0.90 | 0.00 |
| 840 | 192.9 | 11.805 | 0.89 | 0.00 |
| 880 | 204.8 | 11.811 | 0.89 | 0.00 |
| 920 | 217.4 | 11.776 | 0.88 | 0.00 |
| 960 | 225.8 | 11.808 | 0.87 | 0.00 |
| 1000 | 239.2 | 11.846 | 0.87 | 0.00 |
| 1040 | 245.9 | 11.876 | 0.87 | 0.00 |
| 1080 | 263.6 | 11.921 | 0.86 | 0.00 |
| 1120 | 275.9 | 11.958 | 0.85 | 0.00 |
| 1160 | 292.5 | 11.955 | 0.84 | 0.00 |
| 1200 | 303.6 | 11.965 | 0.84 | 0.00 |
| 1240 | 320.8 | 12.011 | 0.83 | 0.00 |
| 1280 | 324.3 | 12.076 | 0.82 | 0.00 |
| 1320 | 330.0 | 12.041 | 0.82 | 0.00 |
| 1360 | 344.1 | 12.068 | 0.82 | 0.00 |
| 1400 | 359.7 | 12.079 | 0.81 | 0.00 |
| 1440 | 384.0 | 12.240 | 0.79 | 0.00 |
| 1480 | 388.4 | 12.288 | 0.78 | 0.00 |
| 1520 | 386.2 | 12.185 | 0.79 | 0.01 |
| 1560 | 406.4 | 12.304 | 0.77 | 0.01 |
| 1600 | 429.5 | 12.299 | 0.76 | 0.01 |
| 1640 | 438.2 | 12.369 | 0.75 | 0.01 |
| 1680 | 454.4 | 12.398 | 0.74 | 0.01 |
| 1720 | 467.6 | 12.447 | 0.72 | 0.01 |
| 1760 | 490.6 | 12.484 | 0.69 | 0.01 |
| 1800 | 503.8 | 12.511 | 0.69 | 0.02 |
| 1840 | 539.4 | 12.778 | 0.62 | 0.06 |
| 1880 | 637.0 | 13.678 | 0.25 | 1.24 |
| 1920 | 698.9 | 14.842 | 0.03 | 6.80 |
| 1960 | 702.9 | 15.223 | 0.00 | 12.19 |
| 2000 | 736.2 | 15.250 | 0.00 | 13.15 |
| 2040 | 762.4 | 15.391 | 0.01 | 10.22 |
| 2080 | 777.0 | 15.256 | 0.01 | 12.30 |

Another run, with the order's mean over the atoms, and the least move among the elements:

| T (K) | Enthalpy (meV/atom) | V (Å³/atom) | Mean order | Move |
| --- | --- | --- | --- | --- |
| 120 | 0.0 | 11.411 | 0.99 | 0.00 |
| 160 | 8.7 | 11.434 | 0.98 | 0.00 |
| 200 | 19.1 | 11.445 | 0.98 | 0.00 |
| 240 | 31.5 | 11.461 | 0.97 | 0.00 |
| 280 | 40.7 | 11.488 | 0.97 | 0.00 |
| 320 | 51.3 | 11.504 | 0.96 | 0.00 |
| 360 | 62.7 | 11.531 | 0.96 | 0.00 |
| 400 | 70.8 | 11.519 | 0.96 | 0.00 |
| 440 | 83.5 | 11.546 | 0.95 | 0.00 |
| 480 | 91.9 | 11.563 | 0.94 | 0.00 |
| 520 | 100.3 | 11.558 | 0.94 | 0.00 |
| 560 | 110.5 | 11.602 | 0.93 | 0.00 |
| 600 | 126.5 | 11.601 | 0.92 | 0.00 |
| 640 | 132.6 | 11.642 | 0.92 | 0.00 |
| 680 | 148.3 | 11.672 | 0.92 | 0.00 |
| 720 | 162.6 | 11.662 | 0.91 | 0.00 |
| 760 | 177.2 | 11.731 | 0.89 | 0.00 |
| 800 | 179.9 | 11.713 | 0.90 | 0.00 |
| 840 | 196.0 | 11.759 | 0.89 | 0.00 |
| 880 | 202.5 | 11.765 | 0.89 | 0.00 |
| 920 | 206.2 | 11.770 | 0.89 | 0.00 |
| 960 | 224.7 | 11.787 | 0.88 | 0.00 |
| 1000 | 228.4 | 11.764 | 0.88 | 0.00 |
| 1040 | 242.4 | 11.823 | 0.87 | 0.00 |
| 1080 | 259.5 | 11.880 | 0.86 | 0.00 |
| 1120 | 274.6 | 11.902 | 0.85 | 0.00 |
| 1160 | 276.4 | 11.929 | 0.85 | 0.00 |
| 1200 | 297.2 | 12.009 | 0.84 | 0.00 |
| 1240 | 306.2 | 11.968 | 0.84 | 0.00 |
| 1280 | 310.8 | 11.958 | 0.84 | 0.00 |
| 1320 | 327.3 | 12.045 | 0.82 | 0.00 |
| 1360 | 341.8 | 12.139 | 0.82 | 0.00 |
| 1400 | 357.7 | 12.110 | 0.81 | 0.00 |
| 1440 | 372.3 | 12.147 | 0.80 | 0.00 |
| 1480 | 385.2 | 12.179 | 0.79 | 0.00 |
| 1520 | 400.7 | 12.268 | 0.79 | 0.00 |
| 1560 | 408.1 | 12.291 | 0.78 | 0.01 |
| 1600 | 423.5 | 12.329 | 0.77 | 0.00 |
| 1640 | 447.3 | 12.340 | 0.73 | 0.01 |
| 1680 | 462.0 | 12.419 | 0.74 | 0.01 |
| 1720 | 471.3 | 12.508 | 0.72 | 0.01 |
| 1760 | 499.5 | 12.515 | 0.68 | 0.01 |
| 1800 | 500.2 | 12.508 | 0.70 | 0.01 |
| 1840 | 512.7 | 12.571 | 0.68 | 0.01 |
| 1880 | 573.7 | 12.947 | 0.51 | 0.10 |
| 1920 | 674.3 | 13.938 | 0.08 | 2.33 |
| 1960 | 703.8 | 14.598 | 0.02 | 6.77 |
| 2000 | 729.7 | 15.092 | 0.00 | 8.95 |
| 2040 | 740.6 | 15.126 | 0.00 | 11.71 |
| 2080 | 765.3 | 15.430 | 0.01 | 14.71 |
| 2120 | 792.0 | 15.710 | 0.00 | 14.99 |

Read in the same way, the runs give:

| Run | Order lost (K) | Flows (K) |
| --- | --- | --- |
| 1 | 1920 | 1920 |
| 2 | 1920 | 1920 |
| 3 | 1920 | 1920 |

Over 3 independent heating runs the order was lost at 1920 ± 20 K. That error is the runs' scatter, and leaves out the potential's own. It is the standard error of the mean, or half the step between rows if that is larger.

#### The crystal beside its own melt

A second copy of the box was melted, and cooled to 1360 K. That melt and the crystal were each followed there for 8 ps at zero pressure. The enthalpy is from the crystal at rest. Errors are from five blocks, and are doubled, since blocks so short are correlated.

|  | Enthalpy (meV/atom) | V (Å³/atom) |
| --- | --- | --- |
| Crystal | 377.9 ± 3.5 | 12.115 ± 0.022 |
| Melt | 542.1 ± 2.1 | 13.530 ± 0.087 |

So the heat of melting at that temperature is 542.1 − 377.9 = 164 ± 4 meV per atom, and the volume changes by 13.530/12.115 − 1 = 12%. A melt that is thick at that temperature may not have had time to settle, which those errors leave out.

A surface takes away the barrier to melting, so such a melt was stacked on a slab of the crystal 31.8 Å thick, cut across the b axis where that leaves the least dipole. That gave 1350 atoms, 51.1 Å long, with two interfaces of 342 Å². Copies settled for 4 ps at each temperature and then ran for 40 ps at zero pressure. Melting takes up heat and freezing gives it out, so the enthalpy shows which side grows. The table has it in meV per atom, from the mean of each run's first three values.

| Time (ps) | 1080 K | 1210 K | 1340 K | 1480 K | 1610 K | 1750 K |
| --- | --- | --- | --- | --- | --- | --- |
| 1 | -0.3 | 3.8 | 1.6 | -9.0 | -9.1 | -19.7 |
| 3 | 1.7 | -4.4 | -0.7 | -2.5 | 6.3 | 4.4 |
| 5 | -1.4 | 0.5 | -0.9 | 11.4 | 2.7 | 15.4 |
| 7 | -6.3 | -7.5 | 4.1 | 13.5 | 13.9 | 26.2 |
| 9 | -9.9 | -2.9 | -2.8 | 15.9 | 32.8 | 22.6 |
| 11 | -9.6 | -7.7 | 0.1 | 30.6 | 33.4 | 16.8 |
| 13 | -13.8 | -3.2 | -4.9 | 42.4 | 33.8 | 22.4 |
| 15 | -8.4 | -6.8 | 4.9 | 48.8 | 34.9 | 16.6 |
| 17 | -16.7 | -8.0 | 8.4 | 42.9 | 42.7 | 16.5 |
| 19 | -15.6 | -4.5 | 13.6 | 54.9 | 35.5 | 12.3 |
| 21 | -12.1 | -1.6 | 14.5 | 63.0 | 42.9 | 13.1 |
| 23 | -11.5 | 1.5 | 20.0 | 70.6 | 39.8 | 10.4 |
| 25 | -12.7 | -9.5 | 11.0 | 72.7 | 45.0 | 29.7 |
| 27 | -16.5 | -8.3 | 12.5 | 75.7 | 36.6 | 16.3 |
| 29 | -13.5 | -7.2 | 18.7 | 78.3 | 39.4 | 11.9 |
| 31 | -13.4 | 2.4 | 26.1 | 70.7 | 37.5 | 6.0 |
| 33 | -13.4 | -7.3 | 28.0 | 65.7 | 40.6 | 15.5 |
| 35 | -12.3 | -6.9 | 11.9 | 68.1 | 37.5 | 11.1 |
| 37 | -13.7 | -3.6 | 15.8 | 75.1 | 27.1 | 7.3 |
| 39 | -14.3 | -7.0 | 17.9 | 81.0 | 36.4 | 8.6 |

The mean of the last three values, over the heat of melting of 164 meV per atom, is the run's rise, which is about the share of the box that melted between those times. It misses what melted sooner, so it can be small in a hot run whose slab has gone. Its error is from the scatter between successive values, taken 1.6 times since they are correlated. The table also gives the share of each element's atoms in the slab that ended within 1.5 Å of where they began, and the share of the melt's atoms within 0.7 Å of the crystal's lattice, carried on beyond its faces, at the start and at the end. A run melts if its rise is over 6% and over twice its error. If instead no element kept 30% of its places, its slab counts as gone, by melting while it settled, provided that a colder run melted. Otherwise it has only left its places, as sliding would do too. It grows if half the melt ends on the lattice, or if the enthalpy fell by 6% and the share on the lattice rose by 10 points, since a cold melt also gives out heat by relaxing.

| T (K) | Rise (%) | F kept (%) | Ni kept (%) | Fe kept (%) | O kept (%) | Melt on the lattice (%) | Verdict |
| --- | --- | --- | --- | --- | --- | --- | --- |
| 1080 | -8 ± 2 | 96 | 97 | 96 | 100 | 14 to 22 | steady |
| 1210 | -4 ± 3 | 92 | 93 | 97 | 99 | 12 to 15 | steady |
| 1340 | 9 ± 3 | 65 | 67 | 62 | 71 | 9 to 5 | melts |
| 1480 | 45 ± 3 | 1 | 2 | 1 | 1 | 8 to 4 | melts |
| 1610 | 21 ± 4 | 0 | 1 | 1 | 1 | 8 to 4 | melts |
| 1750 | 5 ± 5 | 0 | 1 | 1 | 0 | 5 to 4 | slab gone |

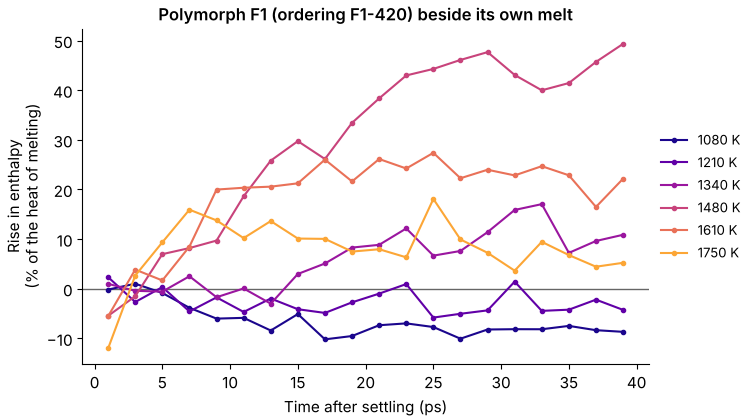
The enthalpy of a box of polymorph F1 (ordering F1-420) and its melt against time, at 6 temperatures, from each run's start and as a share of the heat of melting. A rising line is melting, and a falling one is growth or a relaxing melt. A level line is a slab that neither melts nor grows, or one that has already gone. At 1750 K the slab had gone, but any rise from the run's start to its end is too small or too uncertain to show by itself that it melted.

Beside its own melt it melted from 1340 K, and at 1210 K did not clearly melt in 40 ps. It was never seen to grow, so the melting point may be well below 1340 K, and below runs in which the slab stood. A complex crystal grows far more slowly than it melts, and a slab this thin can melt a little below the bulk. This is melting to a liquid of the same composition, and a real sample may first split into other compounds, which takes longer than any of these runs.

#### Runs at fixed temperatures

Independent runs began from the crystal at rest. Each settled for 10 ps and was measured for 20 ps at zero pressure, and then ran for 20 ps in its mean cell with a weak thermostat, so that the vibrations are undisturbed. The temperatures were chosen from the runs above. The enthalpy is measured from the crystal at rest, and errors are from five blocks.

| T set (K) | T found (K) | Enthalpy (meV/atom) | V (Å³/atom) | a (Å) | b (Å) | c (Å) | α (°) | β (°) | γ (°) |
| --- | --- | --- | --- | --- | --- | --- | --- | --- | --- |
| 300 | 299 | 78.4 ± 0.4 | 11.489 ± 0.007 | 5.858 ± 0.004 | 5.862 ± 0.004 | 18.661 ± 0.020 | 94.44 ± 0.06 | 90.72 ± 0.07 | 115.78 ± 0.04 |
| 525 | 524 | 138.9 ± 1.5 | 11.599 ± 0.003 | 5.869 ± 0.008 | 5.870 ± 0.006 | 18.747 ± 0.026 | 94.33 ± 0.07 | 90.80 ± 0.04 | 115.61 ± 0.11 |
| 750 | 759 | 203.7 ± 0.5 | 11.723 ± 0.005 | 5.904 ± 0.008 | 5.893 ± 0.014 | 18.825 ± 0.007 | 94.48 ± 0.09 | 90.59 ± 0.14 | 115.98 ± 0.08 |
| 1000 | 1007 | 273.3 ± 2.8 | 11.853 ± 0.007 | 5.908 ± 0.006 | 5.910 ± 0.012 | 18.939 ± 0.032 | 94.11 ± 0.16 | 90.45 ± 0.10 | 115.89 ± 0.07 |
| 1225 | 1218 | 335.7 ± 3.0 | 12.003 ± 0.008 | 5.949 ± 0.008 | 5.971 ± 0.006 | 18.925 ± 0.032 | 94.52 ± 0.05 | 90.44 ± 0.15 | 116.27 ± 0.06 |

A run that is still changing shows a drift. These are successive tenths of each measured stretch, as the enthalpy in meV per atom and V in Å³ per atom.

| Tenth | 300 K | 525 K | 750 K | 1000 K | 1225 K |
| --- | --- | --- | --- | --- | --- |
| 1 | 77.0, 11.485 | 136.6, 11.592 | 204.0, 11.745 | 277.9, 11.873 | 334.3, 12.016 |
| 2 | 78.9, 11.488 | 132.9, 11.601 | 202.5, 11.715 | 260.5, 11.835 | 337.6, 12.029 |
| 3 | 78.7, 11.521 | 138.4, 11.603 | 202.5, 11.717 | 278.1, 11.815 | 336.4, 11.981 |
| 4 | 77.6, 11.508 | 139.3, 11.614 | 207.4, 11.696 | 269.5, 11.875 | 337.6, 11.990 |
| 5 | 78.1, 11.468 | 137.6, 11.586 | 203.6, 11.705 | 286.3, 11.887 | 340.5, 12.016 |
| 6 | 76.7, 11.476 | 136.9, 11.601 | 205.6, 11.735 | 280.1, 11.865 | 340.7, 12.009 |
| 7 | 80.1, 11.492 | 137.0, 11.596 | 204.1, 11.767 | 274.6, 11.814 | 342.7, 12.005 |
| 8 | 77.8, 11.477 | 143.0, 11.593 | 202.8, 11.696 | 271.7, 11.850 | 338.4, 12.025 |
| 9 | 78.5, 11.490 | 140.9, 11.596 | 201.6, 11.704 | 267.7, 11.860 | 323.4, 11.956 |
| 10 | 80.7, 11.491 | 146.5, 11.610 | 203.0, 11.753 | 266.2, 11.860 | 325.2, 12.005 |

Straight lines were put through the runs at 300, 525, 750, 1000 and 1225 K. They take the two coldest runs, and further ones for as long as the framework stands, no element diffuses and the relaxed frame stays within 3 meV per atom of the coldest's (below). A line's slope is Σ (T − T̄) y / Σ (T − T̄)², where T is the temperature found and Σ (T − T̄)² = 538981 K². With y = ln V, the volume's expansion is 25.327/538981 = 47 ± 2 × 10⁻⁶/K. The same for a, b and c gives 16 ± 2, 19 ± 4 and 17 ± 2 × 10⁻⁶/K. With y the enthalpy in meV, the heat capacity is 150654/538981 = 0.2795 meV/K per atom, or 3.24 ± 0.03 k. The errors are from the blocks' errors, or from the points' scatter about the line where that is larger. These are means over that range with classical nuclei, and a classical harmonic crystal has exactly 3 k.

#### Whether it survives

The last frame of each run was relaxed at 0 K, cell and all. A crystal that only vibrated returns to its starting energy, one that gathered defects ends above it, and an end below it is a lower structure or distortion that this box can hold. The framework counts as standing if the order's mean over the atoms is over 0.2 and some element's is over 0.3.

| T (K) | F order | Ni order | Fe order | O order | Mean order | Relaxed energy (meV/atom) | Relaxed V (Å³/atom) | Atoms off their sites |
| --- | --- | --- | --- | --- | --- | --- | --- | --- |
| 300 | 0.95 | 0.98 | 0.97 | 0.98 | 0.96 | 0.0 | 11.376 | 0 |
| 525 | 0.92 | 0.96 | 0.95 | 0.97 | 0.93 | 0.1 | 11.381 | 0 |
| 750 | 0.88 | 0.94 | 0.93 | 0.96 | 0.91 | 0.0 | 11.377 | 0 |
| 1000 | 0.83 | 0.92 | 0.90 | 0.94 | 0.87 | 0.0 | 11.377 | 0 |
| 1225 | 0.78 | 0.89 | 0.86 | 0.93 | 0.82 | 0.0 | 11.377 | 0 |

The framework stood for 50 ps at 300, 525, 750, 1000 and 1225 K. Relaxed at 0 K, the last frame from 300, 525, 750, 1000 and 1225 K returned to the starting structure. No element's own diffusion was resolved while the framework stood.

#### Thermal motion

The atoms' paths were followed over the last 40 ps of each run.

The mean squared displacement of F, in Å²:

| Time (ps) | 300 K | 525 K | 750 K | 1000 K | 1225 K |
| --- | --- | --- | --- | --- | --- |
| 0.05 | 0.051 | 0.090 | 0.130 | 0.181 | 0.223 |
| 0.10 | 0.070 | 0.125 | 0.182 | 0.258 | 0.327 |
| 0.15 | 0.068 | 0.122 | 0.177 | 0.251 | 0.318 |
| 0.25 | 0.057 | 0.106 | 0.154 | 0.227 | 0.286 |
| 0.45 | 0.058 | 0.105 | 0.154 | 0.222 | 0.278 |
| 0.75 | 0.058 | 0.104 | 0.151 | 0.215 | 0.272 |
| 1.35 | 0.056 | 0.101 | 0.145 | 0.213 | 0.267 |
| 2.30 | 0.054 | 0.098 | 0.146 | 0.211 | 0.274 |
| 4.00 | 0.055 | 0.103 | 0.151 | 0.213 | 0.273 |
| 6.00 | 0.055 | 0.102 | 0.150 | 0.213 | 0.267 |
| 8.00 | 0.056 | 0.102 | 0.149 | 0.214 | 0.268 |
| 10.00 | 0.054 | 0.098 | 0.149 | 0.215 | 0.271 |
| 12.00 | 0.056 | 0.102 | 0.148 | 0.213 | 0.271 |
| 14.00 | 0.057 | 0.101 | 0.149 | 0.214 | 0.269 |
| 16.00 | 0.056 | 0.103 | 0.151 | 0.209 | 0.269 |

The mean squared displacement of Ni, in Å²:

| Time (ps) | 300 K | 525 K | 750 K | 1000 K | 1225 K |
| --- | --- | --- | --- | --- | --- |
| 0.05 | 0.021 | 0.037 | 0.054 | 0.074 | 0.092 |
| 0.10 | 0.036 | 0.067 | 0.098 | 0.141 | 0.181 |
| 0.15 | 0.037 | 0.071 | 0.105 | 0.154 | 0.199 |
| 0.25 | 0.033 | 0.064 | 0.094 | 0.142 | 0.178 |
| 0.45 | 0.029 | 0.056 | 0.084 | 0.125 | 0.160 |
| 0.75 | 0.033 | 0.061 | 0.086 | 0.124 | 0.158 |
| 1.35 | 0.031 | 0.059 | 0.084 | 0.124 | 0.154 |
| 2.30 | 0.029 | 0.055 | 0.082 | 0.123 | 0.160 |
| 4.00 | 0.031 | 0.059 | 0.087 | 0.125 | 0.162 |
| 6.00 | 0.031 | 0.057 | 0.088 | 0.129 | 0.160 |
| 8.00 | 0.031 | 0.057 | 0.085 | 0.125 | 0.157 |
| 10.00 | 0.029 | 0.056 | 0.084 | 0.126 | 0.157 |
| 12.00 | 0.033 | 0.055 | 0.085 | 0.124 | 0.165 |
| 14.00 | 0.031 | 0.055 | 0.088 | 0.129 | 0.161 |
| 16.00 | 0.029 | 0.057 | 0.084 | 0.121 | 0.158 |

The mean squared displacement of Fe, in Å²:

| Time (ps) | 300 K | 525 K | 750 K | 1000 K | 1225 K |
| --- | --- | --- | --- | --- | --- |
| 0.05 | 0.023 | 0.041 | 0.059 | 0.081 | 0.100 |
| 0.10 | 0.044 | 0.081 | 0.117 | 0.168 | 0.214 |
| 0.15 | 0.047 | 0.089 | 0.130 | 0.191 | 0.249 |
| 0.25 | 0.039 | 0.074 | 0.109 | 0.167 | 0.219 |
| 0.45 | 0.036 | 0.067 | 0.099 | 0.148 | 0.191 |
| 0.75 | 0.039 | 0.071 | 0.102 | 0.147 | 0.190 |
| 1.35 | 0.036 | 0.067 | 0.096 | 0.144 | 0.186 |
| 2.30 | 0.034 | 0.065 | 0.095 | 0.142 | 0.195 |
| 4.00 | 0.037 | 0.070 | 0.101 | 0.147 | 0.198 |
| 6.00 | 0.035 | 0.068 | 0.100 | 0.147 | 0.192 |
| 8.00 | 0.036 | 0.070 | 0.099 | 0.149 | 0.197 |
| 10.00 | 0.034 | 0.066 | 0.100 | 0.150 | 0.195 |
| 12.00 | 0.037 | 0.067 | 0.097 | 0.148 | 0.202 |
| 14.00 | 0.036 | 0.068 | 0.105 | 0.145 | 0.192 |
| 16.00 | 0.034 | 0.069 | 0.102 | 0.144 | 0.195 |

The mean squared displacement of O, in Å²:

| Time (ps) | 300 K | 525 K | 750 K | 1000 K | 1225 K |
| --- | --- | --- | --- | --- | --- |
| 0.05 | 0.028 | 0.052 | 0.078 | 0.110 | 0.138 |
| 0.10 | 0.035 | 0.062 | 0.090 | 0.123 | 0.152 |
| 0.15 | 0.035 | 0.066 | 0.097 | 0.138 | 0.169 |
| 0.25 | 0.036 | 0.068 | 0.100 | 0.145 | 0.176 |
| 0.45 | 0.030 | 0.057 | 0.087 | 0.124 | 0.153 |
| 0.75 | 0.033 | 0.061 | 0.086 | 0.124 | 0.154 |
| 1.35 | 0.033 | 0.064 | 0.091 | 0.127 | 0.151 |
| 2.30 | 0.031 | 0.059 | 0.089 | 0.126 | 0.160 |
| 4.00 | 0.034 | 0.062 | 0.094 | 0.127 | 0.165 |
| 6.00 | 0.033 | 0.060 | 0.092 | 0.124 | 0.158 |
| 8.00 | 0.032 | 0.057 | 0.092 | 0.126 | 0.157 |
| 10.00 | 0.032 | 0.058 | 0.087 | 0.126 | 0.159 |
| 12.00 | 0.036 | 0.056 | 0.092 | 0.122 | 0.165 |
| 14.00 | 0.033 | 0.060 | 0.097 | 0.122 | 0.158 |
| 16.00 | 0.030 | 0.059 | 0.091 | 0.119 | 0.156 |

U is the variance of an atom's position along one direction, for the atoms that kept to one site, with their mean position over each picosecond within 1 Å of it, and B = 8π²U is the thermal factor that diffraction would measure. Their errors are from the scatter among copies of one site, and from how far the run was off its temperature, and are doubled, since the copies don't move independently. The counts and the furthest move compare an atom's mean position in the last picosecond with that in the first, so they leave out vibration and fast turning. D is a sixth of the slope of the mean squared displacement, between a tenth and four tenths of the run. It is resolved if it's over three times its error, from resampling the atoms, and ten atoms went beyond 2 Å, or if it's over twice its error and five went beyond 6 Å. The element then diffuses if two went beyond 6 Å, and otherwise D is an upper limit. Short of that, it changes place if any atom went beyond 2 Å, and strays if over a quarter of its atoms didn't keep to one site. Otherwise it vibrates, off its site if half its atoms ended over 0.5 Å from any.

| T (K) | Element | Atoms | Kept one site | Median from a site (Å) | U (Å²) | B (Å²) | Over 2 Å | Over 6 Å | Furthest (Å) | D (cm²/s) | Verdict |
| --- | --- | --- | --- | --- | --- | --- | --- | --- | --- | --- | --- |
| 300 | F | 252 | 252 | 0.03 | 0.0093 ± 0.0001 | 0.73 ± 0.01 | 0 | 0 | 0.1 | not resolved | vibrates |
| 300 | Ni | 72 | 72 | 0.03 | 0.0050 ± 0.0001 | 0.40 ± 0.01 | 0 | 0 | 0.1 | not resolved | vibrates |
| 300 | Fe | 90 | 90 | 0.02 | 0.0059 ± 0.0001 | 0.47 ± 0.01 | 0 | 0 | 0.1 | not resolved | vibrates |
| 300 | O | 36 | 36 | 0.05 | 0.0054 ± 0.0001 | 0.43 ± 0.01 | 0 | 0 | 0.1 | not resolved | vibrates |
| 525 | F | 252 | 252 | 0.05 | 0.0168 ± 0.0001 | 1.33 ± 0.01 | 0 | 0 | 0.1 | not resolved | vibrates |
| 525 | Ni | 72 | 72 | 0.05 | 0.0095 ± 0.0001 | 0.75 ± 0.01 | 0 | 0 | 0.1 | not resolved | vibrates |
| 525 | Fe | 90 | 90 | 0.03 | 0.0111 ± 0.0001 | 0.88 ± 0.01 | 0 | 0 | 0.1 | not resolved | vibrates |
| 525 | O | 36 | 36 | 0.07 | 0.0100 ± 0.0001 | 0.79 ± 0.01 | 0 | 0 | 0.1 | not resolved | vibrates |
| 750 | F | 252 | 252 | 0.06 | 0.0246 ± 0.0006 | 1.95 ± 0.05 | 0 | 0 | 0.1 | not resolved | vibrates |
| 750 | Ni | 72 | 72 | 0.07 | 0.0140 ± 0.0004 | 1.11 ± 0.03 | 0 | 0 | 0.1 | not resolved | vibrates |
| 750 | Fe | 90 | 90 | 0.05 | 0.0164 ± 0.0004 | 1.29 ± 0.03 | 0 | 0 | 0.1 | not resolved | vibrates |
| 750 | O | 36 | 36 | 0.10 | 0.0148 ± 0.0004 | 1.17 ± 0.03 | 0 | 0 | 0.1 | not resolved | vibrates |
| 1000 | F | 252 | 252 | 0.06 | 0.0355 ± 0.0005 | 2.81 ± 0.04 | 0 | 0 | 0.2 | not resolved | vibrates |
| 1000 | Ni | 72 | 72 | 0.06 | 0.0207 ± 0.0004 | 1.64 ± 0.03 | 0 | 0 | 0.1 | not resolved | vibrates |
| 1000 | Fe | 90 | 90 | 0.05 | 0.0243 ± 0.0004 | 1.92 ± 0.03 | 0 | 0 | 0.1 | not resolved | vibrates |
| 1000 | O | 36 | 36 | 0.10 | 0.0211 ± 0.0004 | 1.66 ± 0.03 | 0 | 0 | 0.1 | not resolved | vibrates |
| 1225 | F | 252 | 252 | 0.08 | 0.0451 ± 0.0006 | 3.56 ± 0.05 | 0 | 0 | 0.2 | not resolved | vibrates |
| 1225 | Ni | 72 | 72 | 0.08 | 0.0265 ± 0.0005 | 2.10 ± 0.04 | 0 | 0 | 0.1 | not resolved | vibrates |
| 1225 | Fe | 90 | 90 | 0.07 | 0.0320 ± 0.0006 | 2.52 ± 0.04 | 0 | 0 | 0.2 | not resolved | vibrates |
| 1225 | O | 36 | 36 | 0.09 | 0.0259 ± 0.0005 | 2.05 ± 0.04 | 0 | 0 | 0.1 | not resolved | vibrates |

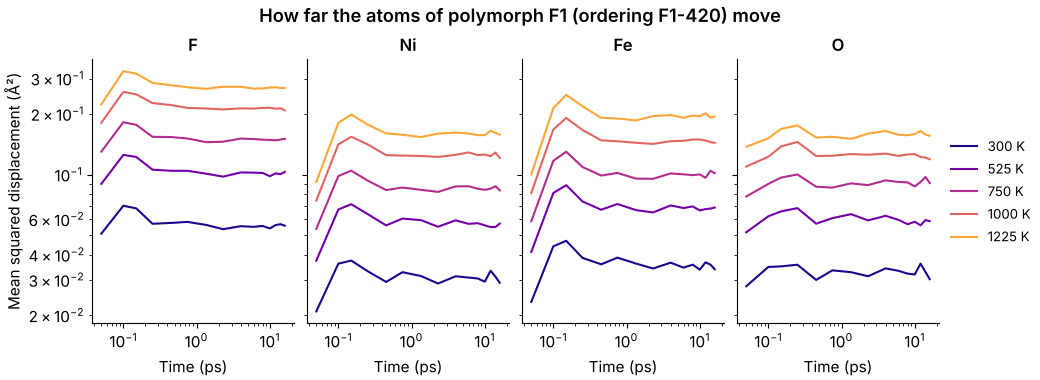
Each element's mean squared displacement against time in polymorph F1 (ordering F1-420), with no defects put in. A level line is bounded motion, such as vibration or a group's turning, and one that keeps rising is hopping, diffusion or the sliding of layers or chains.

#### Radial distributions

g(r) is the density of one element's atoms at a distance r from another's, over their mean density. It was gathered in the mean cell in steps of 0.05 Å, and is printed in steps of 0.1 Å from the first that isn't empty.

At 300 K:

| r (Å) | F–F | F–Ni | F–Fe | F–O | Ni–Ni | Ni–Fe | Ni–O | Fe–Fe | Fe–O | O–O |
| --- | --- | --- | --- | --- | --- | --- | --- | --- | --- | --- |
| 1.85 | 0 | 0.40 | 0.14 | 0 | 0 | 0 | 0.35 | 0 | 0.11 | 0 |
| 1.95 | 0 | 6.42 | 3.50 | 0 | 0 | 0 | 9.75 | 0 | 3.63 | 0 |
| 2.05 | 0 | 8.23 | 8.56 | 0 | 0 | 0 | 20.00 | 0 | 9.67 | 0 |
| 2.15 | 0 | 2.67 | 5.21 | 0 | 0 | 0 | 6.65 | 0 | 6.77 | 0 |
| 2.25 | 0 | 0.48 | 1.44 | 0 | 0 | 0 | 0.79 | 0 | 2.73 | 0 |
| 2.35 | 0 | 0.06 | 0.31 | 0 | 0 | 0 | 0.03 | 0 | 0.50 | 0 |
| 2.45 | 0.04 | 0.01 | 0.07 | 0 | 0 | 0 | 0 | 0.05 | 0.04 | 0 |
| 2.55 | 0.43 | 0 | 0 | 0.16 | 0.03 | 0.02 | 0 | 0.19 | 0 | 0 |
| 2.65 | 1.66 | 0 | 0 | 1.36 | 0.47 | 0.30 | 0 | 0.52 | 0 | 0.04 |
| 2.75 | 3.25 | 0 | 0 | 3.54 | 2.33 | 1.32 | 0 | 0.39 | 0 | 1.56 |
| 2.85 | 4.16 | 0 | 0 | 2.77 | 2.23 | 1.10 | 0 | 0.13 | 0 | 9.27 |
| 2.95 | 4.11 | 0 | 0 | 1.62 | 1.31 | 0.77 | 0 | 0.25 | 0 | 15.20 |
| 3.05 | 3.08 | 0.01 | 0.02 | 2.19 | 3.04 | 3.53 | 0 | 1.45 | 0 | 11.75 |
| 3.15 | 1.93 | 0.08 | 0.06 | 2.17 | 2.80 | 5.12 | 0 | 1.96 | 0 | 7.12 |
| 3.25 | 1.14 | 0.25 | 0.11 | 1.05 | 0.64 | 2.05 | 0 | 0.81 | 0 | 4.12 |
| 3.35 | 0.57 | 0.36 | 0.27 | 0.28 | 0.07 | 0.33 | 0 | 0.17 | 0 | 1.14 |
| 3.45 | 0.28 | 0.66 | 0.72 | 0.04 | 0.07 | 0.11 | 0.15 | 0.12 | 0.06 | 0.09 |
| 3.55 | 0.22 | 1.42 | 1.54 | 0.01 | 0.84 | 1.06 | 1.17 | 1.27 | 0.56 | 0 |
| 3.65 | 0.21 | 2.18 | 2.26 | 0.01 | 2.49 | 3.64 | 3.62 | 4.12 | 1.75 | 0 |
| 3.75 | 0.16 | 1.98 | 2.34 | 0.06 | 2.27 | 3.80 | 3.71 | 4.55 | 1.76 | 0 |
| 3.85 | 0.19 | 1.19 | 1.60 | 0.33 | 0.60 | 1.24 | 1.91 | 1.69 | 0.96 | 0 |
| 3.95 | 0.46 | 0.78 | 1.12 | 0.90 | 0.16 | 0.23 | 0.82 | 0.31 | 0.60 | 0 |
| 4.05 | 0.75 | 0.67 | 0.91 | 1.35 | 0.75 | 0.40 | 0.55 | 0.41 | 0.46 | 0 |
| 4.15 | 0.68 | 0.52 | 0.68 | 1.51 | 1.05 | 0.79 | 0.20 | 0.58 | 0.19 | 0 |
| 4.25 | 0.57 | 0.53 | 0.67 | 1.01 | 0.48 | 0.56 | 0.06 | 0.40 | 0.07 | 0 |
| 4.35 | 0.57 | 0.96 | 0.96 | 0.47 | 0.11 | 0.32 | 0.33 | 0.26 | 0.09 | 0 |
| 4.45 | 0.66 | 1.42 | 1.16 | 0.12 | 0.11 | 0.43 | 1.48 | 0.45 | 0.41 | 0 |
| 4.55 | 0.75 | 1.66 | 1.32 | 0.05 | 0.25 | 0.48 | 1.92 | 0.61 | 0.75 | 0 |
| 4.65 | 0.75 | 1.81 | 1.88 | 0.10 | 0.27 | 0.30 | 1.76 | 0.42 | 1.62 | 0.03 |
| 4.75 | 0.75 | 2.05 | 2.57 | 0.28 | 0.31 | 0.32 | 3.02 | 0.25 | 3.45 | 0.46 |
| 4.85 | 0.92 | 2.08 | 2.29 | 0.76 | 0.70 | 0.88 | 4.28 | 0.45 | 3.81 | 2.05 |
| 4.95 | 1.37 | 1.45 | 1.15 | 1.55 | 1.22 | 1.46 | 3.31 | 0.60 | 2.64 | 3.72 |
| 5.05 | 2.00 | 0.57 | 0.34 | 1.99 | 1.09 | 1.54 | 1.61 | 0.65 | 1.18 | 3.82 |
| 5.15 | 2.43 | 0.13 | 0.06 | 1.96 | 1.30 | 1.50 | 0.65 | 0.65 | 0.53 | 4.83 |
| 5.25 | 2.24 | 0.02 | 0.01 | 1.74 | 1.43 | 1.32 | 0.22 | 0.77 | 0.17 | 5.72 |
| 5.35 | 1.68 | 0.03 | 0.04 | 1.49 | 1.16 | 1.09 | 0.04 | 0.79 | 0.04 | 3.85 |
| 5.45 | 1.18 | 0.21 | 0.29 | 1.19 | 0.90 | 1.21 | 0.12 | 1.04 | 0.08 | 1.22 |
| 5.55 | 0.98 | 0.60 | 0.86 | 0.81 | 0.55 | 1.16 | 0.42 | 1.13 | 0.30 | 0.20 |
| 5.65 | 1.00 | 0.84 | 1.19 | 0.48 | 1.03 | 1.35 | 0.62 | 1.76 | 0.55 | 0.65 |
| 5.75 | 1.06 | 0.78 | 1.02 | 0.40 | 2.69 | 1.73 | 0.47 | 3.15 | 0.56 | 3.06 |
| 5.85 | 1.00 | 0.75 | 0.86 | 0.41 | 3.76 | 1.12 | 0.38 | 3.43 | 0.72 | 5.12 |
| 5.95 | 0.72 | 0.90 | 0.95 | 0.43 | 2.56 | 0.37 | 0.76 | 1.86 | 1.32 | 3.51 |

At 525 K:

| r (Å) | F–F | F–Ni | F–Fe | F–O | Ni–Ni | Ni–Fe | Ni–O | Fe–Fe | Fe–O | O–O |
| --- | --- | --- | --- | --- | --- | --- | --- | --- | --- | --- |
| 1.75 | 0 | 0.01 | 0 | 0 | 0 | 0 | 0.01 | 0 | 0 | 0 |
| 1.85 | 0 | 1.05 | 0.46 | 0 | 0 | 0 | 1.11 | 0 | 0.60 | 0 |
| 1.95 | 0 | 5.91 | 3.88 | 0 | 0 | 0 | 10.45 | 0 | 4.19 | 0 |
| 2.05 | 0 | 6.79 | 7.25 | 0 | 0 | 0 | 16.09 | 0 | 7.89 | 0 |
| 2.15 | 0 | 3.30 | 4.93 | 0 | 0 | 0 | 7.55 | 0 | 6.44 | 0 |
| 2.25 | 0 | 0.92 | 1.97 | 0 | 0 | 0 | 2.11 | 0 | 2.92 | 0 |
| 2.35 | 0.01 | 0.23 | 0.59 | 0 | 0 | 0 | 0.29 | 0 | 1.05 | 0 |
| 2.45 | 0.13 | 0.06 | 0.15 | 0.03 | 0.01 | 0 | 0.04 | 0.07 | 0.31 | 0 |
| 2.55 | 0.72 | 0.01 | 0.04 | 0.38 | 0.11 | 0.07 | 0.01 | 0.21 | 0.06 | 0 |
| 2.65 | 1.89 | 0 | 0.01 | 1.58 | 0.67 | 0.33 | 0 | 0.37 | 0.01 | 0.22 |
| 2.75 | 3.00 | 0 | 0 | 2.74 | 1.83 | 1.04 | 0 | 0.41 | 0 | 2.69 |
| 2.85 | 3.68 | 0 | 0 | 2.76 | 2.14 | 1.16 | 0 | 0.23 | 0 | 8.02 |
| 2.95 | 3.64 | 0 | 0.01 | 2.08 | 1.75 | 1.26 | 0 | 0.49 | 0 | 13.00 |
| 3.05 | 2.96 | 0.03 | 0.04 | 2.01 | 2.51 | 3.02 | 0 | 1.13 | 0 | 11.87 |
| 3.15 | 2.10 | 0.12 | 0.09 | 1.84 | 2.58 | 4.18 | 0 | 1.54 | 0 | 7.48 |
| 3.25 | 1.32 | 0.26 | 0.20 | 1.16 | 1.05 | 2.58 | 0.01 | 1.04 | 0 | 4.67 |
| 3.35 | 0.79 | 0.47 | 0.41 | 0.47 | 0.29 | 0.77 | 0.04 | 0.41 | 0.02 | 1.90 |
| 3.45 | 0.42 | 0.78 | 0.81 | 0.16 | 0.25 | 0.43 | 0.33 | 0.49 | 0.17 | 0.46 |
| 3.55 | 0.27 | 1.27 | 1.35 | 0.04 | 0.93 | 1.39 | 1.41 | 1.61 | 0.67 | 0.06 |
| 3.65 | 0.21 | 1.76 | 1.90 | 0.03 | 2.00 | 2.96 | 2.87 | 3.33 | 1.30 | 0 |
| 3.75 | 0.16 | 1.77 | 2.02 | 0.12 | 1.92 | 3.04 | 3.28 | 3.61 | 1.58 | 0 |
| 3.85 | 0.22 | 1.35 | 1.71 | 0.41 | 0.96 | 1.75 | 2.27 | 2.15 | 1.14 | 0 |
| 3.95 | 0.47 | 0.93 | 1.25 | 0.85 | 0.47 | 0.64 | 1.03 | 0.85 | 0.67 | 0 |
| 4.05 | 0.67 | 0.71 | 0.96 | 1.22 | 0.64 | 0.49 | 0.58 | 0.50 | 0.42 | 0 |
| 4.15 | 0.70 | 0.63 | 0.83 | 1.29 | 0.82 | 0.62 | 0.28 | 0.48 | 0.28 | 0 |
| 4.25 | 0.60 | 0.74 | 0.82 | 0.97 | 0.57 | 0.53 | 0.22 | 0.43 | 0.15 | 0 |
| 4.35 | 0.57 | 0.96 | 0.94 | 0.55 | 0.26 | 0.42 | 0.51 | 0.35 | 0.20 | 0 |
| 4.45 | 0.62 | 1.32 | 1.13 | 0.27 | 0.17 | 0.41 | 1.25 | 0.40 | 0.45 | 0.01 |
| 4.55 | 0.71 | 1.57 | 1.43 | 0.13 | 0.17 | 0.41 | 1.78 | 0.48 | 0.86 | 0.02 |
| 4.65 | 0.78 | 1.78 | 1.84 | 0.16 | 0.26 | 0.39 | 2.07 | 0.46 | 1.72 | 0.21 |
| 4.75 | 0.86 | 1.90 | 2.16 | 0.39 | 0.41 | 0.53 | 2.74 | 0.41 | 2.83 | 0.83 |
| 4.85 | 1.04 | 1.84 | 1.95 | 0.80 | 0.68 | 0.84 | 3.65 | 0.49 | 3.33 | 1.94 |
| 4.95 | 1.39 | 1.43 | 1.34 | 1.33 | 1.02 | 1.27 | 3.22 | 0.53 | 2.65 | 3.13 |
| 5.05 | 1.81 | 0.80 | 0.64 | 1.77 | 1.18 | 1.42 | 1.92 | 0.62 | 1.55 | 4.08 |
| 5.15 | 2.08 | 0.34 | 0.23 | 1.82 | 1.21 | 1.43 | 0.93 | 0.66 | 0.73 | 4.64 |
| 5.25 | 2.05 | 0.10 | 0.08 | 1.75 | 1.26 | 1.32 | 0.39 | 0.72 | 0.32 | 4.72 |
| 5.35 | 1.74 | 0.09 | 0.11 | 1.50 | 1.19 | 1.19 | 0.16 | 0.78 | 0.15 | 3.75 |
| 5.45 | 1.37 | 0.25 | 0.35 | 1.22 | 1.00 | 1.18 | 0.18 | 1.03 | 0.12 | 2.03 |
| 5.55 | 1.12 | 0.52 | 0.75 | 0.89 | 0.81 | 1.22 | 0.34 | 1.29 | 0.31 | 0.78 |
| 5.65 | 1.03 | 0.73 | 0.98 | 0.60 | 1.25 | 1.34 | 0.54 | 1.89 | 0.49 | 1.21 |
| 5.75 | 1.03 | 0.79 | 1.01 | 0.46 | 2.34 | 1.43 | 0.53 | 2.62 | 0.62 | 2.94 |
| 5.85 | 0.93 | 0.80 | 0.93 | 0.42 | 3.14 | 1.17 | 0.51 | 2.88 | 0.79 | 3.86 |
| 5.95 | 0.81 | 0.93 | 0.95 | 0.42 | 2.62 | 0.65 | 0.83 | 2.15 | 1.16 | 3.40 |

At 750 K:

| r (Å) | F–F | F–Ni | F–Fe | F–O | Ni–Ni | Ni–Fe | Ni–O | Fe–Fe | Fe–O | O–O |
| --- | --- | --- | --- | --- | --- | --- | --- | --- | --- | --- |
| 1.75 | 0 | 0.05 | 0.02 | 0 | 0 | 0 | 0.06 | 0 | 0.02 | 0 |
| 1.85 | 0 | 1.54 | 0.77 | 0 | 0 | 0 | 2.07 | 0 | 0.87 | 0 |
| 1.95 | 0 | 5.48 | 4.04 | 0 | 0 | 0 | 10.00 | 0 | 4.76 | 0 |
| 2.05 | 0 | 6.09 | 6.24 | 0 | 0 | 0 | 14.33 | 0 | 7.10 | 0 |
| 2.15 | 0 | 3.24 | 4.72 | 0 | 0 | 0 | 7.61 | 0 | 5.76 | 0 |
| 2.25 | 0.01 | 1.33 | 2.23 | 0 | 0 | 0 | 2.81 | 0 | 3.22 | 0 |
| 2.35 | 0.05 | 0.43 | 0.87 | 0.01 | 0 | 0 | 0.68 | 0.02 | 1.27 | 0 |
| 2.45 | 0.28 | 0.13 | 0.30 | 0.09 | 0.02 | 0.01 | 0.20 | 0.06 | 0.44 | 0 |
| 2.55 | 0.90 | 0.04 | 0.10 | 0.48 | 0.12 | 0.10 | 0.05 | 0.18 | 0.16 | 0.08 |
| 2.65 | 1.90 | 0.01 | 0.04 | 1.49 | 0.79 | 0.44 | 0.02 | 0.33 | 0.03 | 0.51 |
| 2.75 | 2.82 | 0 | 0.01 | 2.45 | 1.56 | 0.84 | 0 | 0.35 | 0 | 3.47 |
| 2.85 | 3.37 | 0 | 0.01 | 2.48 | 2.09 | 1.21 | 0 | 0.37 | 0.01 | 7.14 |
| 2.95 | 3.31 | 0.01 | 0.02 | 2.26 | 1.94 | 1.57 | 0 | 0.64 | 0 | 11.71 |
| 3.05 | 2.94 | 0.05 | 0.05 | 2.05 | 2.34 | 2.93 | 0 | 1.05 | 0 | 11.53 |
| 3.15 | 2.18 | 0.13 | 0.14 | 1.75 | 2.41 | 3.52 | 0 | 1.33 | 0 | 8.74 |
| 3.25 | 1.44 | 0.27 | 0.23 | 1.19 | 1.30 | 2.49 | 0.01 | 1.03 | 0 | 4.69 |
| 3.35 | 0.90 | 0.50 | 0.46 | 0.65 | 0.45 | 1.22 | 0.09 | 0.59 | 0.05 | 2.06 |
| 3.45 | 0.53 | 0.81 | 0.82 | 0.27 | 0.37 | 0.77 | 0.45 | 0.63 | 0.24 | 0.62 |
| 3.55 | 0.32 | 1.20 | 1.28 | 0.09 | 0.78 | 1.36 | 1.38 | 1.61 | 0.57 | 0.12 |
| 3.65 | 0.22 | 1.53 | 1.70 | 0.07 | 1.73 | 2.44 | 2.49 | 2.79 | 1.15 | 0.03 |
| 3.75 | 0.19 | 1.64 | 1.85 | 0.20 | 1.67 | 2.70 | 2.88 | 3.16 | 1.44 | 0.02 |
| 3.85 | 0.27 | 1.40 | 1.63 | 0.44 | 1.21 | 1.94 | 2.28 | 2.38 | 1.16 | 0 |
| 3.95 | 0.45 | 0.99 | 1.33 | 0.79 | 0.76 | 1.04 | 1.36 | 1.25 | 0.78 | 0 |
| 4.05 | 0.64 | 0.80 | 1.06 | 1.13 | 0.71 | 0.67 | 0.74 | 0.70 | 0.54 | 0 |
| 4.15 | 0.68 | 0.69 | 0.90 | 1.14 | 0.69 | 0.53 | 0.39 | 0.51 | 0.28 | 0 |
| 4.25 | 0.63 | 0.77 | 0.87 | 0.93 | 0.53 | 0.54 | 0.30 | 0.42 | 0.19 | 0 |
| 4.35 | 0.59 | 0.97 | 0.98 | 0.61 | 0.33 | 0.43 | 0.53 | 0.39 | 0.25 | 0 |
| 4.45 | 0.63 | 1.28 | 1.12 | 0.34 | 0.19 | 0.38 | 1.17 | 0.41 | 0.46 | 0.01 |
| 4.55 | 0.67 | 1.55 | 1.45 | 0.22 | 0.20 | 0.39 | 1.61 | 0.44 | 0.93 | 0.06 |
| 4.65 | 0.76 | 1.73 | 1.79 | 0.24 | 0.29 | 0.46 | 2.13 | 0.43 | 1.66 | 0.30 |
| 4.75 | 0.89 | 1.83 | 1.99 | 0.42 | 0.46 | 0.56 | 2.79 | 0.41 | 2.62 | 0.70 |
| 4.85 | 1.08 | 1.72 | 1.84 | 0.79 | 0.63 | 0.78 | 3.24 | 0.48 | 2.92 | 1.55 |
| 4.95 | 1.36 | 1.41 | 1.33 | 1.27 | 0.86 | 1.07 | 3.21 | 0.50 | 2.51 | 2.82 |
| 5.05 | 1.67 | 0.91 | 0.81 | 1.59 | 1.19 | 1.27 | 2.13 | 0.55 | 1.80 | 3.45 |
| 5.15 | 1.95 | 0.47 | 0.39 | 1.78 | 1.25 | 1.43 | 1.11 | 0.66 | 0.98 | 4.36 |
| 5.25 | 1.95 | 0.22 | 0.18 | 1.68 | 1.21 | 1.43 | 0.49 | 0.74 | 0.49 | 4.68 |
| 5.35 | 1.77 | 0.15 | 0.18 | 1.53 | 1.20 | 1.33 | 0.24 | 0.81 | 0.21 | 4.15 |
| 5.45 | 1.46 | 0.25 | 0.37 | 1.26 | 0.94 | 1.26 | 0.22 | 1.05 | 0.18 | 2.61 |
| 5.55 | 1.19 | 0.47 | 0.66 | 0.97 | 1.00 | 1.23 | 0.36 | 1.37 | 0.28 | 1.24 |
| 5.65 | 1.05 | 0.67 | 0.89 | 0.66 | 1.31 | 1.31 | 0.47 | 1.85 | 0.43 | 1.40 |
| 5.75 | 0.98 | 0.77 | 0.99 | 0.50 | 2.09 | 1.34 | 0.48 | 2.40 | 0.58 | 2.49 |
| 5.85 | 0.93 | 0.84 | 0.96 | 0.42 | 2.59 | 1.14 | 0.52 | 2.54 | 0.77 | 3.13 |
| 5.95 | 0.84 | 0.94 | 0.96 | 0.42 | 2.70 | 0.72 | 0.76 | 2.12 | 1.02 | 3.52 |

At 1000 K:

| r (Å) | F–F | F–Ni | F–Fe | F–O | Ni–Ni | Ni–Fe | Ni–O | Fe–Fe | Fe–O | O–O |
| --- | --- | --- | --- | --- | --- | --- | --- | --- | --- | --- |
| 1.65 | 0 | 0.01 | 0 | 0 | 0 | 0 | 0 | 0 | 0 | 0 |
| 1.75 | 0 | 0.20 | 0.09 | 0 | 0 | 0 | 0.14 | 0 | 0.07 | 0 |
| 1.85 | 0 | 2.06 | 1.28 | 0 | 0 | 0 | 3.25 | 0 | 1.50 | 0 |
| 1.95 | 0 | 5.02 | 4.08 | 0 | 0 | 0 | 9.94 | 0 | 4.47 | 0 |
| 2.05 | 0 | 5.12 | 5.36 | 0 | 0 | 0 | 11.77 | 0 | 6.29 | 0 |
| 2.15 | 0 | 3.26 | 4.20 | 0 | 0 | 0 | 7.58 | 0 | 5.27 | 0 |
| 2.25 | 0.02 | 1.57 | 2.40 | 0 | 0 | 0 | 3.46 | 0 | 3.11 | 0 |
| 2.35 | 0.13 | 0.64 | 1.14 | 0.03 | 0.01 | 0 | 1.19 | 0.04 | 1.64 | 0 |
| 2.45 | 0.46 | 0.27 | 0.51 | 0.16 | 0.04 | 0.02 | 0.43 | 0.07 | 0.72 | 0 |
| 2.55 | 1.10 | 0.12 | 0.22 | 0.64 | 0.26 | 0.17 | 0.15 | 0.17 | 0.33 | 0.14 |
| 2.65 | 1.89 | 0.06 | 0.07 | 1.42 | 0.78 | 0.43 | 0.06 | 0.27 | 0.15 | 1.28 |
| 2.75 | 2.66 | 0.03 | 0.04 | 2.22 | 1.52 | 0.81 | 0.02 | 0.34 | 0.06 | 3.76 |
| 2.85 | 3.02 | 0.02 | 0.03 | 2.47 | 1.93 | 1.20 | 0.01 | 0.45 | 0.01 | 6.79 |
| 2.95 | 3.08 | 0.04 | 0.05 | 2.15 | 1.99 | 1.75 | 0 | 0.62 | 0.01 | 10.38 |
| 3.05 | 2.69 | 0.08 | 0.10 | 1.91 | 2.24 | 2.60 | 0 | 1.04 | 0.01 | 11.23 |
| 3.15 | 2.15 | 0.17 | 0.18 | 1.63 | 1.98 | 3.00 | 0.01 | 1.10 | 0.01 | 8.27 |
| 3.25 | 1.54 | 0.34 | 0.32 | 1.24 | 1.35 | 2.49 | 0.06 | 0.94 | 0.02 | 5.03 |
| 3.35 | 1.05 | 0.55 | 0.55 | 0.81 | 0.78 | 1.59 | 0.27 | 0.86 | 0.05 | 2.44 |
| 3.45 | 0.66 | 0.82 | 0.85 | 0.40 | 0.61 | 1.21 | 0.64 | 1.00 | 0.30 | 1.22 |
| 3.55 | 0.41 | 1.09 | 1.18 | 0.19 | 1.00 | 1.54 | 1.27 | 1.58 | 0.62 | 0.33 |
| 3.65 | 0.28 | 1.33 | 1.48 | 0.16 | 1.34 | 2.13 | 2.18 | 2.44 | 0.93 | 0.12 |
| 3.75 | 0.25 | 1.45 | 1.62 | 0.24 | 1.53 | 2.23 | 2.33 | 2.58 | 1.22 | 0.03 |
| 3.85 | 0.33 | 1.30 | 1.54 | 0.48 | 1.13 | 1.89 | 2.18 | 2.33 | 1.07 | 0.01 |
| 3.95 | 0.48 | 1.11 | 1.36 | 0.74 | 0.99 | 1.28 | 1.49 | 1.47 | 0.84 | 0.01 |
| 4.05 | 0.61 | 0.93 | 1.16 | 0.95 | 0.79 | 0.76 | 0.94 | 0.98 | 0.55 | 0 |
| 4.15 | 0.63 | 0.78 | 1.00 | 1.01 | 0.61 | 0.66 | 0.54 | 0.64 | 0.39 | 0 |
| 4.25 | 0.64 | 0.83 | 0.94 | 0.87 | 0.49 | 0.56 | 0.51 | 0.47 | 0.29 | 0 |
| 4.35 | 0.61 | 1.01 | 0.99 | 0.64 | 0.39 | 0.46 | 0.68 | 0.40 | 0.38 | 0 |
| 4.45 | 0.63 | 1.23 | 1.20 | 0.46 | 0.26 | 0.41 | 1.15 | 0.38 | 0.58 | 0.03 |
| 4.55 | 0.69 | 1.52 | 1.43 | 0.33 | 0.26 | 0.42 | 1.63 | 0.46 | 0.93 | 0.16 |
| 4.65 | 0.77 | 1.66 | 1.67 | 0.34 | 0.31 | 0.49 | 2.07 | 0.42 | 1.64 | 0.38 |
| 4.75 | 0.92 | 1.68 | 1.78 | 0.51 | 0.45 | 0.61 | 2.58 | 0.47 | 2.15 | 1.00 |
| 4.85 | 1.13 | 1.60 | 1.71 | 0.81 | 0.59 | 0.74 | 2.92 | 0.44 | 2.55 | 1.59 |
| 4.95 | 1.35 | 1.34 | 1.32 | 1.13 | 0.89 | 0.97 | 2.73 | 0.49 | 2.40 | 2.76 |
| 5.05 | 1.59 | 1.00 | 0.91 | 1.42 | 1.00 | 1.19 | 2.11 | 0.60 | 1.87 | 3.28 |
| 5.15 | 1.75 | 0.62 | 0.56 | 1.58 | 1.20 | 1.28 | 1.47 | 0.64 | 1.19 | 4.05 |
| 5.25 | 1.79 | 0.37 | 0.35 | 1.63 | 1.24 | 1.37 | 0.75 | 0.69 | 0.68 | 4.05 |
| 5.35 | 1.70 | 0.27 | 0.31 | 1.46 | 1.20 | 1.32 | 0.46 | 0.93 | 0.39 | 3.83 |
| 5.45 | 1.49 | 0.32 | 0.41 | 1.25 | 1.10 | 1.33 | 0.35 | 1.09 | 0.26 | 2.68 |
| 5.55 | 1.32 | 0.47 | 0.60 | 1.03 | 1.16 | 1.32 | 0.36 | 1.43 | 0.35 | 2.19 |
| 5.65 | 1.15 | 0.60 | 0.79 | 0.78 | 1.44 | 1.32 | 0.42 | 1.79 | 0.41 | 1.87 |
| 5.75 | 1.03 | 0.72 | 0.91 | 0.60 | 1.92 | 1.26 | 0.46 | 2.10 | 0.58 | 2.26 |
| 5.85 | 0.92 | 0.83 | 0.97 | 0.53 | 2.24 | 1.06 | 0.65 | 2.25 | 0.76 | 3.08 |
| 5.95 | 0.85 | 0.95 | 0.97 | 0.44 | 2.34 | 0.80 | 0.78 | 2.05 | 0.97 | 3.09 |

At 1225 K:

| r (Å) | F–F | F–Ni | F–Fe | F–O | Ni–Ni | Ni–Fe | Ni–O | Fe–Fe | Fe–O | O–O |
| --- | --- | --- | --- | --- | --- | --- | --- | --- | --- | --- |
| 1.65 | 0 | 0.01 | 0 | 0 | 0 | 0 | 0.01 | 0 | 0 | 0 |
| 1.75 | 0 | 0.36 | 0.22 | 0 | 0 | 0 | 0.51 | 0 | 0.22 | 0 |
| 1.85 | 0 | 2.39 | 1.57 | 0 | 0 | 0 | 3.96 | 0 | 2.01 | 0 |
| 1.95 | 0 | 4.63 | 3.95 | 0 | 0 | 0 | 9.27 | 0 | 4.73 | 0 |
| 2.05 | 0 | 4.60 | 4.86 | 0 | 0 | 0 | 10.66 | 0 | 5.55 | 0 |
| 2.15 | 0.01 | 3.10 | 3.81 | 0 | 0 | 0 | 7.20 | 0 | 4.66 | 0 |
| 2.25 | 0.04 | 1.60 | 2.42 | 0.01 | 0 | 0 | 3.75 | 0 | 3.09 | 0 |
| 2.35 | 0.22 | 0.88 | 1.32 | 0.05 | 0.02 | 0.02 | 1.60 | 0.05 | 1.75 | 0 |
| 2.45 | 0.63 | 0.42 | 0.67 | 0.25 | 0.10 | 0.05 | 0.63 | 0.10 | 0.93 | 0.04 |
| 2.55 | 1.19 | 0.21 | 0.32 | 0.64 | 0.28 | 0.19 | 0.32 | 0.14 | 0.46 | 0.40 |
| 2.65 | 1.89 | 0.10 | 0.17 | 1.28 | 0.72 | 0.40 | 0.17 | 0.25 | 0.21 | 1.49 |
| 2.75 | 2.47 | 0.05 | 0.09 | 1.96 | 1.31 | 0.77 | 0.07 | 0.29 | 0.11 | 4.21 |
| 2.85 | 2.77 | 0.04 | 0.07 | 2.20 | 1.82 | 1.21 | 0.02 | 0.50 | 0.06 | 7.52 |
| 2.95 | 2.78 | 0.06 | 0.09 | 2.25 | 2.01 | 1.81 | 0.02 | 0.66 | 0.02 | 9.51 |
| 3.05 | 2.58 | 0.10 | 0.13 | 1.96 | 2.02 | 2.42 | 0 | 0.93 | 0.02 | 9.71 |
| 3.15 | 2.16 | 0.21 | 0.22 | 1.63 | 1.97 | 2.78 | 0.01 | 1.09 | 0.02 | 7.75 |
| 3.25 | 1.65 | 0.36 | 0.37 | 1.25 | 1.45 | 2.38 | 0.08 | 0.98 | 0.08 | 5.16 |
| 3.35 | 1.15 | 0.56 | 0.55 | 0.89 | 1.03 | 1.77 | 0.29 | 0.89 | 0.17 | 3.19 |
| 3.45 | 0.78 | 0.80 | 0.82 | 0.53 | 0.82 | 1.43 | 0.70 | 1.15 | 0.30 | 1.73 |
| 3.55 | 0.50 | 1.08 | 1.08 | 0.30 | 1.01 | 1.61 | 1.26 | 1.58 | 0.57 | 0.55 |
| 3.65 | 0.36 | 1.23 | 1.35 | 0.23 | 1.24 | 1.96 | 1.87 | 2.16 | 0.91 | 0.21 |
| 3.75 | 0.31 | 1.40 | 1.50 | 0.28 | 1.30 | 2.09 | 2.24 | 2.40 | 1.05 | 0.03 |
| 3.85 | 0.38 | 1.26 | 1.51 | 0.49 | 1.12 | 1.80 | 1.93 | 2.17 | 1.04 | 0.02 |
| 3.95 | 0.49 | 1.11 | 1.43 | 0.73 | 1.07 | 1.34 | 1.57 | 1.59 | 0.81 | 0.01 |
| 4.05 | 0.58 | 0.94 | 1.19 | 0.85 | 0.79 | 0.99 | 1.06 | 1.19 | 0.58 | 0 |
| 4.15 | 0.62 | 0.85 | 1.05 | 0.87 | 0.69 | 0.72 | 0.75 | 0.76 | 0.45 | 0 |
| 4.25 | 0.64 | 0.88 | 0.98 | 0.82 | 0.52 | 0.60 | 0.66 | 0.54 | 0.38 | 0 |
| 4.35 | 0.61 | 0.99 | 1.03 | 0.66 | 0.42 | 0.50 | 0.72 | 0.46 | 0.45 | 0.02 |
| 4.45 | 0.64 | 1.21 | 1.16 | 0.55 | 0.33 | 0.45 | 1.02 | 0.42 | 0.60 | 0.05 |
| 4.55 | 0.70 | 1.45 | 1.36 | 0.42 | 0.32 | 0.45 | 1.49 | 0.43 | 0.98 | 0.17 |
| 4.65 | 0.77 | 1.54 | 1.59 | 0.46 | 0.33 | 0.49 | 2.03 | 0.42 | 1.56 | 0.45 |
| 4.75 | 0.91 | 1.67 | 1.68 | 0.56 | 0.42 | 0.59 | 2.42 | 0.43 | 2.05 | 0.77 |
| 4.85 | 1.07 | 1.55 | 1.62 | 0.80 | 0.56 | 0.72 | 2.69 | 0.44 | 2.29 | 1.45 |
| 4.95 | 1.28 | 1.35 | 1.34 | 1.09 | 0.78 | 0.89 | 2.54 | 0.48 | 2.18 | 2.10 |
| 5.05 | 1.50 | 1.01 | 1.00 | 1.35 | 1.00 | 1.08 | 2.28 | 0.60 | 1.78 | 2.73 |
| 5.15 | 1.66 | 0.74 | 0.69 | 1.51 | 1.15 | 1.29 | 1.61 | 0.64 | 1.36 | 3.71 |
| 5.25 | 1.73 | 0.49 | 0.49 | 1.51 | 1.14 | 1.31 | 1.10 | 0.76 | 0.89 | 4.10 |
| 5.35 | 1.68 | 0.36 | 0.41 | 1.40 | 1.17 | 1.35 | 0.61 | 0.88 | 0.59 | 3.68 |
| 5.45 | 1.57 | 0.38 | 0.46 | 1.27 | 1.10 | 1.36 | 0.39 | 1.12 | 0.39 | 3.21 |
| 5.55 | 1.37 | 0.47 | 0.60 | 1.08 | 1.18 | 1.30 | 0.38 | 1.36 | 0.37 | 2.43 |
| 5.65 | 1.18 | 0.60 | 0.74 | 0.89 | 1.35 | 1.30 | 0.40 | 1.59 | 0.41 | 2.12 |
| 5.75 | 1.03 | 0.70 | 0.86 | 0.69 | 1.80 | 1.27 | 0.46 | 1.90 | 0.57 | 2.24 |
| 5.85 | 0.95 | 0.81 | 0.92 | 0.56 | 2.03 | 1.06 | 0.51 | 2.01 | 0.69 | 2.52 |
| 5.95 | 0.84 | 0.90 | 0.96 | 0.48 | 2.27 | 0.86 | 0.75 | 1.98 | 0.83 | 3.11 |

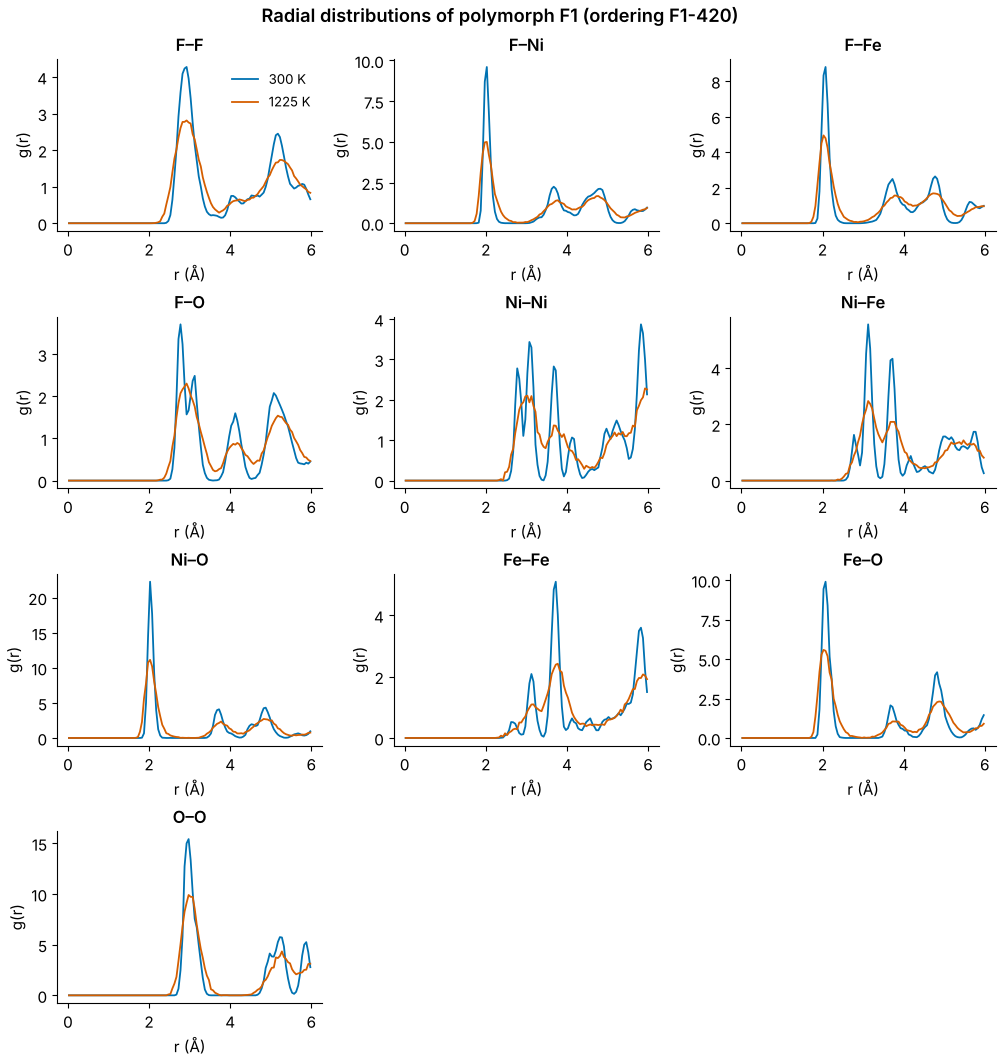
The radial distribution of each pair of elements in polymorph F1 (ordering F1-420), at 300 and 1225 K.

The number of neighbours is the integral of 4πr²ρ g(r) out to the minimum after the first peak, on the finer steps. A peak under 0.8 doesn't count, and a pair is left out unless g(r), smoothed, then falls to under 1 and under 0.6 of the peak within the range gathered.

| T (K) | Pair | Peak (Å) | Height | Minimum (Å) | Of the second round the first | Of the first round the second |
| --- | --- | --- | --- | --- | --- | --- |
| 300 | F–F | 2.93 | 4.3 | 3.80 | 11.41 | 11.41 |
| 525 | F–F | 2.93 | 3.8 | 3.75 | 11.31 | 11.31 |
| 750 | F–F | 2.88 | 3.5 | 3.75 | 11.25 | 11.25 |
| 1000 | F–F | 2.93 | 3.2 | 3.75 | 11.19 | 11.19 |
| 1225 | F–F | 2.93 | 2.8 | 3.75 | 11.12 | 11.12 |
| 300 | F–Ni | 2.02 | 9.6 | 2.70 | 1.32 | 4.63 |
| 525 | F–Ni | 2.02 | 7.8 | 2.85 | 1.32 | 4.62 |
| 750 | F–Ni | 2.02 | 6.8 | 2.85 | 1.32 | 4.62 |
| 1000 | F–Ni | 2.02 | 5.5 | 2.85 | 1.32 | 4.62 |
| 1225 | F–Ni | 2.02 | 5.0 | 2.85 | 1.32 | 4.62 |
| 300 | F–Fe | 2.08 | 8.8 | 2.75 | 1.82 | 5.10 |
| 525 | F–Fe | 2.08 | 7.3 | 2.80 | 1.82 | 5.10 |
| 750 | F–Fe | 2.08 | 6.3 | 2.85 | 1.82 | 5.10 |
| 1000 | F–Fe | 2.02 | 5.5 | 2.85 | 1.82 | 5.10 |
| 1225 | F–Fe | 2.02 | 4.9 | 2.90 | 1.83 | 5.11 |
| 300 | F–O | 2.78 | 3.7 | 3.60 | 1.14 | 8.00 |
| 525 | F–O | 2.78 | 2.9 | 3.65 | 1.14 | 8.01 |
| 750 | F–O | 2.78 | 2.6 | 3.65 | 1.15 | 8.02 |
| 1000 | F–O | 2.88 | 2.5 | 3.65 | 1.15 | 8.03 |
| 1225 | F–O | 2.93 | 2.3 | 3.70 | 1.16 | 8.10 |
| 300 | Ni–Ni | 3.08 | 3.4 | 3.40 | 2.00 | 2.00 |
| 525 | Ni–Ni | 3.12 | 3.0 | 3.45 | 2.01 | 2.01 |
| 750 | Ni–Ni | 3.12 | 2.8 | 3.45 | 2.02 | 2.02 |
| 1000 | Ni–Ni | 3.08 | 2.5 | 3.45 | 2.02 | 2.02 |
| 1225 | Ni–Ni | 3.03 | 2.1 | 3.50 | 2.09 | 2.09 |
| 300 | Ni–Fe | 3.12 | 5.6 | 3.45 | 3.00 | 2.40 |
| 525 | Ni–Fe | 3.12 | 4.2 | 3.45 | 3.01 | 2.41 |
| 750 | Ni–Fe | 3.18 | 3.6 | 3.45 | 3.01 | 2.41 |
| 300 | Ni–O | 2.02 | 22.3 | 2.70 | 1.38 | 2.75 |
| 525 | Ni–O | 2.02 | 17.2 | 2.70 | 1.37 | 2.75 |
| 750 | Ni–O | 2.02 | 15.2 | 2.85 | 1.37 | 2.75 |
| 1000 | Ni–O | 2.02 | 11.8 | 3.05 | 1.38 | 2.75 |
| 1225 | Ni–O | 2.02 | 11.1 | 3.10 | 1.38 | 2.75 |
| 300 | Fe–Fe | 3.12 | 2.1 | 3.40 | 1.20 | 1.20 |
| 525 | Fe–Fe | 3.12 | 1.6 | 3.40 | 1.19 | 1.19 |
| 750 | Fe–Fe | 3.18 | 1.3 | 3.40 | 1.19 | 1.19 |
| 1225 | Fe–Fe | 3.78 | 2.4 | 4.55 | 5.70 | 5.70 |
| 300 | Fe–O | 2.08 | 9.9 | 2.70 | 0.90 | 2.25 |
| 525 | Fe–O | 2.08 | 8.4 | 2.80 | 0.90 | 2.25 |
| 750 | Fe–O | 2.08 | 7.3 | 3.15 | 0.90 | 2.25 |
| 1000 | Fe–O | 2.02 | 6.5 | 3.00 | 0.90 | 2.25 |
| 1225 | Fe–O | 2.02 | 5.6 | 3.10 | 0.90 | 2.25 |
| 300 | O–O | 2.98 | 15.4 | 3.65 | 4.00 | 4.00 |
| 525 | O–O | 2.98 | 13.3 | 3.70 | 4.00 | 4.00 |
| 750 | O–O | 2.98 | 11.9 | 3.95 | 4.00 | 4.00 |
| 1000 | O–O | 3.03 | 11.8 | 4.10 | 4.00 | 4.00 |
| 1225 | O–O | 2.98 | 9.9 | 4.10 | 4.00 | 4.00 |

#### Vibrational spectra

Each element's spectrum is the power of the Fourier transform of its velocities, in overlapping windows of 4 ps, with the frequencies corrected for the time step. For comparison the 1350 harmonic modes of the same box were found at 0 K by finite displacements, up to 17.6 THz, and none is imaginary beyond 0.3i THz. The difference between the two is from expansion and anharmonic motion.

The spectrum of F in 1/THz, smoothed by a Gaussian of σ = 0.15 THz, up to 20.1 THz and without the empty rows:

| THz | Harmonic | 300 K | 525 K | 750 K | 1000 K | 1225 K |
| --- | --- | --- | --- | --- | --- | --- |
| 0.12 | 0.003 | 0.000 | 0.000 | 0.000 | 0.000 | 0.000 |
| 0.62 | 0.000 | 0.000 | 0.000 | 0.000 | 0.000 | 0.001 |
| 0.88 | 0.000 | 0.001 | 0.001 | 0.001 | 0.001 | 0.001 |
| 1.12 | 0.001 | 0.001 | 0.003 | 0.003 | 0.004 | 0.004 |
| 1.38 | 0.002 | 0.005 | 0.007 | 0.007 | 0.009 | 0.009 |
| 1.62 | 0.007 | 0.012 | 0.016 | 0.014 | 0.017 | 0.015 |
| 1.88 | 0.018 | 0.016 | 0.020 | 0.017 | 0.020 | 0.019 |
| 2.12 | 0.015 | 0.017 | 0.020 | 0.018 | 0.020 | 0.020 |
| 2.38 | 0.018 | 0.018 | 0.020 | 0.020 | 0.022 | 0.024 |
| 2.62 | 0.016 | 0.022 | 0.023 | 0.025 | 0.030 | 0.034 |
| 2.88 | 0.023 | 0.033 | 0.037 | 0.041 | 0.044 | 0.049 |
| 3.12 | 0.053 | 0.054 | 0.057 | 0.058 | 0.058 | 0.060 |
| 3.38 | 0.074 | 0.067 | 0.069 | 0.068 | 0.065 | 0.066 |
| 3.62 | 0.066 | 0.071 | 0.071 | 0.075 | 0.067 | 0.070 |
| 3.88 | 0.074 | 0.074 | 0.073 | 0.077 | 0.071 | 0.073 |
| 4.12 | 0.078 | 0.076 | 0.078 | 0.078 | 0.077 | 0.080 |
| 4.38 | 0.085 | 0.080 | 0.082 | 0.080 | 0.082 | 0.089 |
| 4.62 | 0.085 | 0.085 | 0.081 | 0.082 | 0.088 | 0.096 |
| 4.88 | 0.090 | 0.093 | 0.086 | 0.093 | 0.100 | 0.106 |
| 5.12 | 0.104 | 0.110 | 0.104 | 0.110 | 0.112 | 0.113 |
| 5.38 | 0.112 | 0.121 | 0.115 | 0.115 | 0.116 | 0.113 |
| 5.62 | 0.103 | 0.114 | 0.112 | 0.107 | 0.112 | 0.112 |
| 5.88 | 0.097 | 0.099 | 0.101 | 0.097 | 0.102 | 0.107 |
| 6.12 | 0.084 | 0.084 | 0.088 | 0.088 | 0.093 | 0.100 |
| 6.38 | 0.068 | 0.074 | 0.081 | 0.084 | 0.093 | 0.096 |
| 6.62 | 0.061 | 0.072 | 0.078 | 0.085 | 0.095 | 0.094 |
| 6.88 | 0.060 | 0.069 | 0.075 | 0.087 | 0.093 | 0.095 |
| 7.12 | 0.053 | 0.065 | 0.076 | 0.088 | 0.091 | 0.094 |
| 7.38 | 0.052 | 0.068 | 0.079 | 0.088 | 0.090 | 0.092 |
| 7.62 | 0.063 | 0.070 | 0.078 | 0.088 | 0.090 | 0.090 |
| 7.88 | 0.062 | 0.071 | 0.079 | 0.089 | 0.092 | 0.090 |
| 8.12 | 0.055 | 0.078 | 0.086 | 0.090 | 0.092 | 0.091 |
| 8.38 | 0.073 | 0.085 | 0.090 | 0.090 | 0.090 | 0.090 |
| 8.62 | 0.077 | 0.090 | 0.093 | 0.090 | 0.087 | 0.089 |
| 8.88 | 0.077 | 0.095 | 0.094 | 0.087 | 0.088 | 0.088 |
| 9.12 | 0.101 | 0.096 | 0.089 | 0.085 | 0.089 | 0.085 |
| 9.38 | 0.112 | 0.090 | 0.087 | 0.088 | 0.088 | 0.084 |
| 9.62 | 0.084 | 0.087 | 0.093 | 0.092 | 0.088 | 0.084 |
| 9.88 | 0.094 | 0.093 | 0.100 | 0.093 | 0.087 | 0.083 |
| 10.12 | 0.098 | 0.100 | 0.101 | 0.090 | 0.083 | 0.080 |
| 10.38 | 0.105 | 0.100 | 0.094 | 0.087 | 0.080 | 0.077 |
| 10.62 | 0.110 | 0.093 | 0.085 | 0.085 | 0.078 | 0.075 |
| 10.88 | 0.105 | 0.083 | 0.083 | 0.082 | 0.075 | 0.071 |
| 11.12 | 0.096 | 0.078 | 0.083 | 0.080 | 0.071 | 0.067 |
| 11.38 | 0.084 | 0.079 | 0.083 | 0.078 | 0.066 | 0.063 |
| 11.62 | 0.071 | 0.085 | 0.078 | 0.071 | 0.062 | 0.059 |
| 11.88 | 0.078 | 0.090 | 0.071 | 0.063 | 0.059 | 0.056 |
| 12.12 | 0.093 | 0.082 | 0.061 | 0.057 | 0.055 | 0.053 |
| 12.38 | 0.108 | 0.064 | 0.053 | 0.052 | 0.052 | 0.050 |
| 12.62 | 0.095 | 0.050 | 0.049 | 0.051 | 0.052 | 0.049 |
| 12.88 | 0.060 | 0.045 | 0.049 | 0.051 | 0.051 | 0.047 |
| 13.12 | 0.046 | 0.048 | 0.053 | 0.050 | 0.049 | 0.045 |
| 13.38 | 0.029 | 0.055 | 0.056 | 0.050 | 0.047 | 0.043 |
| 13.62 | 0.041 | 0.061 | 0.055 | 0.049 | 0.044 | 0.042 |
| 13.88 | 0.064 | 0.062 | 0.052 | 0.046 | 0.041 | 0.039 |
| 14.12 | 0.072 | 0.058 | 0.047 | 0.042 | 0.038 | 0.035 |
| 14.38 | 0.070 | 0.053 | 0.043 | 0.038 | 0.034 | 0.031 |
| 14.62 | 0.058 | 0.047 | 0.038 | 0.033 | 0.030 | 0.029 |
| 14.88 | 0.051 | 0.040 | 0.032 | 0.028 | 0.027 | 0.026 |
| 15.12 | 0.061 | 0.031 | 0.026 | 0.025 | 0.024 | 0.023 |
| 15.38 | 0.053 | 0.022 | 0.021 | 0.021 | 0.021 | 0.021 |
| 15.62 | 0.020 | 0.017 | 0.017 | 0.018 | 0.019 | 0.019 |
| 15.88 | 0.008 | 0.013 | 0.015 | 0.016 | 0.016 | 0.016 |
| 16.12 | 0.009 | 0.011 | 0.012 | 0.014 | 0.014 | 0.015 |
| 16.38 | 0.006 | 0.009 | 0.011 | 0.012 | 0.013 | 0.013 |
| 16.62 | 0.003 | 0.007 | 0.009 | 0.010 | 0.011 | 0.012 |
| 16.88 | 0.000 | 0.006 | 0.007 | 0.009 | 0.010 | 0.010 |
| 17.12 | 0.000 | 0.005 | 0.006 | 0.008 | 0.009 | 0.009 |
| 17.38 | 0.002 | 0.004 | 0.006 | 0.007 | 0.008 | 0.008 |
| 17.62 | 0.001 | 0.004 | 0.005 | 0.006 | 0.007 | 0.008 |
| 17.88 | 0.000 | 0.003 | 0.005 | 0.006 | 0.007 | 0.007 |
| 18.12 | 0.000 | 0.003 | 0.004 | 0.005 | 0.006 | 0.007 |
| 18.38 | 0.000 | 0.003 | 0.004 | 0.005 | 0.006 | 0.006 |
| 18.62 | 0.000 | 0.002 | 0.003 | 0.004 | 0.005 | 0.006 |
| 18.88 | 0.000 | 0.002 | 0.003 | 0.004 | 0.005 | 0.005 |
| 19.12 | 0.000 | 0.002 | 0.003 | 0.003 | 0.004 | 0.005 |
| 19.38 | 0.000 | 0.002 | 0.003 | 0.003 | 0.004 | 0.004 |
| 19.62 | 0.000 | 0.002 | 0.002 | 0.003 | 0.004 | 0.004 |
| 19.88 | 0.000 | 0.001 | 0.002 | 0.003 | 0.003 | 0.004 |
| 20.12 | 0.000 | 0.001 | 0.002 | 0.002 | 0.003 | 0.003 |

The spectrum of Ni in 1/THz, smoothed by a Gaussian of σ = 0.15 THz, up to 20.1 THz and without the empty rows:

| THz | Harmonic | 300 K | 525 K | 750 K | 1000 K | 1225 K |
| --- | --- | --- | --- | --- | --- | --- |
| 0.12 | 0.008 | 0.000 | 0.000 | 0.000 | 0.000 | 0.000 |
| 0.38 | 0.001 | 0.000 | 0.000 | 0.000 | 0.000 | 0.001 |
| 0.62 | 0.000 | 0.001 | 0.001 | 0.001 | 0.001 | 0.001 |
| 0.88 | 0.000 | 0.002 | 0.003 | 0.004 | 0.004 | 0.004 |
| 1.12 | 0.003 | 0.004 | 0.008 | 0.010 | 0.011 | 0.009 |
| 1.38 | 0.008 | 0.014 | 0.020 | 0.023 | 0.027 | 0.026 |
| 1.62 | 0.023 | 0.037 | 0.045 | 0.043 | 0.051 | 0.045 |
| 1.88 | 0.054 | 0.048 | 0.059 | 0.049 | 0.060 | 0.054 |
| 2.12 | 0.043 | 0.046 | 0.057 | 0.048 | 0.060 | 0.057 |
| 2.38 | 0.047 | 0.047 | 0.057 | 0.054 | 0.067 | 0.067 |
| 2.62 | 0.045 | 0.053 | 0.062 | 0.062 | 0.081 | 0.089 |
| 2.88 | 0.054 | 0.070 | 0.083 | 0.089 | 0.102 | 0.120 |
| 3.12 | 0.095 | 0.098 | 0.109 | 0.113 | 0.118 | 0.137 |
| 3.38 | 0.114 | 0.113 | 0.116 | 0.116 | 0.124 | 0.135 |
| 3.62 | 0.097 | 0.115 | 0.117 | 0.123 | 0.131 | 0.136 |
| 3.88 | 0.110 | 0.119 | 0.123 | 0.136 | 0.136 | 0.146 |
| 4.12 | 0.116 | 0.123 | 0.131 | 0.149 | 0.143 | 0.157 |
| 4.38 | 0.135 | 0.134 | 0.142 | 0.157 | 0.148 | 0.156 |
| 4.62 | 0.151 | 0.144 | 0.138 | 0.148 | 0.144 | 0.144 |
| 4.88 | 0.142 | 0.138 | 0.123 | 0.135 | 0.138 | 0.135 |
| 5.12 | 0.121 | 0.128 | 0.122 | 0.134 | 0.134 | 0.134 |
| 5.38 | 0.118 | 0.137 | 0.132 | 0.136 | 0.130 | 0.136 |
| 5.62 | 0.134 | 0.145 | 0.137 | 0.131 | 0.126 | 0.130 |
| 5.88 | 0.143 | 0.136 | 0.131 | 0.120 | 0.121 | 0.120 |
| 6.12 | 0.130 | 0.115 | 0.115 | 0.108 | 0.116 | 0.115 |
| 6.38 | 0.096 | 0.096 | 0.103 | 0.105 | 0.115 | 0.116 |
| 6.62 | 0.082 | 0.096 | 0.101 | 0.109 | 0.117 | 0.117 |
| 6.88 | 0.096 | 0.108 | 0.106 | 0.114 | 0.120 | 0.117 |
| 7.12 | 0.101 | 0.118 | 0.116 | 0.121 | 0.120 | 0.113 |
| 7.38 | 0.117 | 0.124 | 0.118 | 0.122 | 0.114 | 0.107 |
| 7.62 | 0.133 | 0.122 | 0.109 | 0.114 | 0.105 | 0.100 |
| 7.88 | 0.131 | 0.111 | 0.105 | 0.104 | 0.096 | 0.090 |
| 8.12 | 0.112 | 0.105 | 0.103 | 0.096 | 0.087 | 0.082 |
| 8.38 | 0.109 | 0.100 | 0.097 | 0.092 | 0.081 | 0.075 |
| 8.62 | 0.092 | 0.090 | 0.093 | 0.086 | 0.074 | 0.066 |
| 8.88 | 0.083 | 0.085 | 0.086 | 0.075 | 0.066 | 0.057 |
| 9.12 | 0.083 | 0.082 | 0.073 | 0.064 | 0.056 | 0.050 |
| 9.38 | 0.080 | 0.071 | 0.061 | 0.053 | 0.048 | 0.046 |
| 9.62 | 0.063 | 0.055 | 0.053 | 0.046 | 0.044 | 0.043 |
| 9.88 | 0.054 | 0.045 | 0.048 | 0.043 | 0.041 | 0.039 |
| 10.12 | 0.033 | 0.044 | 0.047 | 0.041 | 0.038 | 0.038 |
| 10.38 | 0.035 | 0.045 | 0.045 | 0.040 | 0.036 | 0.036 |
| 10.62 | 0.045 | 0.046 | 0.042 | 0.038 | 0.034 | 0.034 |
| 10.88 | 0.054 | 0.043 | 0.038 | 0.036 | 0.032 | 0.031 |
| 11.12 | 0.055 | 0.039 | 0.036 | 0.035 | 0.030 | 0.028 |
| 11.38 | 0.048 | 0.036 | 0.035 | 0.034 | 0.028 | 0.025 |
| 11.62 | 0.035 | 0.036 | 0.033 | 0.030 | 0.026 | 0.023 |
| 11.88 | 0.033 | 0.036 | 0.030 | 0.026 | 0.024 | 0.022 |
| 12.12 | 0.037 | 0.032 | 0.026 | 0.023 | 0.022 | 0.021 |
| 12.38 | 0.043 | 0.027 | 0.023 | 0.021 | 0.021 | 0.019 |
| 12.62 | 0.039 | 0.023 | 0.021 | 0.020 | 0.020 | 0.018 |
| 12.88 | 0.028 | 0.019 | 0.019 | 0.019 | 0.018 | 0.017 |
| 13.12 | 0.025 | 0.019 | 0.019 | 0.018 | 0.017 | 0.016 |
| 13.38 | 0.016 | 0.019 | 0.018 | 0.017 | 0.015 | 0.015 |
| 13.62 | 0.016 | 0.019 | 0.017 | 0.015 | 0.014 | 0.014 |
| 13.88 | 0.019 | 0.017 | 0.015 | 0.014 | 0.013 | 0.013 |
| 14.12 | 0.020 | 0.015 | 0.014 | 0.013 | 0.012 | 0.012 |
| 14.38 | 0.016 | 0.013 | 0.013 | 0.012 | 0.011 | 0.010 |
| 14.62 | 0.013 | 0.012 | 0.011 | 0.010 | 0.010 | 0.010 |
| 14.88 | 0.011 | 0.010 | 0.010 | 0.009 | 0.009 | 0.009 |
| 15.12 | 0.012 | 0.009 | 0.009 | 0.008 | 0.008 | 0.008 |
| 15.38 | 0.011 | 0.008 | 0.007 | 0.007 | 0.007 | 0.008 |
| 15.62 | 0.004 | 0.007 | 0.006 | 0.007 | 0.007 | 0.007 |
| 15.88 | 0.005 | 0.006 | 0.006 | 0.006 | 0.006 | 0.006 |
| 16.12 | 0.007 | 0.005 | 0.005 | 0.005 | 0.006 | 0.006 |
| 16.38 | 0.005 | 0.004 | 0.004 | 0.005 | 0.005 | 0.005 |
| 16.62 | 0.003 | 0.003 | 0.004 | 0.004 | 0.004 | 0.005 |
| 16.88 | 0.000 | 0.003 | 0.003 | 0.004 | 0.004 | 0.004 |
| 17.12 | 0.000 | 0.002 | 0.003 | 0.003 | 0.004 | 0.004 |
| 17.38 | 0.001 | 0.002 | 0.002 | 0.003 | 0.003 | 0.004 |
| 17.62 | 0.001 | 0.001 | 0.002 | 0.003 | 0.003 | 0.004 |
| 17.88 | 0.000 | 0.001 | 0.002 | 0.002 | 0.003 | 0.003 |
| 18.12 | 0.000 | 0.001 | 0.002 | 0.002 | 0.003 | 0.003 |
| 18.38 | 0.000 | 0.001 | 0.002 | 0.002 | 0.003 | 0.003 |
| 18.62 | 0.000 | 0.001 | 0.002 | 0.002 | 0.002 | 0.003 |
| 18.88 | 0.000 | 0.001 | 0.001 | 0.002 | 0.002 | 0.002 |
| 19.12 | 0.000 | 0.001 | 0.001 | 0.002 | 0.002 | 0.002 |
| 19.38 | 0.000 | 0.001 | 0.001 | 0.002 | 0.002 | 0.002 |
| 19.62 | 0.000 | 0.001 | 0.001 | 0.001 | 0.002 | 0.002 |
| 19.88 | 0.000 | 0.001 | 0.001 | 0.001 | 0.002 | 0.002 |
| 20.12 | 0.000 | 0.001 | 0.001 | 0.001 | 0.002 | 0.002 |

The spectrum of Fe in 1/THz, smoothed by a Gaussian of σ = 0.15 THz, up to 20.1 THz and without the empty rows:

| THz | Harmonic | 300 K | 525 K | 750 K | 1000 K | 1225 K |
| --- | --- | --- | --- | --- | --- | --- |
| 0.12 | 0.007 | 0.000 | 0.000 | 0.000 | 0.000 | 0.000 |
| 0.38 | 0.001 | 0.000 | 0.000 | 0.000 | 0.000 | 0.001 |
| 0.62 | 0.000 | 0.001 | 0.001 | 0.001 | 0.001 | 0.002 |
| 0.88 | 0.000 | 0.001 | 0.002 | 0.003 | 0.004 | 0.004 |
| 1.12 | 0.002 | 0.004 | 0.008 | 0.008 | 0.011 | 0.011 |
| 1.38 | 0.007 | 0.017 | 0.024 | 0.023 | 0.030 | 0.031 |
| 1.62 | 0.024 | 0.041 | 0.051 | 0.047 | 0.058 | 0.054 |
| 1.88 | 0.058 | 0.052 | 0.064 | 0.056 | 0.069 | 0.067 |
| 2.12 | 0.048 | 0.052 | 0.064 | 0.058 | 0.068 | 0.075 |
| 2.38 | 0.054 | 0.054 | 0.065 | 0.066 | 0.079 | 0.091 |
| 2.62 | 0.051 | 0.064 | 0.074 | 0.081 | 0.107 | 0.124 |
| 2.88 | 0.068 | 0.100 | 0.113 | 0.126 | 0.147 | 0.161 |
| 3.12 | 0.138 | 0.143 | 0.151 | 0.161 | 0.165 | 0.174 |
| 3.38 | 0.157 | 0.149 | 0.158 | 0.160 | 0.161 | 0.165 |
| 3.62 | 0.129 | 0.142 | 0.155 | 0.158 | 0.156 | 0.159 |
| 3.88 | 0.145 | 0.143 | 0.153 | 0.157 | 0.152 | 0.161 |
| 4.12 | 0.134 | 0.141 | 0.151 | 0.158 | 0.152 | 0.164 |
| 4.38 | 0.145 | 0.145 | 0.156 | 0.164 | 0.153 | 0.162 |
| 4.62 | 0.154 | 0.153 | 0.154 | 0.156 | 0.148 | 0.149 |
| 4.88 | 0.163 | 0.155 | 0.142 | 0.142 | 0.143 | 0.138 |
| 5.12 | 0.149 | 0.150 | 0.134 | 0.140 | 0.137 | 0.132 |
| 5.38 | 0.134 | 0.147 | 0.133 | 0.136 | 0.129 | 0.127 |
| 5.62 | 0.132 | 0.143 | 0.131 | 0.125 | 0.125 | 0.123 |
| 5.88 | 0.130 | 0.128 | 0.122 | 0.114 | 0.116 | 0.117 |
| 6.12 | 0.115 | 0.109 | 0.109 | 0.106 | 0.105 | 0.111 |
| 6.38 | 0.090 | 0.097 | 0.100 | 0.101 | 0.103 | 0.108 |
| 6.62 | 0.092 | 0.095 | 0.097 | 0.099 | 0.106 | 0.104 |
| 6.88 | 0.096 | 0.097 | 0.098 | 0.103 | 0.108 | 0.101 |
| 7.12 | 0.089 | 0.099 | 0.102 | 0.108 | 0.105 | 0.095 |
| 7.38 | 0.092 | 0.103 | 0.102 | 0.106 | 0.096 | 0.089 |
| 7.62 | 0.109 | 0.102 | 0.093 | 0.099 | 0.089 | 0.081 |
| 7.88 | 0.111 | 0.093 | 0.088 | 0.091 | 0.083 | 0.073 |
| 8.12 | 0.100 | 0.093 | 0.089 | 0.083 | 0.075 | 0.067 |
| 8.38 | 0.108 | 0.091 | 0.084 | 0.075 | 0.067 | 0.061 |
| 8.62 | 0.092 | 0.081 | 0.077 | 0.070 | 0.062 | 0.055 |
| 8.88 | 0.071 | 0.074 | 0.070 | 0.062 | 0.056 | 0.049 |
| 9.12 | 0.069 | 0.071 | 0.060 | 0.054 | 0.049 | 0.045 |
| 9.38 | 0.064 | 0.063 | 0.051 | 0.049 | 0.042 | 0.040 |
| 9.62 | 0.051 | 0.052 | 0.046 | 0.044 | 0.039 | 0.036 |
| 9.88 | 0.048 | 0.045 | 0.044 | 0.039 | 0.037 | 0.033 |
| 10.12 | 0.039 | 0.043 | 0.041 | 0.036 | 0.033 | 0.031 |
| 10.38 | 0.045 | 0.040 | 0.036 | 0.033 | 0.030 | 0.030 |
| 10.62 | 0.044 | 0.035 | 0.030 | 0.030 | 0.027 | 0.028 |
| 10.88 | 0.042 | 0.030 | 0.027 | 0.027 | 0.025 | 0.025 |
| 11.12 | 0.038 | 0.025 | 0.026 | 0.026 | 0.024 | 0.023 |
| 11.38 | 0.028 | 0.024 | 0.026 | 0.025 | 0.022 | 0.021 |
| 11.62 | 0.018 | 0.026 | 0.024 | 0.023 | 0.021 | 0.020 |
| 11.88 | 0.023 | 0.028 | 0.022 | 0.020 | 0.019 | 0.019 |
| 12.12 | 0.030 | 0.025 | 0.019 | 0.018 | 0.018 | 0.017 |
| 12.38 | 0.035 | 0.020 | 0.016 | 0.016 | 0.017 | 0.017 |
| 12.62 | 0.029 | 0.016 | 0.015 | 0.016 | 0.016 | 0.016 |
| 12.88 | 0.018 | 0.013 | 0.014 | 0.015 | 0.017 | 0.015 |
| 13.12 | 0.014 | 0.013 | 0.015 | 0.015 | 0.016 | 0.015 |
| 13.38 | 0.009 | 0.015 | 0.016 | 0.014 | 0.014 | 0.014 |
| 13.62 | 0.012 | 0.017 | 0.016 | 0.014 | 0.013 | 0.013 |
| 13.88 | 0.017 | 0.017 | 0.015 | 0.013 | 0.012 | 0.012 |
| 14.12 | 0.018 | 0.016 | 0.013 | 0.012 | 0.012 | 0.011 |
| 14.38 | 0.016 | 0.015 | 0.012 | 0.011 | 0.011 | 0.010 |
| 14.62 | 0.013 | 0.014 | 0.011 | 0.010 | 0.010 | 0.009 |
| 14.88 | 0.014 | 0.012 | 0.010 | 0.008 | 0.009 | 0.009 |
| 15.12 | 0.018 | 0.010 | 0.008 | 0.008 | 0.008 | 0.008 |
| 15.38 | 0.015 | 0.007 | 0.007 | 0.007 | 0.007 | 0.007 |
| 15.62 | 0.006 | 0.006 | 0.006 | 0.006 | 0.007 | 0.007 |
| 15.88 | 0.003 | 0.005 | 0.005 | 0.006 | 0.006 | 0.006 |
| 16.12 | 0.005 | 0.004 | 0.005 | 0.005 | 0.005 | 0.006 |
| 16.38 | 0.005 | 0.004 | 0.004 | 0.005 | 0.005 | 0.005 |
| 16.62 | 0.003 | 0.003 | 0.004 | 0.004 | 0.004 | 0.005 |
| 16.88 | 0.000 | 0.003 | 0.003 | 0.004 | 0.004 | 0.004 |
| 17.12 | 0.000 | 0.002 | 0.003 | 0.003 | 0.004 | 0.004 |
| 17.38 | 0.003 | 0.002 | 0.002 | 0.003 | 0.003 | 0.004 |
| 17.62 | 0.003 | 0.002 | 0.002 | 0.003 | 0.003 | 0.003 |
| 17.88 | 0.000 | 0.001 | 0.002 | 0.002 | 0.003 | 0.003 |
| 18.12 | 0.000 | 0.001 | 0.002 | 0.002 | 0.003 | 0.003 |
| 18.38 | 0.000 | 0.001 | 0.002 | 0.002 | 0.002 | 0.003 |
| 18.62 | 0.000 | 0.001 | 0.001 | 0.002 | 0.002 | 0.002 |
| 18.88 | 0.000 | 0.001 | 0.001 | 0.002 | 0.002 | 0.002 |
| 19.12 | 0.000 | 0.001 | 0.001 | 0.001 | 0.002 | 0.002 |
| 19.38 | 0.000 | 0.001 | 0.001 | 0.001 | 0.002 | 0.002 |
| 19.62 | 0.000 | 0.001 | 0.001 | 0.001 | 0.002 | 0.002 |
| 19.88 | 0.000 | 0.001 | 0.001 | 0.001 | 0.001 | 0.002 |
| 20.12 | 0.000 | 0.001 | 0.001 | 0.001 | 0.001 | 0.002 |

The spectrum of O in 1/THz, smoothed by a Gaussian of σ = 0.15 THz, up to 20.1 THz and without the empty rows:

| THz | Harmonic | 300 K | 525 K | 750 K | 1000 K | 1225 K |
| --- | --- | --- | --- | --- | --- | --- |
| 0.12 | 0.002 | 0.000 | 0.000 | 0.000 | 0.000 | 0.000 |
| 0.88 | 0.000 | 0.001 | 0.001 | 0.001 | 0.001 | 0.001 |
| 1.12 | 0.001 | 0.001 | 0.002 | 0.003 | 0.003 | 0.002 |
| 1.38 | 0.002 | 0.004 | 0.005 | 0.006 | 0.007 | 0.006 |
| 1.62 | 0.006 | 0.010 | 0.012 | 0.011 | 0.012 | 0.010 |
| 1.88 | 0.013 | 0.012 | 0.015 | 0.011 | 0.014 | 0.011 |
| 2.12 | 0.009 | 0.011 | 0.014 | 0.010 | 0.014 | 0.012 |
| 2.38 | 0.010 | 0.011 | 0.014 | 0.011 | 0.016 | 0.013 |
| 2.62 | 0.011 | 0.011 | 0.014 | 0.012 | 0.015 | 0.013 |
| 2.88 | 0.011 | 0.011 | 0.012 | 0.012 | 0.012 | 0.014 |
| 3.12 | 0.012 | 0.011 | 0.013 | 0.012 | 0.012 | 0.016 |
| 3.38 | 0.013 | 0.013 | 0.013 | 0.013 | 0.014 | 0.017 |
| 3.62 | 0.012 | 0.015 | 0.016 | 0.017 | 0.018 | 0.018 |
| 3.88 | 0.016 | 0.018 | 0.018 | 0.021 | 0.020 | 0.020 |
| 4.12 | 0.020 | 0.019 | 0.019 | 0.022 | 0.020 | 0.022 |
| 4.38 | 0.022 | 0.021 | 0.020 | 0.023 | 0.021 | 0.023 |
| 4.62 | 0.025 | 0.022 | 0.020 | 0.020 | 0.021 | 0.022 |
| 4.88 | 0.021 | 0.020 | 0.017 | 0.018 | 0.021 | 0.022 |
| 5.12 | 0.015 | 0.017 | 0.017 | 0.018 | 0.021 | 0.022 |
| 5.38 | 0.013 | 0.019 | 0.019 | 0.020 | 0.021 | 0.023 |
| 5.62 | 0.018 | 0.021 | 0.021 | 0.020 | 0.022 | 0.024 |
| 5.88 | 0.021 | 0.018 | 0.020 | 0.019 | 0.022 | 0.026 |
| 6.12 | 0.017 | 0.015 | 0.018 | 0.019 | 0.023 | 0.028 |
| 6.38 | 0.010 | 0.013 | 0.017 | 0.021 | 0.024 | 0.031 |
| 6.62 | 0.008 | 0.015 | 0.019 | 0.024 | 0.027 | 0.033 |
| 6.88 | 0.014 | 0.019 | 0.022 | 0.026 | 0.030 | 0.033 |
| 7.12 | 0.017 | 0.024 | 0.026 | 0.028 | 0.031 | 0.035 |
| 7.38 | 0.022 | 0.027 | 0.027 | 0.028 | 0.032 | 0.037 |
| 7.62 | 0.029 | 0.025 | 0.025 | 0.029 | 0.034 | 0.037 |
| 7.88 | 0.025 | 0.023 | 0.026 | 0.032 | 0.037 | 0.038 |
| 8.12 | 0.018 | 0.026 | 0.030 | 0.033 | 0.037 | 0.040 |
| 8.38 | 0.021 | 0.028 | 0.032 | 0.033 | 0.038 | 0.042 |
| 8.62 | 0.025 | 0.027 | 0.032 | 0.033 | 0.039 | 0.045 |
| 8.88 | 0.026 | 0.026 | 0.031 | 0.033 | 0.040 | 0.048 |
| 9.12 | 0.028 | 0.025 | 0.028 | 0.034 | 0.042 | 0.052 |
| 9.38 | 0.025 | 0.024 | 0.029 | 0.037 | 0.046 | 0.057 |
| 9.62 | 0.020 | 0.025 | 0.035 | 0.043 | 0.052 | 0.061 |
| 9.88 | 0.020 | 0.027 | 0.043 | 0.048 | 0.058 | 0.063 |
| 10.12 | 0.014 | 0.034 | 0.049 | 0.055 | 0.065 | 0.070 |
| 10.38 | 0.014 | 0.045 | 0.056 | 0.066 | 0.072 | 0.080 |
| 10.62 | 0.029 | 0.056 | 0.064 | 0.077 | 0.079 | 0.088 |
| 10.88 | 0.047 | 0.067 | 0.072 | 0.085 | 0.088 | 0.095 |
| 11.12 | 0.065 | 0.079 | 0.082 | 0.089 | 0.094 | 0.099 |
| 11.38 | 0.080 | 0.091 | 0.092 | 0.093 | 0.098 | 0.100 |
| 11.62 | 0.091 | 0.097 | 0.096 | 0.100 | 0.103 | 0.106 |
| 11.88 | 0.127 | 0.099 | 0.101 | 0.114 | 0.110 | 0.110 |
| 12.12 | 0.136 | 0.100 | 0.117 | 0.125 | 0.120 | 0.110 |
| 12.38 | 0.118 | 0.116 | 0.133 | 0.128 | 0.127 | 0.116 |
| 12.62 | 0.123 | 0.130 | 0.130 | 0.127 | 0.129 | 0.121 |
| 12.88 | 0.139 | 0.126 | 0.127 | 0.131 | 0.127 | 0.118 |
| 13.12 | 0.134 | 0.133 | 0.132 | 0.131 | 0.120 | 0.112 |
| 13.38 | 0.124 | 0.155 | 0.136 | 0.125 | 0.113 | 0.111 |
| 13.62 | 0.148 | 0.157 | 0.135 | 0.122 | 0.109 | 0.108 |
| 13.88 | 0.140 | 0.142 | 0.131 | 0.122 | 0.110 | 0.102 |
| 14.12 | 0.128 | 0.132 | 0.128 | 0.124 | 0.109 | 0.097 |
| 14.38 | 0.134 | 0.136 | 0.131 | 0.123 | 0.107 | 0.093 |
| 14.62 | 0.148 | 0.135 | 0.132 | 0.114 | 0.106 | 0.090 |
| 14.88 | 0.136 | 0.126 | 0.124 | 0.105 | 0.102 | 0.090 |
| 15.12 | 0.125 | 0.127 | 0.118 | 0.105 | 0.098 | 0.090 |
| 15.38 | 0.131 | 0.131 | 0.114 | 0.105 | 0.093 | 0.087 |
| 15.62 | 0.054 | 0.140 | 0.112 | 0.103 | 0.089 | 0.081 |
| 15.88 | 0.150 | 0.143 | 0.116 | 0.098 | 0.082 | 0.072 |
| 16.12 | 0.268 | 0.123 | 0.109 | 0.088 | 0.074 | 0.064 |
| 16.38 | 0.199 | 0.102 | 0.089 | 0.075 | 0.066 | 0.056 |
| 16.62 | 0.098 | 0.086 | 0.072 | 0.063 | 0.055 | 0.051 |
| 16.88 | 0.008 | 0.075 | 0.057 | 0.052 | 0.046 | 0.046 |
| 17.12 | 0.012 | 0.060 | 0.043 | 0.044 | 0.041 | 0.041 |
| 17.38 | 0.130 | 0.040 | 0.036 | 0.038 | 0.036 | 0.037 |
| 17.62 | 0.133 | 0.026 | 0.030 | 0.031 | 0.031 | 0.034 |
| 17.88 | 0.014 | 0.018 | 0.023 | 0.025 | 0.026 | 0.029 |
| 18.12 | 0.000 | 0.014 | 0.019 | 0.021 | 0.022 | 0.025 |
| 18.38 | 0.000 | 0.011 | 0.016 | 0.019 | 0.020 | 0.022 |
| 18.62 | 0.000 | 0.010 | 0.013 | 0.017 | 0.019 | 0.019 |
| 18.88 | 0.000 | 0.009 | 0.011 | 0.014 | 0.017 | 0.016 |
| 19.12 | 0.000 | 0.007 | 0.010 | 0.013 | 0.016 | 0.015 |
| 19.38 | 0.000 | 0.006 | 0.009 | 0.012 | 0.014 | 0.014 |
| 19.62 | 0.000 | 0.005 | 0.008 | 0.010 | 0.012 | 0.013 |
| 19.88 | 0.000 | 0.005 | 0.007 | 0.009 | 0.010 | 0.011 |
| 20.12 | 0.000 | 0.004 | 0.007 | 0.008 | 0.010 | 0.010 |

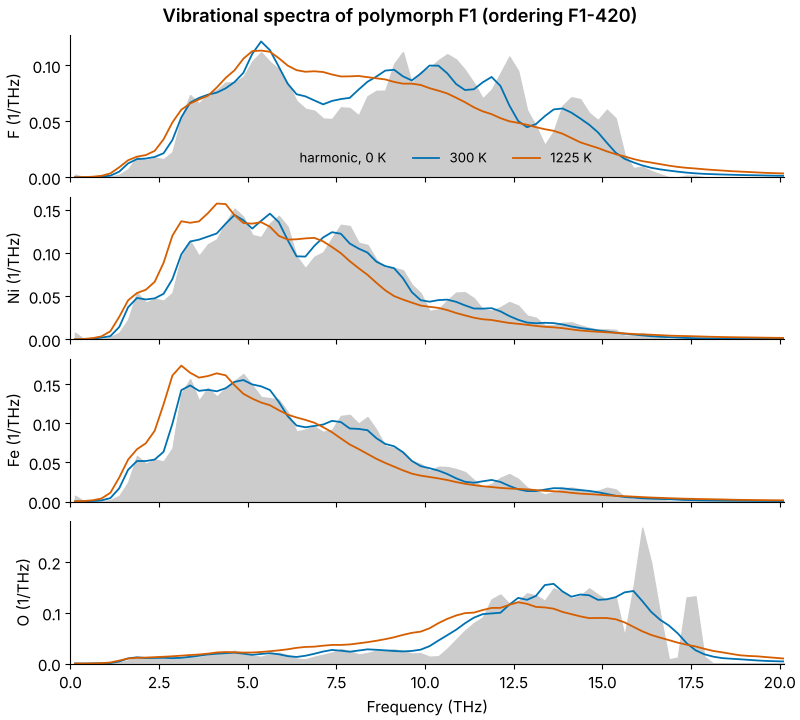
Each element's vibrational spectrum in polymorph F1 (ordering F1-420), from its velocities at 300 and 1225 K, over the harmonic spectrum of the same box at 0 K (grey). Each curve has an area of 1.

Each element's mean frequency is the first moment of its spectrum before smoothing, from 0.2 THz to a quarter above the highest harmonic mode. Broad tails count in it, so it can rise while the peaks fall. The table has it in THz, with the error from the scatter between parts of the run, and its change from the harmonic one.

| Element | Harmonic | 300 K | 525 K | 750 K | 1000 K | 1225 K |
| --- | --- | --- | --- | --- | --- | --- |
| F | 8.95 | 8.75 ± 0.05 (−2.3%) | 8.64 ± 0.03 (−3.5%) | 8.56 ± 0.02 (−4.3%) | 8.48 ± 0.02 (−5.2%) | 8.40 ± 0.02 (−6.2%) |
| Ni | 6.97 | 6.81 ± 0.05 (−2.2%) | 6.68 ± 0.04 (−4.1%) | 6.58 ± 0.03 (−5.5%) | 6.43 ± 0.02 (−7.7%) | 6.34 ± 0.03 (−9.0%) |
| Fe | 6.57 | 6.41 ± 0.03 (−2.3%) | 6.24 ± 0.04 (−5.0%) | 6.18 ± 0.02 (−5.9%) | 6.05 ± 0.01 (−7.8%) | 5.95 ± 0.02 (−9.3%) |
| O | 13.09 | 12.83 ± 0.02 (−2.0%) | 12.61 ± 0.05 (−3.7%) | 12.47 ± 0.04 (−4.7%) | 12.25 ± 0.03 (−6.5%) | 12.07 ± 0.04 (−7.8%) |

### Ordering F1-718

#### The box

Relaxed again in the learned potential, the cell has 50 atoms, with a = 5.850, b = 5.852 and c = 18.479 Å, α = 94.8°, β = 90.3° and γ = 115.6°. Its volume is 11.352 Å³ per atom, 0.2% more than in r²SCAN+rVV10. This is the smallest cell with its shortest edges, and all directions below refer to it.

| Atom | Element | x | y | z |
| --- | --- | --- | --- | --- |
| 1 | F | 0.0305 | 0.3025 | 0.7003 |
| 2 | Fe | 0.0152 | 0.2444 | 0.5136 |
| 3 | Ni | 0.3099 | 0.3730 | 0.3673 |
| 4 | Ni | 0.2712 | 0.2901 | 0.1227 |
| 5 | Fe | 0.7312 | 0.7084 | 0.8774 |
| 6 | Fe | 0.2094 | 0.6704 | 0.7538 |
| 7 | Ni | 0.6874 | 0.6276 | 0.6325 |
| 8 | Fe | 0.9855 | 0.7517 | 0.4869 |
| 9 | Fe | 0.7891 | 0.3327 | 0.2464 |
| 10 | Fe | 0.2524 | 0.7496 | 0.0013 |
| 11 | F | 0.3733 | 0.5417 | 0.8247 |
| 12 | F | 0.8230 | 0.4284 | 0.5556 |
| 13 | F | 0.9585 | 0.1962 | 0.3162 |
| 14 | F | 0.9295 | 0.1235 | 0.0702 |
| 15 | F | 0.0750 | 0.3806 | 0.9480 |
| 16 | F | 0.0350 | 0.7956 | 0.6843 |
| 17 | O | 0.6337 | 0.5649 | 0.4323 |
| 18 | F | 0.9550 | 0.6965 | 0.3011 |
| 19 | F | 0.6128 | 0.4576 | 0.1759 |
| 20 | F | 0.0898 | 0.8776 | 0.9295 |
| 21 | F | 0.8669 | 0.5192 | 0.8068 |
| 22 | O | 0.3684 | 0.4412 | 0.5659 |
| 23 | F | 0.1734 | 0.5669 | 0.4434 |
| 24 | F | 0.1263 | 0.4668 | 0.1928 |
| 25 | F | 0.9074 | 0.6020 | 0.0528 |
| 26 | F | 0.5487 | 0.8205 | 0.6997 |
| 27 | Ni | 0.5107 | 0.7458 | 0.5077 |
| 28 | Ni | 0.8071 | 0.8736 | 0.3679 |
| 29 | Fe | 0.7714 | 0.7905 | 0.1224 |
| 30 | Fe | 0.2292 | 0.2100 | 0.8776 |
| 31 | Ni | 0.7081 | 0.1689 | 0.7539 |
| 32 | Fe | 0.1889 | 0.1312 | 0.6328 |
| 33 | Ni | 0.4898 | 0.2563 | 0.4900 |
| 34 | Fe | 0.2902 | 0.8312 | 0.2460 |
| 35 | Ni | 0.7512 | 0.2498 | 0.0011 |
| 36 | F | 0.8753 | 0.0349 | 0.8228 |
| 37 | F | 0.3460 | 0.9557 | 0.5556 |
| 38 | F | 0.4619 | 0.6958 | 0.3150 |
| 39 | F | 0.4099 | 0.6067 | 0.0707 |
| 40 | F | 0.5982 | 0.8966 | 0.9497 |
| 41 | F | 0.5436 | 0.3119 | 0.6861 |
| 42 | O | 0.1448 | 0.0853 | 0.4341 |
| 43 | F | 0.4544 | 0.1915 | 0.3009 |
| 44 | F | 0.1330 | 0.9713 | 0.1741 |
| 45 | F | 0.5835 | 0.3804 | 0.9312 |
| 46 | F | 0.3823 | 0.0400 | 0.8057 |
| 47 | O | 0.8502 | 0.9100 | 0.5650 |
| 48 | F | 0.6565 | 0.0477 | 0.4432 |
| 49 | F | 0.6293 | 0.9678 | 0.1924 |
| 50 | F | 0.4259 | 0.1175 | 0.0532 |

It was repeated 3×3×1 times, which gives 450 atoms and a box 15.8 Å wide at its narrowest. The time step was 2 fs, set by the lightest atom.

#### Heating until it flows

Three independent runs began at 100 K and were heated at 20 K/ps at zero pressure, with the cell free to change size and shape. The first run's table has every element. Each row is a mean over 2 ps. An element's order is the projection of its 20 strongest Bragg amplitudes on those of the crystal at rest, Re Σ F(hkl) F₀(hkl)* / Σ |F₀(hkl)|². Vibration lowers it gently, and melting takes it to 0. Its move is the mean squared shift, in Å², of its atoms' mean positions since two rows before. The order counts as lost from where its mean over the atoms stays under 0.25, which sliding layers or turning groups can bring about too. The box flows from where every element's move stays over 1.5 Å².

| T (K) | Enthalpy (meV/atom) | V (Å³/atom) | F order | Fe order | Ni order | O order | Mean order | F move | Fe move | Ni move | O move |
| --- | --- | --- | --- | --- | --- | --- | --- | --- | --- | --- | --- |
| 120 | 0.0 | 11.387 | 0.98 | 0.99 | 0.99 | 1.00 | 0.99 | 0.00 | 0.00 | 0.00 | 0.00 |
| 160 | 9.4 | 11.407 | 0.98 | 0.99 | 0.99 | 0.99 | 0.98 | 0.00 | 0.00 | 0.00 | 0.00 |
| 200 | 20.1 | 11.436 | 0.97 | 0.99 | 0.99 | 0.99 | 0.98 | 0.00 | 0.00 | 0.00 | 0.00 |
| 240 | 30.6 | 11.437 | 0.96 | 0.99 | 0.98 | 0.99 | 0.97 | 0.00 | 0.00 | 0.00 | 0.00 |
| 280 | 43.2 | 11.471 | 0.96 | 0.98 | 0.98 | 0.99 | 0.97 | 0.00 | 0.00 | 0.00 | 0.00 |
| 320 | 51.8 | 11.463 | 0.95 | 0.98 | 0.98 | 0.99 | 0.96 | 0.00 | 0.00 | 0.00 | 0.00 |
| 360 | 64.6 | 11.513 | 0.94 | 0.98 | 0.98 | 0.99 | 0.96 | 0.00 | 0.00 | 0.00 | 0.00 |
| 400 | 77.8 | 11.515 | 0.94 | 0.97 | 0.97 | 0.98 | 0.95 | 0.00 | 0.00 | 0.00 | 0.00 |
| 440 | 84.6 | 11.540 | 0.93 | 0.97 | 0.97 | 0.98 | 0.95 | 0.00 | 0.00 | 0.00 | 0.00 |
| 480 | 94.5 | 11.550 | 0.93 | 0.97 | 0.97 | 0.98 | 0.95 | 0.00 | 0.00 | 0.00 | 0.00 |
| 520 | 105.3 | 11.560 | 0.92 | 0.97 | 0.97 | 0.98 | 0.94 | 0.00 | 0.00 | 0.00 | 0.00 |
| 560 | 114.1 | 11.589 | 0.91 | 0.96 | 0.96 | 0.98 | 0.94 | 0.00 | 0.00 | 0.00 | 0.00 |
| 600 | 125.0 | 11.584 | 0.91 | 0.96 | 0.96 | 0.97 | 0.93 | 0.00 | 0.00 | 0.00 | 0.00 |
| 640 | 140.1 | 11.642 | 0.90 | 0.95 | 0.95 | 0.97 | 0.92 | 0.00 | 0.00 | 0.00 | 0.00 |
| 680 | 154.2 | 11.673 | 0.89 | 0.94 | 0.95 | 0.97 | 0.91 | 0.00 | 0.00 | 0.00 | 0.00 |
| 720 | 157.7 | 11.670 | 0.88 | 0.94 | 0.95 | 0.97 | 0.91 | 0.00 | 0.00 | 0.00 | 0.00 |
| 760 | 170.5 | 11.664 | 0.87 | 0.94 | 0.95 | 0.97 | 0.90 | 0.00 | 0.00 | 0.00 | 0.00 |
| 800 | 177.0 | 11.710 | 0.87 | 0.94 | 0.94 | 0.97 | 0.91 | 0.00 | 0.00 | 0.00 | 0.00 |
| 840 | 194.0 | 11.776 | 0.87 | 0.94 | 0.94 | 0.96 | 0.90 | 0.00 | 0.00 | 0.00 | 0.00 |
| 880 | 205.0 | 11.743 | 0.86 | 0.92 | 0.94 | 0.96 | 0.89 | 0.00 | 0.00 | 0.00 | 0.00 |
| 920 | 223.3 | 11.819 | 0.85 | 0.93 | 0.93 | 0.95 | 0.88 | 0.00 | 0.00 | 0.00 | 0.00 |
| 960 | 235.8 | 11.840 | 0.84 | 0.92 | 0.92 | 0.95 | 0.88 | 0.00 | 0.00 | 0.00 | 0.00 |
| 1000 | 243.6 | 11.806 | 0.83 | 0.91 | 0.92 | 0.95 | 0.87 | 0.00 | 0.00 | 0.00 | 0.00 |
| 1040 | 252.5 | 11.881 | 0.83 | 0.91 | 0.92 | 0.95 | 0.87 | 0.00 | 0.00 | 0.00 | 0.00 |
| 1080 | 263.6 | 11.850 | 0.83 | 0.91 | 0.92 | 0.95 | 0.87 | 0.00 | 0.00 | 0.00 | 0.00 |
| 1120 | 266.6 | 11.853 | 0.82 | 0.91 | 0.92 | 0.94 | 0.86 | 0.00 | 0.00 | 0.00 | 0.00 |
| 1160 | 284.5 | 11.924 | 0.81 | 0.91 | 0.91 | 0.93 | 0.86 | 0.00 | 0.00 | 0.00 | 0.00 |
| 1200 | 292.9 | 11.916 | 0.81 | 0.91 | 0.91 | 0.94 | 0.85 | 0.00 | 0.00 | 0.00 | 0.00 |
| 1240 | 313.5 | 12.063 | 0.79 | 0.90 | 0.89 | 0.93 | 0.84 | 0.00 | 0.00 | 0.00 | 0.00 |
| 1280 | 319.9 | 12.014 | 0.78 | 0.88 | 0.89 | 0.92 | 0.83 | 0.00 | 0.00 | 0.00 | 0.00 |
| 1320 | 329.8 | 12.025 | 0.77 | 0.88 | 0.89 | 0.93 | 0.82 | 0.00 | 0.00 | 0.00 | 0.00 |
| 1360 | 346.5 | 12.100 | 0.76 | 0.88 | 0.89 | 0.93 | 0.82 | 0.00 | 0.00 | 0.00 | 0.00 |
| 1400 | 364.0 | 12.163 | 0.76 | 0.87 | 0.88 | 0.92 | 0.82 | 0.00 | 0.00 | 0.00 | 0.00 |
| 1440 | 388.7 | 12.139 | 0.75 | 0.86 | 0.88 | 0.92 | 0.80 | 0.01 | 0.01 | 0.00 | 0.00 |
| 1480 | 381.6 | 12.108 | 0.74 | 0.87 | 0.87 | 0.92 | 0.80 | 0.00 | 0.00 | 0.00 | 0.00 |
| 1520 | 403.2 | 12.312 | 0.72 | 0.83 | 0.85 | 0.91 | 0.78 | 0.01 | 0.05 | 0.01 | 0.01 |
| 1560 | 417.1 | 12.255 | 0.71 | 0.82 | 0.85 | 0.90 | 0.77 | 0.01 | 0.01 | 0.01 | 0.00 |
| 1600 | 428.5 | 12.333 | 0.72 | 0.83 | 0.85 | 0.90 | 0.78 | 0.01 | 0.05 | 0.01 | 0.01 |
| 1640 | 454.0 | 12.448 | 0.67 | 0.80 | 0.81 | 0.88 | 0.74 | 0.01 | 0.02 | 0.02 | 0.01 |
| 1680 | 462.0 | 12.429 | 0.66 | 0.78 | 0.82 | 0.89 | 0.72 | 0.04 | 0.04 | 0.03 | 0.01 |
| 1720 | 479.2 | 12.440 | 0.66 | 0.78 | 0.81 | 0.89 | 0.73 | 0.11 | 0.03 | 0.03 | 0.01 |
| 1760 | 486.8 | 12.495 | 0.65 | 0.78 | 0.79 | 0.88 | 0.72 | 0.09 | 0.04 | 0.04 | 0.01 |
| 1800 | 510.4 | 12.667 | 0.62 | 0.73 | 0.75 | 0.87 | 0.68 | 0.02 | 0.08 | 0.09 | 0.01 |
| 1840 | 573.3 | 13.048 | 0.51 | 0.63 | 0.63 | 0.76 | 0.57 | 0.12 | 0.25 | 0.21 | 0.13 |
| 1880 | 676.4 | 14.163 | 0.07 | 0.10 | 0.15 | 0.36 | 0.11 | 4.09 | 3.52 | 3.28 | 1.58 |
| 1920 | 701.1 | 14.821 | 0.00 | 0.00 | 0.02 | 0.06 | 0.01 | 16.01 | 9.73 | 10.80 | 5.36 |
| 1960 | 729.7 | 15.327 | -0.01 | 0.00 | 0.00 | 0.08 | 0.00 | 23.62 | 14.09 | 15.32 | 6.69 |
| 2000 | 741.5 | 15.494 | 0.00 | 0.00 | 0.00 | 0.08 | 0.01 | 24.32 | 19.46 | 16.85 | 10.43 |
| 2040 | 757.0 | 15.475 | 0.00 | -0.01 | -0.03 | 0.05 | 0.00 | 25.18 | 19.14 | 17.28 | 8.30 |
| 2080 | 773.9 | 15.595 | -0.01 | 0.02 | 0.01 | 0.11 | 0.01 | 25.25 | 19.13 | 15.14 | 8.30 |

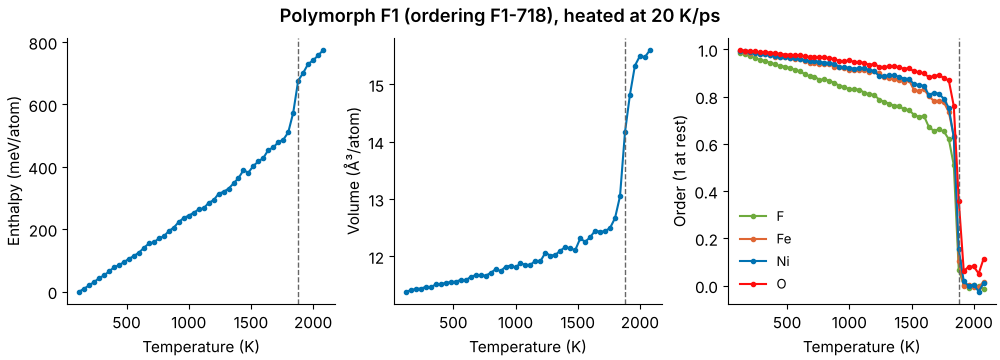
The enthalpy (from the first point), volume and each element's order as polymorph F1 (ordering F1-718) is heated at 20 K/ps in the learned potential. The dashed line, at 1880 K, is where the order's mean over the atoms falls under 0.25 for good.

Heated at 20 K/ps, the crystal lost its order at about 1880 K and flowed from there. A perfect crystal with no surface superheats at this rate, so it would melt below where it flowed.

Another run, with the order's mean over the atoms, and the least move among the elements:

| T (K) | Enthalpy (meV/atom) | V (Å³/atom) | Mean order | Move |
| --- | --- | --- | --- | --- |
| 120 | 0.0 | 11.389 | 0.99 | 0.00 |
| 160 | 10.0 | 11.405 | 0.98 | 0.00 |
| 200 | 19.5 | 11.434 | 0.98 | 0.00 |
| 240 | 30.1 | 11.431 | 0.97 | 0.00 |
| 280 | 41.0 | 11.454 | 0.97 | 0.00 |
| 320 | 51.3 | 11.479 | 0.96 | 0.00 |
| 360 | 61.6 | 11.468 | 0.96 | 0.00 |
| 400 | 74.1 | 11.518 | 0.95 | 0.00 |
| 440 | 84.2 | 11.577 | 0.95 | 0.00 |
| 480 | 93.0 | 11.544 | 0.94 | 0.00 |
| 520 | 106.1 | 11.595 | 0.94 | 0.00 |
| 560 | 119.6 | 11.609 | 0.93 | 0.00 |
| 600 | 124.3 | 11.612 | 0.93 | 0.00 |
| 640 | 135.3 | 11.647 | 0.93 | 0.00 |
| 680 | 152.0 | 11.670 | 0.91 | 0.00 |
| 720 | 159.3 | 11.666 | 0.91 | 0.00 |
| 760 | 168.6 | 11.705 | 0.91 | 0.00 |
| 800 | 181.5 | 11.703 | 0.90 | 0.00 |
| 840 | 192.8 | 11.756 | 0.89 | 0.00 |
| 880 | 201.5 | 11.777 | 0.89 | 0.00 |
| 920 | 218.2 | 11.758 | 0.88 | 0.00 |
| 960 | 222.0 | 11.797 | 0.88 | 0.00 |
| 1000 | 233.3 | 11.850 | 0.88 | 0.00 |
| 1040 | 244.8 | 11.884 | 0.87 | 0.00 |
| 1080 | 256.3 | 11.871 | 0.87 | 0.00 |
| 1120 | 273.7 | 11.950 | 0.86 | 0.00 |
| 1160 | 290.1 | 11.941 | 0.85 | 0.00 |
| 1200 | 297.4 | 11.886 | 0.85 | 0.00 |
| 1240 | 312.6 | 12.016 | 0.84 | 0.00 |
| 1280 | 329.4 | 12.079 | 0.82 | 0.00 |
| 1320 | 335.9 | 12.011 | 0.82 | 0.00 |
| 1360 | 344.2 | 12.023 | 0.82 | 0.00 |
| 1400 | 358.6 | 12.017 | 0.80 | 0.00 |
| 1440 | 376.2 | 12.157 | 0.79 | 0.00 |
| 1480 | 384.1 | 12.104 | 0.80 | 0.00 |
| 1520 | 413.9 | 12.265 | 0.78 | 0.01 |
| 1560 | 426.6 | 12.320 | 0.77 | 0.01 |
| 1600 | 443.5 | 12.362 | 0.74 | 0.01 |
| 1640 | 443.3 | 12.266 | 0.73 | 0.01 |
| 1680 | 455.2 | 12.408 | 0.75 | 0.01 |
| 1720 | 476.2 | 12.526 | 0.74 | 0.01 |
| 1760 | 495.9 | 12.478 | 0.72 | 0.01 |
| 1800 | 519.0 | 12.582 | 0.68 | 0.02 |
| 1840 | 547.8 | 12.832 | 0.60 | 0.05 |
| 1880 | 648.3 | 13.884 | 0.15 | 0.80 |
| 1920 | 697.9 | 14.843 | 0.02 | 4.78 |
| 1960 | 715.9 | 15.520 | 0.02 | 11.30 |
| 2000 | 748.9 | 15.646 | 0.00 | 13.38 |
| 2040 | 755.2 | 15.627 | 0.00 | 13.69 |
| 2080 | 776.8 | 15.841 | 0.00 | 12.55 |

Another run, with the order's mean over the atoms, and the least move among the elements:

| T (K) | Enthalpy (meV/atom) | V (Å³/atom) | Mean order | Move |
| --- | --- | --- | --- | --- |
| 120 | 0.0 | 11.397 | 0.99 | 0.00 |
| 160 | 9.7 | 11.403 | 0.98 | 0.00 |
| 200 | 20.4 | 11.411 | 0.98 | 0.00 |
| 240 | 31.2 | 11.447 | 0.97 | 0.00 |
| 280 | 39.8 | 11.449 | 0.97 | 0.00 |
| 320 | 51.7 | 11.469 | 0.96 | 0.00 |
| 360 | 63.1 | 11.509 | 0.96 | 0.00 |
| 400 | 73.4 | 11.494 | 0.95 | 0.00 |
| 440 | 86.8 | 11.492 | 0.95 | 0.00 |
| 480 | 94.8 | 11.550 | 0.94 | 0.00 |
| 520 | 108.1 | 11.586 | 0.94 | 0.00 |
| 560 | 118.3 | 11.599 | 0.93 | 0.00 |
| 600 | 126.6 | 11.630 | 0.93 | 0.00 |
| 640 | 140.6 | 11.682 | 0.92 | 0.00 |
| 680 | 152.3 | 11.657 | 0.92 | 0.00 |
| 720 | 158.1 | 11.721 | 0.91 | 0.00 |
| 760 | 169.1 | 11.686 | 0.91 | 0.00 |
| 800 | 178.6 | 11.696 | 0.91 | 0.00 |
| 840 | 186.8 | 11.741 | 0.90 | 0.00 |
| 880 | 210.2 | 11.758 | 0.90 | 0.00 |
| 920 | 226.0 | 11.763 | 0.89 | 0.00 |
| 960 | 230.6 | 11.798 | 0.88 | 0.00 |
| 1000 | 240.4 | 11.808 | 0.88 | 0.00 |
| 1040 | 256.2 | 11.821 | 0.87 | 0.00 |
| 1080 | 266.5 | 11.864 | 0.86 | 0.00 |
| 1120 | 274.8 | 11.933 | 0.86 | 0.00 |
| 1160 | 280.6 | 11.989 | 0.85 | 0.00 |
| 1200 | 299.0 | 11.901 | 0.85 | 0.00 |
| 1240 | 307.7 | 12.020 | 0.84 | 0.00 |
| 1280 | 314.9 | 12.006 | 0.83 | 0.00 |
| 1320 | 338.6 | 12.050 | 0.82 | 0.00 |
| 1360 | 333.8 | 12.055 | 0.83 | 0.00 |
| 1400 | 349.4 | 12.052 | 0.81 | 0.00 |
| 1440 | 361.5 | 12.087 | 0.80 | 0.00 |
| 1480 | 389.4 | 12.209 | 0.78 | 0.01 |
| 1520 | 401.1 | 12.179 | 0.78 | 0.01 |
| 1560 | 404.8 | 12.206 | 0.76 | 0.01 |
| 1600 | 435.7 | 12.442 | 0.76 | 0.01 |
| 1640 | 455.6 | 12.383 | 0.74 | 0.01 |
| 1680 | 445.2 | 12.490 | 0.74 | 0.01 |
| 1720 | 476.2 | 12.490 | 0.71 | 0.01 |
| 1760 | 507.4 | 12.604 | 0.70 | 0.01 |
| 1800 | 509.6 | 12.526 | 0.70 | 0.01 |
| 1840 | 543.1 | 12.851 | 0.64 | 0.04 |
| 1880 | 644.6 | 13.807 | 0.25 | 0.96 |
| 1920 | 701.3 | 14.947 | 0.01 | 5.99 |
| 1960 | 713.0 | 14.969 | 0.00 | 9.34 |
| 2000 | 733.8 | 15.380 | 0.01 | 11.25 |
| 2040 | 745.3 | 15.545 | 0.01 | 10.51 |
| 2080 | 765.1 | 15.493 | 0.00 | 14.49 |

Read in the same way, the runs give:

| Run | Order lost (K) | Flows (K) |
| --- | --- | --- |
| 1 | 1880 | 1880 |
| 2 | 1880 | 1920 |
| 3 | 1880 | 1920 |

Over 3 independent heating runs the order was lost at 1880 ± 20 K. That error is the runs' scatter, and leaves out the potential's own. It is the standard error of the mean, or half the step between rows if that is larger.

#### The crystal beside its own melt

A second copy of the box was melted, and cooled to 1360 K. That melt and the crystal were each followed there for 8 ps at zero pressure. The enthalpy is from the crystal at rest. Errors are from five blocks, and are doubled, since blocks so short are correlated.

|  | Enthalpy (meV/atom) | V (Å³/atom) |
| --- | --- | --- |
| Crystal | 379.0 ± 5.4 | 12.091 ± 0.046 |
| Melt | 556.1 ± 7.6 | 13.872 ± 0.185 |

So the heat of melting at that temperature is 556.1 − 379.0 = 177 ± 9 meV per atom, and the volume changes by 13.872/12.091 − 1 = 15%. A melt that is thick at that temperature may not have had time to settle, which those errors leave out.

A surface takes away the barrier to melting, so such a melt was stacked on a slab of the crystal 32.1 Å thick, cut across the a axis where that leaves the least dipole. That gave 1350 atoms, 51.8 Å long, with two interfaces of 340 Å². Copies settled for 4 ps at each temperature and then ran for 40 ps at zero pressure. Melting takes up heat and freezing gives it out, so the enthalpy shows which side grows. The table has it in meV per atom, from the mean of each run's first three values.

| Time (ps) | 1080 K | 1210 K | 1340 K | 1480 K | 1610 K | 1750 K |
| --- | --- | --- | --- | --- | --- | --- |
| 1 | 1.1 | -0.5 | 3.4 | -10.1 | -23.9 | -15.4 |
| 3 | -1.2 | -1.1 | -1.0 | 5.9 | 4.6 | 7.5 |
| 5 | 0.1 | 1.7 | -2.4 | 4.3 | 19.3 | 7.9 |
| 7 | -4.7 | 4.4 | -2.4 | 5.3 | 41.4 | 18.8 |
| 9 | -5.5 | -3.7 | 0.1 | 21.6 | 48.9 | 23.8 |
| 11 | -11.7 | -2.0 | -0.2 | 28.8 | 41.5 | 12.4 |
| 13 | -14.7 | -0.9 | -2.1 | 26.5 | 49.5 | 21.0 |
| 15 | -11.2 | -3.1 | 0.7 | 36.7 | 50.4 | 21.1 |
| 17 | -10.4 | -6.9 | -9.7 | 39.8 | 52.4 | 15.4 |
| 19 | -11.0 | -13.0 | 0.5 | 50.6 | 50.2 | 16.1 |
| 21 | -13.7 | -4.9 | 6.7 | 55.5 | 49.5 | 9.2 |
| 23 | -13.3 | -11.7 | 6.1 | 59.0 | 43.7 | 14.6 |
| 25 | -14.2 | -10.6 | 4.5 | 56.4 | 48.8 | 23.8 |
| 27 | -12.1 | -7.1 | 8.5 | 54.8 | 43.8 | 22.1 |
| 29 | -18.5 | -4.7 | 19.5 | 61.9 | 62.0 | 20.8 |
| 31 | -18.9 | -11.3 | 11.4 | 62.0 | 52.6 | 22.1 |
| 33 | -19.5 | -8.7 | 14.5 | 60.0 | 57.9 | 21.8 |
| 35 | -15.4 | -7.6 | 13.3 | 67.3 | 64.2 | 23.4 |
| 37 | -16.8 | -8.4 | 9.2 | 62.5 | 54.6 | 30.5 |
| 39 | -17.7 | -7.7 | 7.1 | 63.9 | 52.3 | 29.3 |

The mean of the last three values, over the heat of melting of 177 meV per atom, is the run's rise, which is about the share of the box that melted between those times. It misses what melted sooner, so it can be small in a hot run whose slab has gone. Its error is from the scatter between successive values, taken 1.6 times since they are correlated. The table also gives the share of each element's atoms in the slab that ended within 1.5 Å of where they began, and the share of the melt's atoms within 0.7 Å of the crystal's lattice, carried on beyond its faces, at the start and at the end. A run melts if its rise is over 6% and over twice its error. If instead no element kept 30% of its places, its slab counts as gone, by melting while it settled, provided that a colder run melted. Otherwise it has only left its places, as sliding would do too. It grows if half the melt ends on the lattice, or if the enthalpy fell by 6% and the share on the lattice rose by 10 points, since a cold melt also gives out heat by relaxing.

| T (K) | Rise (%) | F kept (%) | Fe kept (%) | Ni kept (%) | O kept (%) | Melt on the lattice (%) | Verdict |
| --- | --- | --- | --- | --- | --- | --- | --- |
| 1080 | -9 ± 1 | 98 | 97 | 100 | 100 | 10 to 26 | grows |
| 1210 | -4 ± 2 | 93 | 95 | 96 | 97 | 11 to 23 | steady |
| 1340 | 6 ± 3 | 74 | 73 | 74 | 88 | 6 to 8 | steady |
| 1480 | 36 ± 3 | 0 | 1 | 2 | 1 | 6 to 3 | melts |
| 1610 | 32 ± 5 | 0 | 0 | 1 | 0 | 5 to 5 | melts |
| 1750 | 16 ± 4 | 0 | 0 | 1 | 0 | 6 to 5 | melts |

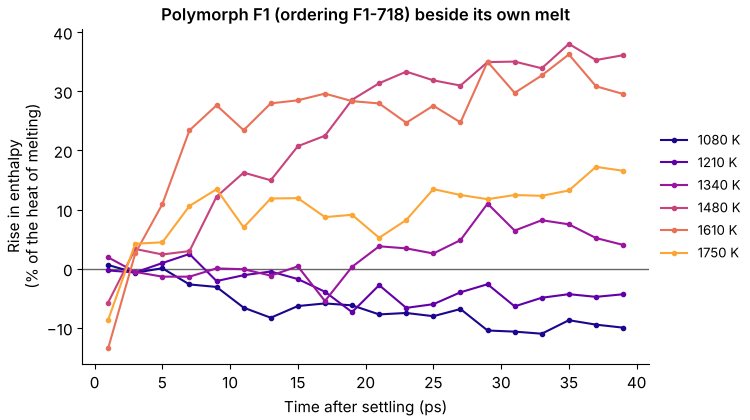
The enthalpy of a box of polymorph F1 (ordering F1-718) and its melt against time, at 6 temperatures, from each run's start and as a share of the heat of melting. A rising line is melting, and a falling one is growth or a relaxing melt. A level line is a slab that neither melts nor grows, or one that has already gone.

Beside its own melt it grew at 1080 K and melted from 1480 K, so the potential's melting point lies between the two. A complex crystal grows far more slowly than it melts, and a slab this thin can melt a little below the bulk. This is melting to a liquid of the same composition, and a real sample may first split into other compounds, which takes longer than any of these runs.

#### Runs at fixed temperatures

Independent runs began from the crystal at rest. Each settled for 10 ps and was measured for 20 ps at zero pressure, and then ran for 20 ps in its mean cell with a weak thermostat, so that the vibrations are undisturbed. The temperatures were chosen from the runs above. The enthalpy is measured from the crystal at rest, and errors are from five blocks.

| T set (K) | T found (K) | Enthalpy (meV/atom) | V (Å³/atom) | a (Å) | b (Å) | c (Å) | α (°) | β (°) | γ (°) |
| --- | --- | --- | --- | --- | --- | --- | --- | --- | --- |
| 300 | 300 | 78.8 ± 0.6 | 11.470 ± 0.006 | 5.876 ± 0.004 | 5.868 ± 0.003 | 18.563 ± 0.020 | 94.82 ± 0.05 | 90.30 ± 0.03 | 115.81 ± 0.02 |
| 550 | 552 | 146.6 ± 1.0 | 11.580 ± 0.007 | 5.888 ± 0.008 | 5.888 ± 0.006 | 18.651 ± 0.023 | 94.85 ± 0.05 | 90.33 ± 0.09 | 115.86 ± 0.09 |
| 825 | 820 | 220.7 ± 1.2 | 11.737 ± 0.005 | 5.912 ± 0.004 | 5.920 ± 0.002 | 18.772 ± 0.009 | 94.91 ± 0.05 | 90.35 ± 0.04 | 116.15 ± 0.07 |
| 1100 | 1102 | 301.8 ± 0.7 | 11.912 ± 0.007 | 5.927 ± 0.008 | 5.934 ± 0.006 | 18.907 ± 0.026 | 95.10 ± 0.12 | 90.16 ± 0.09 | 115.78 ± 0.18 |
| 1350 | 1356 | 378.2 ± 2.4 | 12.077 ± 0.011 | 5.980 ± 0.012 | 5.975 ± 0.007 | 18.940 ± 0.018 | 95.28 ± 0.16 | 90.04 ± 0.14 | 116.20 ± 0.10 |

A run that is still changing shows a drift. These are successive tenths of each measured stretch, as the enthalpy in meV per atom and V in Å³ per atom.

| Tenth | 300 K | 550 K | 825 K | 1100 K | 1350 K |
| --- | --- | --- | --- | --- | --- |
| 1 | 77.1, 11.474 | 145.8, 11.569 | 219.2, 11.732 | 297.5, 11.861 | 369.1, 12.045 |
| 2 | 77.7, 11.498 | 145.9, 11.572 | 214.9, 11.718 | 306.3, 11.914 | 370.6, 12.027 |
| 3 | 79.4, 11.495 | 141.7, 11.561 | 218.8, 11.736 | 305.6, 11.943 | 370.2, 12.091 |
| 4 | 79.3, 11.460 | 144.5, 11.560 | 229.2, 11.760 | 294.9, 11.900 | 385.3, 12.076 |
| 5 | 77.5, 11.470 | 147.5, 11.597 | 217.9, 11.737 | 299.5, 11.874 | 379.0, 12.096 |
| 6 | 78.7, 11.444 | 147.9, 11.586 | 224.3, 11.736 | 300.8, 11.941 | 375.3, 12.115 |
| 7 | 82.7, 11.480 | 149.9, 11.585 | 218.1, 11.711 | 301.3, 11.916 | 382.9, 12.089 |
| 8 | 79.1, 11.462 | 145.9, 11.565 | 220.6, 11.741 | 304.4, 11.923 | 383.3, 12.059 |
| 9 | 79.8, 11.457 | 148.8, 11.612 | 220.2, 11.726 | 302.0, 11.942 | 379.7, 12.027 |
| 10 | 77.1, 11.460 | 148.6, 11.592 | 223.9, 11.776 | 305.4, 11.910 | 386.8, 12.145 |

Straight lines were put through the runs at 300, 550, 825, 1100 and 1350 K. They take the two coldest runs, and further ones for as long as the framework stands, no element diffuses and the relaxed frame stays within 3 meV per atom of the coldest's (below). A line's slope is Σ (T − T̄) y / Σ (T − T̄)², where T is the temperature found and Σ (T − T̄)² = 708864 K². With y = ln V, the volume's expansion is 35.025/708864 = 49 ± 2 × 10⁻⁶/K. The same for a, b and c gives 16 ± 3, 16 ± 1 and 20 ± 2 × 10⁻⁶/K. With y the enthalpy in meV, the heat capacity is 200777/708864 = 0.2832 meV/K per atom, or 3.29 ± 0.04 k. The errors are from the blocks' errors, or from the points' scatter about the line where that is larger. These are means over that range with classical nuclei, and a classical harmonic crystal has exactly 3 k.

#### Whether it survives

The last frame of each run was relaxed at 0 K, cell and all. A crystal that only vibrated returns to its starting energy, one that gathered defects ends above it, and an end below it is a lower structure or distortion that this box can hold. The framework counts as standing if the order's mean over the atoms is over 0.2 and some element's is over 0.3.

| T (K) | F order | Fe order | Ni order | O order | Mean order | Relaxed energy (meV/atom) | Relaxed V (Å³/atom) | Atoms off their sites |
| --- | --- | --- | --- | --- | --- | --- | --- | --- |
| 300 | 0.95 | 0.98 | 0.98 | 0.99 | 0.97 | 0.0 | 11.351 | 0 |
| 550 | 0.91 | 0.96 | 0.96 | 0.98 | 0.93 | 0.0 | 11.352 | 0 |
| 825 | 0.87 | 0.93 | 0.94 | 0.97 | 0.90 | 0.0 | 11.352 | 0 |
| 1100 | 0.81 | 0.91 | 0.91 | 0.94 | 0.86 | 0.0 | 11.352 | 0 |
| 1350 | 0.77 | 0.87 | 0.88 | 0.92 | 0.82 | 0.0 | 11.352 | 0 |

The framework stood for 50 ps at 300, 550, 825, 1100 and 1350 K. Relaxed at 0 K, the last frame from 300, 550, 825, 1100 and 1350 K returned to the starting structure. No element's own diffusion was resolved while the framework stood.

#### Thermal motion

The atoms' paths were followed over the last 40 ps of each run.

The mean squared displacement of F, in Å²:

| Time (ps) | 300 K | 550 K | 825 K | 1100 K | 1350 K |
| --- | --- | --- | --- | --- | --- |
| 0.05 | 0.051 | 0.095 | 0.145 | 0.200 | 0.247 |
| 0.10 | 0.071 | 0.133 | 0.203 | 0.290 | 0.371 |
| 0.15 | 0.067 | 0.126 | 0.194 | 0.278 | 0.363 |
| 0.25 | 0.056 | 0.108 | 0.171 | 0.250 | 0.333 |
| 0.45 | 0.056 | 0.107 | 0.168 | 0.243 | 0.322 |
| 0.75 | 0.059 | 0.110 | 0.168 | 0.238 | 0.310 |
| 1.35 | 0.057 | 0.104 | 0.160 | 0.232 | 0.311 |
| 2.30 | 0.055 | 0.102 | 0.162 | 0.237 | 0.317 |
| 4.00 | 0.056 | 0.105 | 0.166 | 0.237 | 0.309 |
| 6.00 | 0.057 | 0.103 | 0.165 | 0.238 | 0.313 |
| 8.00 | 0.054 | 0.105 | 0.166 | 0.240 | 0.310 |
| 10.00 | 0.057 | 0.102 | 0.167 | 0.237 | 0.313 |
| 12.00 | 0.057 | 0.103 | 0.167 | 0.245 | 0.307 |
| 14.00 | 0.054 | 0.103 | 0.164 | 0.241 | 0.318 |
| 16.00 | 0.052 | 0.106 | 0.169 | 0.246 | 0.313 |

The mean squared displacement of Fe, in Å²:

| Time (ps) | 300 K | 550 K | 825 K | 1100 K | 1350 K |
| --- | --- | --- | --- | --- | --- |
| 0.05 | 0.023 | 0.044 | 0.065 | 0.089 | 0.110 |
| 0.10 | 0.044 | 0.085 | 0.132 | 0.188 | 0.242 |
| 0.15 | 0.047 | 0.092 | 0.146 | 0.216 | 0.291 |
| 0.25 | 0.037 | 0.073 | 0.118 | 0.185 | 0.265 |
| 0.45 | 0.034 | 0.068 | 0.110 | 0.167 | 0.237 |
| 0.75 | 0.039 | 0.075 | 0.114 | 0.166 | 0.224 |
| 1.35 | 0.037 | 0.067 | 0.106 | 0.160 | 0.231 |
| 2.30 | 0.036 | 0.066 | 0.106 | 0.165 | 0.238 |
| 4.00 | 0.036 | 0.067 | 0.110 | 0.164 | 0.226 |
| 6.00 | 0.035 | 0.065 | 0.113 | 0.167 | 0.227 |
| 8.00 | 0.033 | 0.068 | 0.112 | 0.165 | 0.227 |
| 10.00 | 0.036 | 0.066 | 0.111 | 0.165 | 0.231 |
| 12.00 | 0.035 | 0.067 | 0.112 | 0.167 | 0.240 |
| 14.00 | 0.034 | 0.068 | 0.110 | 0.164 | 0.230 |
| 16.00 | 0.032 | 0.070 | 0.117 | 0.163 | 0.230 |

The mean squared displacement of Ni, in Å²:

| Time (ps) | 300 K | 550 K | 825 K | 1100 K | 1350 K |
| --- | --- | --- | --- | --- | --- |
| 0.05 | 0.021 | 0.040 | 0.060 | 0.083 | 0.102 |
| 0.10 | 0.037 | 0.070 | 0.111 | 0.159 | 0.206 |
| 0.15 | 0.037 | 0.073 | 0.117 | 0.172 | 0.232 |
| 0.25 | 0.033 | 0.064 | 0.105 | 0.160 | 0.224 |
| 0.45 | 0.028 | 0.056 | 0.091 | 0.140 | 0.198 |
| 0.75 | 0.033 | 0.062 | 0.097 | 0.140 | 0.187 |
| 1.35 | 0.032 | 0.058 | 0.091 | 0.136 | 0.190 |
| 2.30 | 0.030 | 0.055 | 0.091 | 0.142 | 0.197 |
| 4.00 | 0.032 | 0.058 | 0.095 | 0.141 | 0.188 |
| 6.00 | 0.030 | 0.057 | 0.094 | 0.141 | 0.192 |
| 8.00 | 0.030 | 0.058 | 0.093 | 0.144 | 0.194 |
| 10.00 | 0.031 | 0.059 | 0.094 | 0.136 | 0.193 |
| 12.00 | 0.031 | 0.058 | 0.094 | 0.146 | 0.199 |
| 14.00 | 0.028 | 0.058 | 0.094 | 0.146 | 0.199 |
| 16.00 | 0.030 | 0.061 | 0.097 | 0.142 | 0.194 |

The mean squared displacement of O, in Å²:

| Time (ps) | 300 K | 550 K | 825 K | 1100 K | 1350 K |
| --- | --- | --- | --- | --- | --- |
| 0.05 | 0.028 | 0.055 | 0.086 | 0.124 | 0.157 |
| 0.10 | 0.035 | 0.065 | 0.099 | 0.139 | 0.177 |
| 0.15 | 0.034 | 0.066 | 0.106 | 0.155 | 0.205 |
| 0.25 | 0.034 | 0.066 | 0.107 | 0.163 | 0.217 |
| 0.45 | 0.029 | 0.056 | 0.092 | 0.143 | 0.194 |
| 0.75 | 0.033 | 0.061 | 0.098 | 0.141 | 0.185 |
| 1.35 | 0.033 | 0.060 | 0.096 | 0.139 | 0.188 |
| 2.30 | 0.030 | 0.056 | 0.094 | 0.147 | 0.196 |
| 4.00 | 0.032 | 0.060 | 0.099 | 0.141 | 0.184 |
| 6.00 | 0.031 | 0.060 | 0.098 | 0.143 | 0.182 |
| 8.00 | 0.031 | 0.058 | 0.096 | 0.150 | 0.185 |
| 10.00 | 0.032 | 0.059 | 0.095 | 0.141 | 0.205 |
| 12.00 | 0.032 | 0.059 | 0.101 | 0.150 | 0.184 |
| 14.00 | 0.028 | 0.057 | 0.098 | 0.138 | 0.187 |
| 16.00 | 0.031 | 0.061 | 0.096 | 0.143 | 0.186 |

U is the variance of an atom's position along one direction, for the atoms that kept to one site, with their mean position over each picosecond within 1 Å of it, and B = 8π²U is the thermal factor that diffraction would measure. Their errors are from the scatter among copies of one site, and from how far the run was off its temperature, and are doubled, since the copies don't move independently. The counts and the furthest move compare an atom's mean position in the last picosecond with that in the first, so they leave out vibration and fast turning. D is a sixth of the slope of the mean squared displacement, between a tenth and four tenths of the run. It is resolved if it's over three times its error, from resampling the atoms, and ten atoms went beyond 2 Å, or if it's over twice its error and five went beyond 6 Å. The element then diffuses if two went beyond 6 Å, and otherwise D is an upper limit. Short of that, it changes place if any atom went beyond 2 Å, and strays if over a quarter of its atoms didn't keep to one site. Otherwise it vibrates, off its site if half its atoms ended over 0.5 Å from any.

| T (K) | Element | Atoms | Kept one site | Median from a site (Å) | U (Å²) | B (Å²) | Over 2 Å | Over 6 Å | Furthest (Å) | D (cm²/s) | Verdict |
| --- | --- | --- | --- | --- | --- | --- | --- | --- | --- | --- | --- |
| 300 | F | 252 | 252 | 0.01 | 0.0091 ± 0.0001 | 0.72 ± 0.01 | 0 | 0 | 0.0 | not resolved | vibrates |
| 300 | Fe | 90 | 90 | 0.01 | 0.0057 ± 0.0001 | 0.45 ± 0.01 | 0 | 0 | 0.0 | not resolved | vibrates |
| 300 | Ni | 72 | 72 | 0.01 | 0.0049 ± 0.0001 | 0.39 ± 0.01 | 0 | 0 | 0.0 | not resolved | vibrates |
| 300 | O | 36 | 36 | 0.01 | 0.0051 ± 0.0001 | 0.41 ± 0.01 | 0 | 0 | 0.0 | not resolved | vibrates |
| 550 | F | 252 | 252 | 0.03 | 0.0174 ± 0.0002 | 1.37 ± 0.01 | 0 | 0 | 0.1 | not resolved | vibrates |
| 550 | Fe | 90 | 90 | 0.02 | 0.0113 ± 0.0002 | 0.90 ± 0.01 | 0 | 0 | 0.1 | not resolved | vibrates |
| 550 | Ni | 72 | 72 | 0.02 | 0.0096 ± 0.0001 | 0.76 ± 0.01 | 0 | 0 | 0.1 | not resolved | vibrates |
| 550 | O | 36 | 36 | 0.02 | 0.0098 ± 0.0001 | 0.78 ± 0.01 | 0 | 0 | 0.1 | not resolved | vibrates |
| 825 | F | 252 | 252 | 0.04 | 0.0272 ± 0.0004 | 2.15 ± 0.03 | 0 | 0 | 0.1 | not resolved | vibrates |
| 825 | Fe | 90 | 90 | 0.03 | 0.0181 ± 0.0003 | 1.43 ± 0.02 | 0 | 0 | 0.1 | not resolved | vibrates |
| 825 | Ni | 72 | 72 | 0.03 | 0.0155 ± 0.0002 | 1.22 ± 0.02 | 0 | 0 | 0.1 | not resolved | vibrates |
| 825 | O | 36 | 36 | 0.03 | 0.0158 ± 0.0003 | 1.25 ± 0.02 | 0 | 0 | 0.1 | not resolved | vibrates |
| 1100 | F | 252 | 252 | 0.05 | 0.0395 ± 0.0002 | 3.12 ± 0.02 | 0 | 0 | 0.1 | not resolved | vibrates |
| 1100 | Fe | 90 | 90 | 0.05 | 0.0275 ± 0.0004 | 2.17 ± 0.03 | 0 | 0 | 0.1 | not resolved | vibrates |
| 1100 | Ni | 72 | 72 | 0.05 | 0.0234 ± 0.0002 | 1.85 ± 0.02 | 0 | 0 | 0.1 | not resolved | vibrates |
| 1100 | O | 36 | 36 | 0.05 | 0.0239 ± 0.0003 | 1.89 ± 0.02 | 0 | 0 | 0.1 | not resolved | vibrates |
| 1350 | F | 252 | 252 | 0.08 | 0.0522 ± 0.0005 | 4.12 ± 0.04 | 0 | 0 | 0.2 | not resolved | vibrates |
| 1350 | Fe | 90 | 89 | 0.07 | 0.0386 ± 0.0006 | 3.05 ± 0.05 | 0 | 0 | 0.4 | not resolved | vibrates |
| 1350 | Ni | 72 | 72 | 0.07 | 0.0324 ± 0.0006 | 2.56 ± 0.04 | 0 | 0 | 0.3 | not resolved | vibrates |
| 1350 | O | 36 | 36 | 0.07 | 0.0318 ± 0.0005 | 2.51 ± 0.04 | 0 | 0 | 0.2 | not resolved | vibrates |

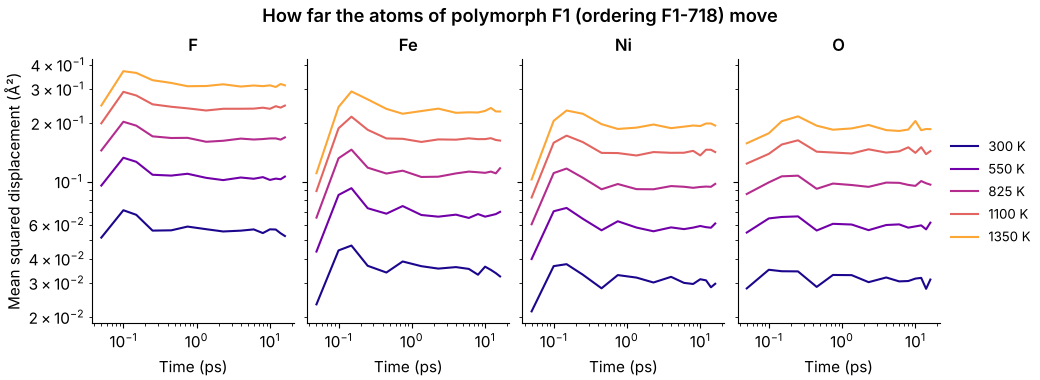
Each element's mean squared displacement against time in polymorph F1 (ordering F1-718), with no defects put in. A level line is bounded motion, such as vibration or a group's turning, and one that keeps rising is hopping, diffusion or the sliding of layers or chains.

#### Radial distributions

g(r) is the density of one element's atoms at a distance r from another's, over their mean density. It was gathered in the mean cell in steps of 0.05 Å, and is printed in steps of 0.1 Å from the first that isn't empty.

At 300 K:

| r (Å) | F–F | F–Fe | F–Ni | F–O | Fe–Fe | Fe–Ni | Fe–O | Ni–Ni | Ni–O | O–O |
| --- | --- | --- | --- | --- | --- | --- | --- | --- | --- | --- |
| 1.85 | 0 | 0.14 | 0.37 | 0 | 0 | 0 | 0.16 | 0 | 0.30 | 0 |
| 1.95 | 0 | 3.55 | 6.01 | 0 | 0 | 0 | 4.04 | 0 | 9.75 | 0 |
| 2.05 | 0 | 8.94 | 8.13 | 0 | 0 | 0 | 9.03 | 0 | 20.55 | 0 |
| 2.15 | 0 | 5.26 | 2.69 | 0 | 0 | 0 | 5.73 | 0 | 8.13 | 0 |
| 2.25 | 0 | 1.28 | 0.45 | 0 | 0 | 0 | 1.80 | 0 | 1.52 | 0 |
| 2.35 | 0 | 0.33 | 0.06 | 0 | 0 | 0 | 0.30 | 0 | 0.24 | 0 |
| 2.45 | 0.03 | 0.08 | 0.01 | 0 | 0.05 | 0 | 0.01 | 0.01 | 0.02 | 0 |
| 2.55 | 0.37 | 0.02 | 0 | 0.32 | 0.27 | 0.04 | 0.01 | 0.02 | 0 | 0 |
| 2.65 | 1.59 | 0 | 0 | 1.80 | 0.62 | 0.40 | 0 | 0.65 | 0 | 0.02 |
| 2.75 | 3.20 | 0 | 0 | 3.32 | 0.76 | 0.96 | 0 | 2.48 | 0 | 0.89 |
| 2.85 | 4.25 | 0 | 0 | 2.48 | 0.58 | 0.74 | 0 | 1.98 | 0 | 8.42 |
| 2.95 | 4.16 | 0 | 0 | 2.02 | 0.42 | 0.56 | 0 | 1.00 | 0 | 17.06 |
| 3.05 | 3.10 | 0.04 | 0.01 | 2.32 | 1.53 | 3.02 | 0 | 3.21 | 0 | 10.64 |
| 3.15 | 1.95 | 0.11 | 0.05 | 2.03 | 2.38 | 4.69 | 0 | 3.78 | 0 | 5.18 |
| 3.25 | 1.12 | 0.20 | 0.18 | 0.87 | 1.13 | 1.93 | 0 | 1.10 | 0 | 4.79 |
| 3.35 | 0.55 | 0.32 | 0.32 | 0.15 | 0.22 | 0.29 | 0 | 0.10 | 0.01 | 2.39 |
| 3.45 | 0.29 | 0.68 | 0.66 | 0.02 | 0.11 | 0.13 | 0.05 | 0.03 | 0.21 | 0.41 |
| 3.55 | 0.20 | 1.43 | 1.47 | 0 | 1.03 | 1.30 | 0.46 | 0.53 | 1.37 | 0 |
| 3.65 | 0.20 | 2.26 | 2.21 | 0.02 | 3.64 | 4.31 | 1.47 | 1.72 | 2.90 | 0 |
| 3.75 | 0.17 | 2.26 | 2.15 | 0.12 | 4.14 | 4.37 | 2.10 | 1.42 | 3.00 | 0 |
| 3.85 | 0.15 | 1.51 | 1.40 | 0.42 | 1.49 | 1.44 | 2.05 | 0.43 | 1.64 | 0 |
| 3.95 | 0.44 | 1.05 | 0.90 | 0.96 | 0.20 | 0.44 | 1.28 | 0.30 | 0.83 | 0 |
| 4.05 | 0.77 | 0.95 | 0.69 | 1.39 | 0.01 | 0.97 | 0.42 | 0.72 | 0.25 | 0 |
| 4.15 | 0.75 | 0.77 | 0.44 | 1.34 | 0 | 1.11 | 0.07 | 0.83 | 0.04 | 0 |
| 4.25 | 0.57 | 0.77 | 0.46 | 0.85 | 0.04 | 0.55 | 0.06 | 0.57 | 0.02 | 0 |
| 4.35 | 0.52 | 0.99 | 0.84 | 0.49 | 0.19 | 0.22 | 0.39 | 0.21 | 0.24 | 0 |
| 4.45 | 0.68 | 1.17 | 1.34 | 0.17 | 0.51 | 0.32 | 0.91 | 0.39 | 0.94 | 0 |
| 4.55 | 0.75 | 1.27 | 1.65 | 0.09 | 0.63 | 0.40 | 1.09 | 0.50 | 1.68 | 0 |
| 4.65 | 0.74 | 1.70 | 1.95 | 0.16 | 0.58 | 0.32 | 1.50 | 0.35 | 2.37 | 0.06 |
| 4.75 | 0.74 | 2.38 | 2.19 | 0.32 | 0.55 | 0.40 | 2.40 | 0.25 | 3.75 | 0.42 |
| 4.85 | 0.88 | 2.34 | 1.97 | 0.83 | 0.64 | 0.86 | 2.60 | 0.44 | 4.85 | 1.87 |
| 4.95 | 1.27 | 1.31 | 1.28 | 1.63 | 0.75 | 1.34 | 2.23 | 0.78 | 4.20 | 3.21 |
| 5.05 | 1.97 | 0.43 | 0.48 | 2.24 | 0.71 | 1.19 | 1.50 | 1.26 | 1.87 | 3.05 |
| 5.15 | 2.47 | 0.10 | 0.11 | 2.07 | 0.79 | 0.95 | 0.57 | 2.31 | 0.37 | 3.51 |
| 5.25 | 2.33 | 0.04 | 0.02 | 1.60 | 0.76 | 0.91 | 0.11 | 2.13 | 0.05 | 5.25 |
| 5.35 | 1.69 | 0.04 | 0.02 | 1.38 | 0.73 | 1.06 | 0.03 | 1.44 | 0.01 | 4.94 |
| 5.45 | 1.20 | 0.26 | 0.19 | 1.19 | 0.97 | 1.28 | 0.14 | 1.18 | 0.08 | 2.42 |
| 5.55 | 1.02 | 0.84 | 0.63 | 0.78 | 0.95 | 1.20 | 0.54 | 0.68 | 0.26 | 0.67 |
| 5.65 | 1.01 | 1.23 | 0.97 | 0.43 | 1.43 | 1.51 | 0.78 | 0.82 | 0.32 | 0.56 |
| 5.75 | 1.04 | 1.05 | 0.87 | 0.37 | 2.82 | 2.08 | 0.63 | 1.96 | 0.28 | 2.63 |
| 5.85 | 0.97 | 0.88 | 0.74 | 0.37 | 3.26 | 1.50 | 0.57 | 3.03 | 0.52 | 5.13 |
| 5.95 | 0.67 | 0.98 | 0.83 | 0.48 | 1.96 | 0.68 | 1.00 | 2.05 | 1.40 | 3.96 |

At 550 K:

| r (Å) | F–F | F–Fe | F–Ni | F–O | Fe–Fe | Fe–Ni | Fe–O | Ni–Ni | Ni–O | O–O |
| --- | --- | --- | --- | --- | --- | --- | --- | --- | --- | --- |
| 1.75 | 0 | 0.01 | 0.02 | 0 | 0 | 0 | 0 | 0 | 0.02 | 0 |
| 1.85 | 0 | 0.53 | 1.04 | 0 | 0 | 0 | 0.62 | 0 | 1.26 | 0 |
| 1.95 | 0 | 4.07 | 5.75 | 0 | 0 | 0 | 4.49 | 0 | 10.36 | 0 |
| 2.05 | 0 | 7.14 | 6.55 | 0 | 0 | 0 | 7.72 | 0 | 16.12 | 0 |
| 2.15 | 0 | 5.10 | 3.04 | 0 | 0 | 0 | 5.48 | 0 | 9.10 | 0 |
| 2.25 | 0 | 1.94 | 1.01 | 0 | 0 | 0 | 2.07 | 0 | 2.78 | 0 |
| 2.35 | 0.02 | 0.58 | 0.28 | 0 | 0.01 | 0 | 0.61 | 0 | 0.58 | 0 |
| 2.45 | 0.15 | 0.18 | 0.04 | 0.07 | 0.09 | 0.01 | 0.16 | 0 | 0.25 | 0 |
| 2.55 | 0.70 | 0.06 | 0.02 | 0.53 | 0.29 | 0.11 | 0.04 | 0.13 | 0.07 | 0 |
| 2.65 | 1.80 | 0.02 | 0 | 1.72 | 0.51 | 0.43 | 0.01 | 0.71 | 0 | 0.24 |
| 2.75 | 2.97 | 0 | 0 | 2.71 | 0.71 | 0.77 | 0 | 1.96 | 0 | 2.22 |
| 2.85 | 3.72 | 0 | 0 | 2.61 | 0.63 | 0.76 | 0 | 2.04 | 0 | 7.65 |
| 2.95 | 3.63 | 0.02 | 0 | 2.18 | 0.68 | 1.15 | 0 | 1.58 | 0 | 13.53 |
| 3.05 | 3.05 | 0.06 | 0.02 | 2.18 | 1.41 | 2.66 | 0 | 2.74 | 0 | 11.40 |
| 3.15 | 2.11 | 0.14 | 0.09 | 1.79 | 1.82 | 3.63 | 0 | 3.00 | 0 | 7.15 |
| 3.25 | 1.32 | 0.26 | 0.21 | 1.06 | 1.23 | 2.22 | 0 | 1.64 | 0 | 4.33 |
| 3.35 | 0.74 | 0.46 | 0.45 | 0.40 | 0.54 | 0.85 | 0.03 | 0.48 | 0.06 | 2.47 |
| 3.45 | 0.40 | 0.78 | 0.79 | 0.09 | 0.46 | 0.52 | 0.15 | 0.20 | 0.37 | 0.83 |
| 3.55 | 0.26 | 1.36 | 1.34 | 0.03 | 1.29 | 1.61 | 0.55 | 0.63 | 1.30 | 0.15 |
| 3.65 | 0.19 | 1.78 | 1.79 | 0.05 | 2.89 | 3.34 | 1.33 | 1.26 | 2.38 | 0.02 |
| 3.75 | 0.16 | 1.94 | 1.86 | 0.15 | 3.21 | 3.69 | 1.77 | 1.37 | 2.64 | 0 |
| 3.85 | 0.23 | 1.67 | 1.53 | 0.45 | 2.00 | 2.03 | 1.82 | 0.62 | 1.91 | 0 |
| 3.95 | 0.45 | 1.23 | 1.03 | 0.89 | 0.71 | 0.99 | 1.30 | 0.48 | 1.02 | 0 |
| 4.05 | 0.70 | 0.95 | 0.72 | 1.24 | 0.12 | 0.92 | 0.71 | 0.65 | 0.39 | 0 |
| 4.15 | 0.74 | 0.86 | 0.56 | 1.18 | 0.04 | 0.89 | 0.23 | 0.67 | 0.13 | 0 |
| 4.25 | 0.63 | 0.87 | 0.59 | 0.85 | 0.07 | 0.63 | 0.18 | 0.55 | 0.12 | 0 |
| 4.35 | 0.58 | 0.99 | 0.86 | 0.56 | 0.22 | 0.34 | 0.40 | 0.39 | 0.39 | 0 |
| 4.45 | 0.62 | 1.11 | 1.27 | 0.30 | 0.40 | 0.34 | 0.77 | 0.37 | 0.95 | 0 |
| 4.55 | 0.69 | 1.37 | 1.64 | 0.18 | 0.56 | 0.35 | 1.16 | 0.42 | 1.65 | 0.04 |
| 4.65 | 0.74 | 1.76 | 1.86 | 0.21 | 0.59 | 0.37 | 1.55 | 0.35 | 2.32 | 0.21 |
| 4.75 | 0.81 | 2.07 | 2.01 | 0.42 | 0.58 | 0.49 | 2.15 | 0.36 | 3.35 | 0.69 |
| 4.85 | 1.00 | 1.97 | 1.80 | 0.83 | 0.63 | 0.82 | 2.39 | 0.49 | 4.37 | 1.68 |
| 4.95 | 1.36 | 1.39 | 1.30 | 1.46 | 0.74 | 1.09 | 2.14 | 0.74 | 3.77 | 2.55 |
| 5.05 | 1.78 | 0.71 | 0.71 | 1.91 | 0.72 | 1.15 | 1.47 | 1.31 | 2.41 | 3.32 |
| 5.15 | 2.12 | 0.29 | 0.28 | 1.94 | 0.75 | 1.02 | 0.82 | 1.87 | 0.88 | 3.36 |
| 5.25 | 2.10 | 0.11 | 0.10 | 1.70 | 0.76 | 0.98 | 0.33 | 1.98 | 0.24 | 4.60 |
| 5.35 | 1.77 | 0.12 | 0.08 | 1.45 | 0.77 | 1.05 | 0.12 | 1.63 | 0.05 | 4.50 |
| 5.45 | 1.41 | 0.33 | 0.25 | 1.18 | 0.92 | 1.21 | 0.20 | 1.26 | 0.12 | 3.06 |
| 5.55 | 1.14 | 0.72 | 0.54 | 0.88 | 1.13 | 1.31 | 0.44 | 0.90 | 0.19 | 1.41 |
| 5.65 | 1.04 | 1.02 | 0.83 | 0.55 | 1.66 | 1.55 | 0.65 | 1.13 | 0.29 | 1.16 |
| 5.75 | 0.98 | 1.06 | 0.85 | 0.43 | 2.36 | 1.68 | 0.63 | 1.78 | 0.38 | 2.42 |
| 5.85 | 0.90 | 0.96 | 0.81 | 0.39 | 2.72 | 1.45 | 0.70 | 2.29 | 0.69 | 3.80 |
| 5.95 | 0.76 | 0.99 | 0.90 | 0.45 | 2.10 | 0.94 | 0.86 | 2.01 | 1.12 | 3.87 |

At 825 K:

| r (Å) | F–F | F–Fe | F–Ni | F–O | Fe–Fe | Fe–Ni | Fe–O | Ni–Ni | Ni–O | O–O |
| --- | --- | --- | --- | --- | --- | --- | --- | --- | --- | --- |
| 1.75 | 0 | 0.04 | 0.12 | 0 | 0 | 0 | 0.04 | 0 | 0.11 | 0 |
| 1.85 | 0 | 1.09 | 1.60 | 0 | 0 | 0 | 1.30 | 0 | 2.46 | 0 |
| 1.95 | 0 | 4.14 | 5.17 | 0 | 0 | 0 | 4.79 | 0 | 10.62 | 0 |
| 2.05 | 0 | 6.00 | 5.48 | 0 | 0 | 0 | 6.53 | 0 | 13.52 | 0 |
| 2.15 | 0 | 4.58 | 3.28 | 0 | 0 | 0 | 4.75 | 0 | 8.45 | 0 |
| 2.25 | 0.01 | 2.34 | 1.36 | 0 | 0 | 0 | 2.38 | 0 | 3.54 | 0 |
| 2.35 | 0.06 | 0.93 | 0.54 | 0.02 | 0.04 | 0.02 | 1.01 | 0.01 | 1.41 | 0 |
| 2.45 | 0.32 | 0.37 | 0.16 | 0.17 | 0.12 | 0.03 | 0.33 | 0.02 | 0.46 | 0 |
| 2.55 | 0.95 | 0.14 | 0.07 | 0.60 | 0.26 | 0.14 | 0.16 | 0.20 | 0.16 | 0.12 |
| 2.65 | 1.87 | 0.06 | 0.02 | 1.63 | 0.42 | 0.39 | 0.06 | 0.77 | 0.06 | 0.77 |
| 2.75 | 2.72 | 0.03 | 0 | 2.30 | 0.60 | 0.71 | 0.01 | 1.63 | 0.03 | 3.23 |
| 2.85 | 3.24 | 0.02 | 0 | 2.47 | 0.79 | 0.88 | 0.01 | 1.93 | 0 | 8.50 |
| 2.95 | 3.32 | 0.04 | 0.01 | 2.33 | 0.87 | 1.46 | 0 | 2.15 | 0 | 11.70 |
| 3.05 | 2.88 | 0.09 | 0.04 | 2.06 | 1.20 | 2.41 | 0 | 2.43 | 0 | 9.76 |
| 3.15 | 2.19 | 0.18 | 0.13 | 1.66 | 1.55 | 2.94 | 0 | 2.53 | 0 | 7.48 |
| 3.25 | 1.47 | 0.32 | 0.27 | 1.20 | 1.20 | 2.28 | 0.01 | 1.77 | 0.02 | 4.80 |
| 3.35 | 0.94 | 0.50 | 0.51 | 0.64 | 0.81 | 1.21 | 0.08 | 0.71 | 0.18 | 2.63 |
| 3.45 | 0.56 | 0.84 | 0.79 | 0.23 | 0.73 | 0.90 | 0.26 | 0.45 | 0.55 | 1.01 |
| 3.55 | 0.34 | 1.19 | 1.21 | 0.10 | 1.47 | 1.65 | 0.62 | 0.71 | 1.30 | 0.51 |
| 3.65 | 0.22 | 1.55 | 1.60 | 0.11 | 2.17 | 2.73 | 1.12 | 1.10 | 2.11 | 0.11 |
| 3.75 | 0.21 | 1.72 | 1.64 | 0.21 | 2.72 | 3.01 | 1.53 | 1.04 | 2.29 | 0.04 |
| 3.85 | 0.29 | 1.61 | 1.46 | 0.48 | 2.11 | 2.31 | 1.54 | 0.86 | 1.78 | 0 |
| 3.95 | 0.45 | 1.31 | 1.12 | 0.82 | 1.11 | 1.52 | 1.23 | 0.58 | 1.17 | 0 |
| 4.05 | 0.63 | 1.09 | 0.85 | 1.07 | 0.39 | 1.07 | 0.87 | 0.63 | 0.57 | 0 |
| 4.15 | 0.67 | 0.96 | 0.71 | 1.05 | 0.13 | 0.86 | 0.46 | 0.63 | 0.27 | 0 |
| 4.25 | 0.66 | 0.94 | 0.72 | 0.89 | 0.14 | 0.62 | 0.31 | 0.54 | 0.21 | 0.01 |
| 4.35 | 0.62 | 1.01 | 0.91 | 0.57 | 0.22 | 0.42 | 0.46 | 0.41 | 0.48 | 0.01 |
| 4.45 | 0.61 | 1.16 | 1.21 | 0.38 | 0.34 | 0.38 | 0.77 | 0.38 | 0.94 | 0.01 |
| 4.55 | 0.67 | 1.37 | 1.53 | 0.27 | 0.49 | 0.36 | 1.12 | 0.36 | 1.54 | 0.05 |
| 4.65 | 0.73 | 1.69 | 1.78 | 0.31 | 0.56 | 0.36 | 1.62 | 0.37 | 2.45 | 0.29 |
| 4.75 | 0.87 | 1.85 | 1.86 | 0.54 | 0.59 | 0.53 | 1.96 | 0.48 | 3.17 | 0.75 |
| 4.85 | 1.05 | 1.78 | 1.69 | 0.88 | 0.65 | 0.74 | 2.08 | 0.51 | 3.73 | 1.41 |
| 4.95 | 1.34 | 1.37 | 1.32 | 1.28 | 0.69 | 0.94 | 1.99 | 0.78 | 3.65 | 2.28 |
| 5.05 | 1.66 | 0.90 | 0.85 | 1.66 | 0.72 | 1.09 | 1.52 | 1.15 | 2.36 | 3.03 |
| 5.15 | 1.90 | 0.48 | 0.45 | 1.75 | 0.73 | 1.07 | 0.99 | 1.65 | 1.31 | 3.93 |
| 5.25 | 1.93 | 0.25 | 0.22 | 1.67 | 0.74 | 1.07 | 0.54 | 1.93 | 0.59 | 4.12 |
| 5.35 | 1.76 | 0.23 | 0.18 | 1.48 | 0.80 | 1.07 | 0.32 | 1.66 | 0.24 | 4.03 |
| 5.45 | 1.50 | 0.37 | 0.27 | 1.22 | 0.96 | 1.17 | 0.27 | 1.35 | 0.13 | 2.93 |
| 5.55 | 1.24 | 0.63 | 0.48 | 0.93 | 1.22 | 1.33 | 0.37 | 1.09 | 0.20 | 2.15 |
| 5.65 | 1.08 | 0.86 | 0.71 | 0.69 | 1.62 | 1.51 | 0.58 | 1.19 | 0.30 | 1.75 |
| 5.75 | 0.98 | 0.98 | 0.79 | 0.52 | 2.05 | 1.55 | 0.60 | 1.66 | 0.39 | 2.34 |
| 5.85 | 0.92 | 1.00 | 0.85 | 0.46 | 2.35 | 1.40 | 0.71 | 1.90 | 0.62 | 3.15 |
| 5.95 | 0.82 | 1.01 | 0.91 | 0.44 | 2.16 | 1.06 | 0.79 | 1.97 | 0.98 | 3.58 |

At 1100 K:

| r (Å) | F–F | F–Fe | F–Ni | F–O | Fe–Fe | Fe–Ni | Fe–O | Ni–Ni | Ni–O | O–O |
| --- | --- | --- | --- | --- | --- | --- | --- | --- | --- | --- |
| 1.65 | 0 | 0 | 0 | 0 | 0 | 0 | 0.01 | 0 | 0 | 0 |
| 1.75 | 0 | 0.16 | 0.26 | 0 | 0 | 0 | 0.23 | 0 | 0.33 | 0 |
| 1.85 | 0 | 1.40 | 2.15 | 0 | 0 | 0 | 1.79 | 0 | 3.60 | 0 |
| 1.95 | 0 | 4.08 | 4.62 | 0 | 0 | 0 | 4.83 | 0 | 10.38 | 0 |
| 2.05 | 0 | 5.32 | 4.73 | 0 | 0 | 0 | 5.64 | 0 | 11.49 | 0 |
| 2.15 | 0 | 4.07 | 3.12 | 0 | 0 | 0 | 4.32 | 0 | 7.50 | 0 |
| 2.25 | 0.04 | 2.44 | 1.62 | 0 | 0.02 | 0.01 | 2.54 | 0 | 3.97 | 0 |
| 2.35 | 0.17 | 1.21 | 0.78 | 0.05 | 0.07 | 0.02 | 1.12 | 0 | 2.01 | 0 |
| 2.45 | 0.51 | 0.57 | 0.31 | 0.28 | 0.15 | 0.08 | 0.59 | 0.04 | 0.90 | 0.04 |
| 2.55 | 1.09 | 0.27 | 0.15 | 0.73 | 0.30 | 0.15 | 0.22 | 0.39 | 0.38 | 0.22 |
| 2.65 | 1.87 | 0.14 | 0.07 | 1.51 | 0.44 | 0.37 | 0.15 | 0.88 | 0.18 | 0.97 |
| 2.75 | 2.58 | 0.08 | 0.03 | 2.08 | 0.52 | 0.60 | 0.04 | 1.44 | 0.10 | 3.80 |
| 2.85 | 2.91 | 0.07 | 0.02 | 2.39 | 0.58 | 0.90 | 0.04 | 1.91 | 0.05 | 7.22 |
| 2.95 | 2.91 | 0.08 | 0.04 | 2.27 | 0.91 | 1.45 | 0.02 | 2.00 | 0.03 | 10.42 |
| 3.05 | 2.69 | 0.14 | 0.09 | 1.98 | 1.10 | 2.13 | 0.01 | 2.22 | 0.02 | 9.39 |
| 3.15 | 2.15 | 0.22 | 0.17 | 1.58 | 1.31 | 2.52 | 0.02 | 2.21 | 0.01 | 7.54 |
| 3.25 | 1.59 | 0.36 | 0.31 | 1.18 | 1.26 | 2.20 | 0.04 | 1.67 | 0.09 | 4.84 |
| 3.35 | 1.11 | 0.56 | 0.54 | 0.73 | 1.02 | 1.62 | 0.14 | 1.10 | 0.20 | 3.25 |
| 3.45 | 0.71 | 0.82 | 0.80 | 0.45 | 0.97 | 1.45 | 0.33 | 0.74 | 0.64 | 1.85 |
| 3.55 | 0.46 | 1.11 | 1.12 | 0.26 | 1.48 | 1.77 | 0.61 | 0.77 | 1.22 | 0.75 |
| 3.65 | 0.33 | 1.37 | 1.34 | 0.21 | 2.12 | 2.31 | 0.90 | 0.99 | 1.77 | 0.33 |
| 3.75 | 0.27 | 1.46 | 1.45 | 0.26 | 2.20 | 2.63 | 1.28 | 0.95 | 1.95 | 0.11 |
| 3.85 | 0.33 | 1.52 | 1.39 | 0.50 | 2.04 | 2.32 | 1.38 | 0.90 | 1.73 | 0.01 |
| 3.95 | 0.48 | 1.35 | 1.21 | 0.78 | 1.27 | 1.77 | 1.20 | 0.75 | 1.28 | 0.01 |
| 4.05 | 0.58 | 1.18 | 0.94 | 0.90 | 0.69 | 1.24 | 1.00 | 0.62 | 0.83 | 0 |
| 4.15 | 0.65 | 1.07 | 0.85 | 0.92 | 0.30 | 0.92 | 0.65 | 0.58 | 0.50 | 0 |
| 4.25 | 0.63 | 1.03 | 0.89 | 0.80 | 0.22 | 0.64 | 0.53 | 0.51 | 0.45 | 0 |
| 4.35 | 0.63 | 1.08 | 0.97 | 0.60 | 0.26 | 0.49 | 0.63 | 0.42 | 0.64 | 0.02 |
| 4.45 | 0.63 | 1.18 | 1.21 | 0.46 | 0.35 | 0.41 | 0.72 | 0.38 | 1.00 | 0.08 |
| 4.55 | 0.67 | 1.37 | 1.45 | 0.41 | 0.48 | 0.40 | 1.04 | 0.38 | 1.54 | 0.22 |
| 4.65 | 0.78 | 1.55 | 1.59 | 0.43 | 0.56 | 0.45 | 1.44 | 0.44 | 2.25 | 0.42 |
| 4.75 | 0.93 | 1.65 | 1.64 | 0.61 | 0.56 | 0.56 | 1.80 | 0.52 | 2.85 | 0.91 |
| 4.85 | 1.08 | 1.58 | 1.54 | 0.89 | 0.62 | 0.76 | 1.78 | 0.68 | 3.25 | 1.32 |
| 4.95 | 1.33 | 1.34 | 1.31 | 1.17 | 0.64 | 0.87 | 1.85 | 0.85 | 3.07 | 2.18 |
| 5.05 | 1.52 | 1.00 | 0.94 | 1.44 | 0.67 | 0.93 | 1.56 | 1.03 | 2.53 | 2.82 |
| 5.15 | 1.67 | 0.68 | 0.64 | 1.55 | 0.69 | 0.97 | 1.13 | 1.33 | 1.66 | 3.44 |
| 5.25 | 1.74 | 0.44 | 0.42 | 1.54 | 0.73 | 1.02 | 0.77 | 1.57 | 0.95 | 3.65 |
| 5.35 | 1.69 | 0.38 | 0.31 | 1.44 | 0.81 | 1.04 | 0.49 | 1.55 | 0.49 | 3.48 |
| 5.45 | 1.53 | 0.44 | 0.34 | 1.25 | 0.96 | 1.16 | 0.34 | 1.50 | 0.26 | 3.26 |
| 5.55 | 1.35 | 0.62 | 0.47 | 1.04 | 1.14 | 1.25 | 0.42 | 1.42 | 0.28 | 2.60 |
| 5.65 | 1.20 | 0.79 | 0.62 | 0.81 | 1.61 | 1.44 | 0.52 | 1.33 | 0.31 | 2.36 |
| 5.75 | 1.05 | 0.90 | 0.75 | 0.64 | 1.99 | 1.47 | 0.62 | 1.57 | 0.45 | 2.65 |
| 5.85 | 0.94 | 0.98 | 0.82 | 0.52 | 2.09 | 1.39 | 0.69 | 1.76 | 0.67 | 2.97 |
| 5.95 | 0.84 | 0.98 | 0.90 | 0.48 | 2.03 | 1.13 | 0.82 | 1.80 | 1.00 | 3.37 |

At 1350 K:

| r (Å) | F–F | F–Fe | F–Ni | F–O | Fe–Fe | Fe–Ni | Fe–O | Ni–Ni | Ni–O | O–O |
| --- | --- | --- | --- | --- | --- | --- | --- | --- | --- | --- |
| 1.65 | 0 | 0 | 0.02 | 0 | 0 | 0 | 0 | 0 | 0.02 | 0 |
| 1.75 | 0 | 0.27 | 0.42 | 0 | 0 | 0 | 0.45 | 0 | 0.58 | 0 |
| 1.85 | 0 | 1.80 | 2.31 | 0 | 0 | 0 | 2.64 | 0 | 4.10 | 0 |
| 1.95 | 0 | 3.94 | 4.40 | 0 | 0 | 0 | 4.79 | 0 | 10.05 | 0 |
| 2.05 | 0 | 4.68 | 4.37 | 0 | 0 | 0 | 4.68 | 0 | 10.44 | 0 |
| 2.15 | 0.01 | 3.80 | 2.95 | 0 | 0 | 0.01 | 3.76 | 0 | 7.55 | 0 |
| 2.25 | 0.07 | 2.42 | 1.68 | 0.01 | 0.02 | 0.01 | 2.56 | 0.01 | 4.05 | 0 |
| 2.35 | 0.24 | 1.37 | 0.88 | 0.08 | 0.09 | 0.03 | 1.24 | 0.02 | 2.11 | 0 |
| 2.45 | 0.63 | 0.70 | 0.42 | 0.33 | 0.15 | 0.08 | 0.80 | 0.13 | 1.10 | 0.20 |
| 2.55 | 1.23 | 0.40 | 0.22 | 0.82 | 0.27 | 0.21 | 0.35 | 0.32 | 0.49 | 0.49 |
| 2.65 | 1.82 | 0.23 | 0.14 | 1.45 | 0.39 | 0.38 | 0.18 | 0.77 | 0.35 | 1.81 |
| 2.75 | 2.39 | 0.15 | 0.09 | 1.93 | 0.55 | 0.61 | 0.11 | 1.45 | 0.18 | 4.17 |
| 2.85 | 2.66 | 0.13 | 0.06 | 2.20 | 0.60 | 0.96 | 0.07 | 1.81 | 0.09 | 7.60 |
| 2.95 | 2.73 | 0.14 | 0.06 | 2.14 | 0.85 | 1.40 | 0.05 | 2.00 | 0.05 | 8.64 |
| 3.05 | 2.50 | 0.18 | 0.13 | 1.87 | 1.04 | 1.92 | 0.02 | 2.10 | 0.04 | 9.20 |
| 3.15 | 2.11 | 0.27 | 0.21 | 1.63 | 1.22 | 2.18 | 0.03 | 2.14 | 0.03 | 7.02 |
| 3.25 | 1.66 | 0.39 | 0.35 | 1.22 | 1.19 | 2.19 | 0.08 | 1.81 | 0.14 | 5.08 |
| 3.35 | 1.22 | 0.55 | 0.55 | 0.89 | 1.11 | 1.80 | 0.16 | 1.05 | 0.35 | 3.56 |
| 3.45 | 0.84 | 0.80 | 0.79 | 0.54 | 1.24 | 1.70 | 0.37 | 0.86 | 0.66 | 1.86 |
| 3.55 | 0.55 | 1.02 | 1.03 | 0.36 | 1.46 | 1.84 | 0.58 | 0.91 | 1.17 | 1.07 |
| 3.65 | 0.40 | 1.25 | 1.26 | 0.30 | 1.85 | 2.21 | 0.82 | 0.87 | 1.53 | 0.50 |
| 3.75 | 0.34 | 1.37 | 1.32 | 0.34 | 2.07 | 2.43 | 1.03 | 0.88 | 1.76 | 0.18 |
| 3.85 | 0.39 | 1.39 | 1.30 | 0.52 | 1.79 | 2.19 | 1.16 | 0.86 | 1.56 | 0.09 |
| 3.95 | 0.49 | 1.39 | 1.19 | 0.71 | 1.37 | 1.83 | 1.17 | 0.78 | 1.24 | 0.01 |
| 4.05 | 0.59 | 1.25 | 1.06 | 0.84 | 0.85 | 1.35 | 1.05 | 0.75 | 0.94 | 0 |
| 4.15 | 0.60 | 1.13 | 0.90 | 0.85 | 0.53 | 1.02 | 0.80 | 0.60 | 0.60 | 0 |
| 4.25 | 0.63 | 1.08 | 0.94 | 0.76 | 0.38 | 0.75 | 0.64 | 0.52 | 0.63 | 0.01 |
| 4.35 | 0.65 | 1.10 | 1.03 | 0.60 | 0.35 | 0.57 | 0.63 | 0.45 | 0.67 | 0.03 |
| 4.45 | 0.64 | 1.19 | 1.19 | 0.49 | 0.41 | 0.46 | 0.77 | 0.43 | 1.06 | 0.03 |
| 4.55 | 0.70 | 1.37 | 1.38 | 0.48 | 0.43 | 0.42 | 1.13 | 0.39 | 1.53 | 0.13 |
| 4.65 | 0.78 | 1.49 | 1.54 | 0.53 | 0.51 | 0.48 | 1.40 | 0.46 | 2.10 | 0.44 |
| 4.75 | 0.91 | 1.54 | 1.56 | 0.72 | 0.53 | 0.54 | 1.70 | 0.50 | 2.69 | 0.75 |
| 4.85 | 1.05 | 1.48 | 1.42 | 0.89 | 0.61 | 0.65 | 1.69 | 0.62 | 2.91 | 1.25 |
| 4.95 | 1.25 | 1.31 | 1.29 | 1.10 | 0.60 | 0.76 | 1.63 | 0.82 | 2.88 | 1.74 |
| 5.05 | 1.44 | 1.04 | 1.01 | 1.33 | 0.63 | 0.84 | 1.46 | 1.03 | 2.53 | 2.63 |
| 5.15 | 1.58 | 0.79 | 0.76 | 1.49 | 0.68 | 0.96 | 1.19 | 1.27 | 1.92 | 3.06 |
| 5.25 | 1.66 | 0.58 | 0.54 | 1.48 | 0.75 | 1.00 | 0.89 | 1.43 | 1.18 | 3.53 |
| 5.35 | 1.65 | 0.49 | 0.40 | 1.39 | 0.82 | 1.10 | 0.65 | 1.59 | 0.69 | 3.54 |
| 5.45 | 1.56 | 0.51 | 0.41 | 1.24 | 0.96 | 1.18 | 0.51 | 1.48 | 0.42 | 3.43 |
| 5.55 | 1.39 | 0.60 | 0.49 | 1.06 | 1.19 | 1.28 | 0.48 | 1.37 | 0.29 | 2.62 |
| 5.65 | 1.22 | 0.77 | 0.59 | 0.89 | 1.49 | 1.40 | 0.51 | 1.43 | 0.33 | 2.68 |
| 5.75 | 1.08 | 0.86 | 0.71 | 0.74 | 1.75 | 1.40 | 0.59 | 1.37 | 0.45 | 2.48 |
| 5.85 | 0.97 | 0.93 | 0.82 | 0.57 | 1.92 | 1.35 | 0.68 | 1.65 | 0.63 | 2.89 |
| 5.95 | 0.88 | 0.98 | 0.88 | 0.51 | 1.92 | 1.14 | 0.77 | 1.70 | 0.87 | 3.21 |

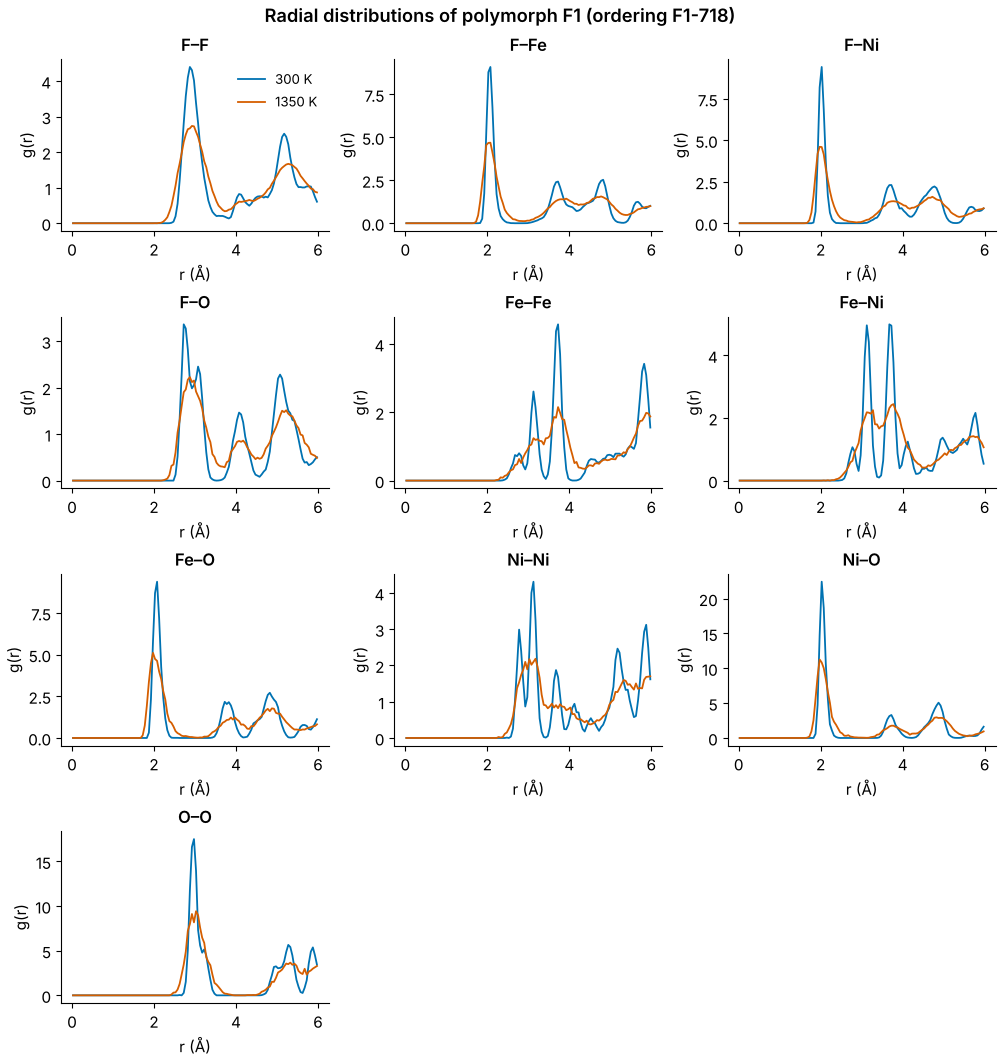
The radial distribution of each pair of elements in polymorph F1 (ordering F1-718), at 300 and 1350 K.

The number of neighbours is the integral of 4πr²ρ g(r) out to the minimum after the first peak, on the finer steps. A peak under 0.8 doesn't count, and a pair is left out unless g(r), smoothed, then falls to under 1 and under 0.6 of the peak within the range gathered.

| T (K) | Pair | Peak (Å) | Height | Minimum (Å) | Of the second round the first | Of the first round the second |
| --- | --- | --- | --- | --- | --- | --- |
| 300 | F–F | 2.88 | 4.4 | 3.80 | 11.41 | 11.41 |
| 550 | F–F | 2.88 | 3.8 | 3.75 | 11.28 | 11.28 |
| 825 | F–F | 2.93 | 3.4 | 3.75 | 11.23 | 11.23 |
| 1100 | F–F | 2.88 | 2.9 | 3.80 | 11.28 | 11.28 |
| 1350 | F–F | 2.93 | 2.7 | 3.80 | 11.21 | 11.21 |
| 300 | F–Fe | 2.08 | 9.1 | 2.80 | 1.86 | 5.20 |
| 550 | F–Fe | 2.08 | 7.3 | 2.85 | 1.86 | 5.20 |
| 825 | F–Fe | 2.02 | 6.1 | 2.85 | 1.86 | 5.20 |
| 1100 | F–Fe | 2.02 | 5.4 | 2.85 | 1.86 | 5.20 |
| 1350 | F–Fe | 2.08 | 4.7 | 2.90 | 1.86 | 5.22 |
| 300 | F–Ni | 2.02 | 9.4 | 2.65 | 1.29 | 4.50 |
| 550 | F–Ni | 2.02 | 7.3 | 2.85 | 1.29 | 4.50 |
| 825 | F–Ni | 2.02 | 6.1 | 2.85 | 1.29 | 4.50 |
| 1100 | F–Ni | 1.98 | 5.1 | 2.85 | 1.29 | 4.50 |
| 1350 | F–Ni | 1.98 | 4.6 | 2.90 | 1.29 | 4.51 |
| 300 | F–O | 2.73 | 3.4 | 3.55 | 1.14 | 8.00 |
| 550 | F–O | 2.78 | 2.8 | 3.60 | 1.14 | 8.01 |
| 825 | F–O | 2.83 | 2.5 | 3.60 | 1.15 | 8.02 |
| 1100 | F–O | 2.88 | 2.4 | 3.65 | 1.15 | 8.08 |
| 1350 | F–O | 2.88 | 2.2 | 3.70 | 1.17 | 8.18 |
| 300 | Fe–Fe | 3.12 | 2.6 | 3.45 | 1.60 | 1.60 |
| 550 | Fe–Fe | 3.12 | 1.9 | 3.45 | 1.63 | 1.63 |
| 825 | Fe–Fe | 3.18 | 1.6 | 3.45 | 1.64 | 1.64 |
| 1350 | Fe–Fe | 3.73 | 2.2 | 4.35 | 4.94 | 4.94 |
| 300 | Fe–Ni | 3.12 | 5.0 | 3.45 | 2.10 | 2.63 |
| 550 | Fe–Ni | 3.12 | 3.7 | 3.45 | 2.12 | 2.65 |
| 300 | Fe–O | 2.08 | 9.4 | 2.75 | 0.80 | 2.00 |
| 550 | Fe–O | 2.02 | 7.7 | 2.85 | 0.80 | 2.00 |
| 825 | Fe–O | 2.02 | 6.8 | 3.10 | 0.80 | 2.00 |
| 1100 | Fe–O | 2.02 | 6.1 | 3.05 | 0.80 | 2.00 |
| 1350 | Fe–O | 1.98 | 5.1 | 3.10 | 0.80 | 2.00 |
| 300 | Ni–Ni | 3.12 | 4.3 | 3.45 | 2.25 | 2.25 |
| 550 | Ni–Ni | 3.12 | 3.2 | 3.45 | 2.26 | 2.26 |
| 825 | Ni–Ni | 3.18 | 2.6 | 3.50 | 2.29 | 2.29 |
| 1100 | Ni–Ni | 3.08 | 2.4 | 4.50 | 4.06 | 4.06 |
| 1350 | Ni–Ni | 3.18 | 2.2 | 4.55 | 4.11 | 4.11 |
| 300 | Ni–O | 2.02 | 22.4 | 2.60 | 1.50 | 3.00 |
| 550 | Ni–O | 2.02 | 17.5 | 2.75 | 1.50 | 3.00 |
| 825 | Ni–O | 2.02 | 14.5 | 2.95 | 1.50 | 3.00 |
| 1100 | Ni–O | 2.02 | 12.1 | 3.10 | 1.50 | 3.00 |
| 1350 | Ni–O | 1.98 | 11.3 | 3.10 | 1.50 | 3.00 |
| 300 | O–O | 2.98 | 17.5 | 3.65 | 4.00 | 4.00 |
| 550 | O–O | 2.98 | 14.6 | 3.85 | 4.00 | 4.00 |
| 825 | O–O | 2.98 | 11.9 | 3.95 | 4.00 | 4.00 |
| 1100 | O–O | 2.98 | 11.6 | 4.10 | 4.00 | 4.00 |
| 1350 | O–O | 3.03 | 9.4 | 4.10 | 4.00 | 4.00 |

#### Vibrational spectra

Each element's spectrum is the power of the Fourier transform of its velocities, in overlapping windows of 4 ps, with the frequencies corrected for the time step. For comparison the 1350 harmonic modes of the same box were found at 0 K by finite displacements, up to 17.2 THz, and none is imaginary beyond 0.3i THz. The difference between the two is from expansion and anharmonic motion.

The spectrum of F in 1/THz, smoothed by a Gaussian of σ = 0.15 THz, up to 19.6 THz and without the empty rows:

| THz | Harmonic | 300 K | 550 K | 825 K | 1100 K | 1350 K |
| --- | --- | --- | --- | --- | --- | --- |
| 0.12 | 0.003 | 0.000 | 0.000 | 0.000 | 0.000 | 0.000 |
| 0.62 | 0.000 | 0.000 | 0.000 | 0.000 | 0.000 | 0.001 |
| 0.88 | 0.000 | 0.000 | 0.000 | 0.001 | 0.001 | 0.002 |
| 1.12 | 0.000 | 0.001 | 0.002 | 0.002 | 0.004 | 0.005 |
| 1.38 | 0.001 | 0.004 | 0.005 | 0.008 | 0.009 | 0.011 |
| 1.62 | 0.007 | 0.010 | 0.012 | 0.014 | 0.014 | 0.016 |
| 1.88 | 0.017 | 0.015 | 0.016 | 0.017 | 0.018 | 0.019 |
| 2.12 | 0.015 | 0.016 | 0.017 | 0.018 | 0.020 | 0.022 |
| 2.38 | 0.017 | 0.016 | 0.018 | 0.019 | 0.023 | 0.028 |
| 2.62 | 0.018 | 0.017 | 0.020 | 0.024 | 0.031 | 0.037 |
| 2.88 | 0.019 | 0.028 | 0.034 | 0.039 | 0.046 | 0.050 |
| 3.12 | 0.045 | 0.053 | 0.057 | 0.056 | 0.058 | 0.061 |
| 3.38 | 0.073 | 0.070 | 0.070 | 0.066 | 0.064 | 0.067 |
| 3.62 | 0.070 | 0.069 | 0.073 | 0.070 | 0.069 | 0.070 |
| 3.88 | 0.075 | 0.067 | 0.073 | 0.071 | 0.073 | 0.075 |
| 4.12 | 0.079 | 0.074 | 0.075 | 0.075 | 0.079 | 0.084 |
| 4.38 | 0.084 | 0.083 | 0.080 | 0.082 | 0.085 | 0.092 |
| 4.62 | 0.088 | 0.090 | 0.088 | 0.090 | 0.095 | 0.101 |
| 4.88 | 0.103 | 0.099 | 0.098 | 0.103 | 0.108 | 0.114 |
| 5.12 | 0.109 | 0.109 | 0.108 | 0.114 | 0.117 | 0.120 |
| 5.38 | 0.105 | 0.112 | 0.112 | 0.115 | 0.118 | 0.119 |
| 5.62 | 0.108 | 0.108 | 0.109 | 0.112 | 0.116 | 0.114 |
| 5.88 | 0.103 | 0.102 | 0.104 | 0.106 | 0.110 | 0.107 |
| 6.12 | 0.084 | 0.092 | 0.097 | 0.099 | 0.104 | 0.103 |
| 6.38 | 0.073 | 0.083 | 0.091 | 0.094 | 0.100 | 0.101 |
| 6.62 | 0.074 | 0.076 | 0.086 | 0.090 | 0.096 | 0.098 |
| 6.88 | 0.073 | 0.068 | 0.080 | 0.087 | 0.091 | 0.095 |
| 7.12 | 0.056 | 0.066 | 0.076 | 0.086 | 0.088 | 0.093 |
| 7.38 | 0.048 | 0.072 | 0.077 | 0.086 | 0.088 | 0.091 |
| 7.62 | 0.057 | 0.074 | 0.077 | 0.086 | 0.089 | 0.089 |
| 7.88 | 0.050 | 0.070 | 0.079 | 0.086 | 0.091 | 0.088 |
| 8.12 | 0.047 | 0.077 | 0.086 | 0.087 | 0.092 | 0.087 |
| 8.38 | 0.078 | 0.089 | 0.091 | 0.088 | 0.089 | 0.085 |
| 8.62 | 0.082 | 0.093 | 0.091 | 0.089 | 0.086 | 0.083 |
| 8.88 | 0.073 | 0.095 | 0.089 | 0.087 | 0.086 | 0.082 |
| 9.12 | 0.108 | 0.092 | 0.087 | 0.086 | 0.087 | 0.082 |
| 9.38 | 0.103 | 0.087 | 0.087 | 0.089 | 0.087 | 0.081 |
| 9.62 | 0.078 | 0.086 | 0.090 | 0.093 | 0.086 | 0.079 |
| 9.88 | 0.097 | 0.091 | 0.093 | 0.091 | 0.082 | 0.077 |
| 10.12 | 0.107 | 0.099 | 0.092 | 0.084 | 0.078 | 0.073 |
| 10.38 | 0.115 | 0.100 | 0.085 | 0.079 | 0.074 | 0.070 |
| 10.62 | 0.120 | 0.088 | 0.077 | 0.079 | 0.071 | 0.069 |
| 10.88 | 0.097 | 0.073 | 0.075 | 0.080 | 0.069 | 0.067 |
| 11.12 | 0.078 | 0.066 | 0.081 | 0.077 | 0.066 | 0.063 |
| 11.38 | 0.047 | 0.075 | 0.086 | 0.072 | 0.063 | 0.059 |
| 11.62 | 0.045 | 0.094 | 0.083 | 0.066 | 0.060 | 0.057 |
| 11.88 | 0.084 | 0.101 | 0.074 | 0.060 | 0.057 | 0.056 |
| 12.12 | 0.113 | 0.088 | 0.062 | 0.056 | 0.054 | 0.053 |
| 12.38 | 0.117 | 0.068 | 0.054 | 0.053 | 0.052 | 0.050 |
| 12.62 | 0.099 | 0.052 | 0.051 | 0.053 | 0.052 | 0.049 |
| 12.88 | 0.069 | 0.046 | 0.052 | 0.054 | 0.051 | 0.048 |
| 13.12 | 0.037 | 0.050 | 0.055 | 0.053 | 0.049 | 0.046 |
| 13.38 | 0.030 | 0.056 | 0.057 | 0.050 | 0.047 | 0.043 |
| 13.62 | 0.047 | 0.062 | 0.056 | 0.047 | 0.044 | 0.040 |
| 13.88 | 0.067 | 0.064 | 0.056 | 0.045 | 0.040 | 0.037 |
| 14.12 | 0.067 | 0.059 | 0.052 | 0.041 | 0.037 | 0.034 |
| 14.38 | 0.073 | 0.051 | 0.044 | 0.036 | 0.033 | 0.032 |
| 14.62 | 0.065 | 0.044 | 0.035 | 0.031 | 0.029 | 0.029 |
| 14.88 | 0.053 | 0.038 | 0.029 | 0.027 | 0.026 | 0.026 |
| 15.12 | 0.055 | 0.030 | 0.024 | 0.023 | 0.023 | 0.023 |
| 15.38 | 0.044 | 0.021 | 0.020 | 0.021 | 0.020 | 0.021 |
| 15.62 | 0.017 | 0.016 | 0.017 | 0.019 | 0.018 | 0.018 |
| 15.88 | 0.008 | 0.012 | 0.014 | 0.016 | 0.016 | 0.016 |
| 16.12 | 0.007 | 0.010 | 0.012 | 0.014 | 0.014 | 0.015 |
| 16.38 | 0.002 | 0.009 | 0.011 | 0.012 | 0.013 | 0.014 |
| 16.62 | 0.002 | 0.008 | 0.010 | 0.011 | 0.012 | 0.012 |
| 16.88 | 0.007 | 0.007 | 0.009 | 0.010 | 0.011 | 0.011 |
| 17.12 | 0.005 | 0.005 | 0.007 | 0.008 | 0.010 | 0.010 |
| 17.38 | 0.001 | 0.005 | 0.007 | 0.008 | 0.009 | 0.009 |
| 17.62 | 0.000 | 0.004 | 0.006 | 0.007 | 0.008 | 0.008 |
| 17.88 | 0.000 | 0.003 | 0.005 | 0.006 | 0.007 | 0.008 |
| 18.12 | 0.000 | 0.003 | 0.005 | 0.006 | 0.006 | 0.007 |
| 18.38 | 0.000 | 0.003 | 0.004 | 0.005 | 0.006 | 0.007 |
| 18.62 | 0.000 | 0.003 | 0.004 | 0.004 | 0.005 | 0.006 |
| 18.88 | 0.000 | 0.002 | 0.003 | 0.004 | 0.005 | 0.005 |
| 19.12 | 0.000 | 0.002 | 0.003 | 0.004 | 0.004 | 0.005 |
| 19.38 | 0.000 | 0.002 | 0.003 | 0.003 | 0.004 | 0.005 |
| 19.62 | 0.000 | 0.002 | 0.003 | 0.003 | 0.004 | 0.004 |

The spectrum of Fe in 1/THz, smoothed by a Gaussian of σ = 0.15 THz, up to 19.6 THz and without the empty rows:

| THz | Harmonic | 300 K | 550 K | 825 K | 1100 K | 1350 K |
| --- | --- | --- | --- | --- | --- | --- |
| 0.12 | 0.008 | 0.000 | 0.000 | 0.000 | 0.000 | 0.000 |
| 0.38 | 0.001 | 0.000 | 0.000 | 0.000 | 0.001 | 0.001 |
| 0.62 | 0.000 | 0.000 | 0.000 | 0.001 | 0.002 | 0.003 |
| 0.88 | 0.000 | 0.001 | 0.001 | 0.002 | 0.004 | 0.007 |
| 1.12 | 0.000 | 0.003 | 0.005 | 0.007 | 0.012 | 0.018 |
| 1.38 | 0.005 | 0.014 | 0.016 | 0.023 | 0.029 | 0.038 |
| 1.62 | 0.023 | 0.035 | 0.037 | 0.045 | 0.048 | 0.057 |
| 1.88 | 0.053 | 0.050 | 0.051 | 0.055 | 0.062 | 0.068 |
| 2.12 | 0.049 | 0.051 | 0.055 | 0.056 | 0.070 | 0.080 |
| 2.38 | 0.051 | 0.050 | 0.055 | 0.060 | 0.083 | 0.102 |
| 2.62 | 0.054 | 0.057 | 0.063 | 0.083 | 0.110 | 0.139 |
| 2.88 | 0.059 | 0.090 | 0.110 | 0.134 | 0.151 | 0.170 |
| 3.12 | 0.121 | 0.150 | 0.165 | 0.171 | 0.173 | 0.175 |
| 3.38 | 0.159 | 0.172 | 0.171 | 0.172 | 0.170 | 0.170 |
| 3.62 | 0.130 | 0.148 | 0.159 | 0.159 | 0.163 | 0.166 |
| 3.88 | 0.139 | 0.136 | 0.153 | 0.155 | 0.163 | 0.167 |
| 4.12 | 0.140 | 0.144 | 0.153 | 0.163 | 0.168 | 0.170 |
| 4.38 | 0.148 | 0.159 | 0.168 | 0.168 | 0.166 | 0.159 |
| 4.62 | 0.162 | 0.170 | 0.172 | 0.158 | 0.156 | 0.140 |
| 4.88 | 0.175 | 0.161 | 0.153 | 0.143 | 0.144 | 0.130 |
| 5.12 | 0.145 | 0.146 | 0.136 | 0.135 | 0.134 | 0.125 |
| 5.38 | 0.130 | 0.138 | 0.129 | 0.129 | 0.126 | 0.120 |
| 5.62 | 0.136 | 0.129 | 0.121 | 0.121 | 0.118 | 0.112 |
| 5.88 | 0.135 | 0.119 | 0.114 | 0.110 | 0.114 | 0.103 |
| 6.12 | 0.113 | 0.107 | 0.105 | 0.105 | 0.109 | 0.103 |
| 6.38 | 0.088 | 0.094 | 0.097 | 0.104 | 0.106 | 0.105 |
| 6.62 | 0.083 | 0.088 | 0.096 | 0.102 | 0.103 | 0.101 |
| 6.88 | 0.093 | 0.092 | 0.099 | 0.101 | 0.097 | 0.097 |
| 7.12 | 0.090 | 0.102 | 0.103 | 0.101 | 0.093 | 0.093 |
| 7.38 | 0.091 | 0.112 | 0.105 | 0.099 | 0.090 | 0.086 |
| 7.62 | 0.117 | 0.105 | 0.102 | 0.097 | 0.085 | 0.078 |
| 7.88 | 0.108 | 0.092 | 0.096 | 0.090 | 0.078 | 0.071 |
| 8.12 | 0.095 | 0.090 | 0.088 | 0.078 | 0.071 | 0.063 |
| 8.38 | 0.105 | 0.089 | 0.078 | 0.070 | 0.064 | 0.056 |
| 8.62 | 0.095 | 0.080 | 0.070 | 0.065 | 0.057 | 0.051 |
| 8.88 | 0.075 | 0.072 | 0.066 | 0.058 | 0.050 | 0.047 |
| 9.12 | 0.064 | 0.066 | 0.059 | 0.049 | 0.043 | 0.043 |
| 9.38 | 0.061 | 0.057 | 0.050 | 0.045 | 0.039 | 0.039 |
| 9.62 | 0.054 | 0.047 | 0.044 | 0.043 | 0.037 | 0.036 |
| 9.88 | 0.044 | 0.042 | 0.041 | 0.040 | 0.034 | 0.033 |
| 10.12 | 0.042 | 0.043 | 0.039 | 0.036 | 0.032 | 0.030 |
| 10.38 | 0.052 | 0.043 | 0.035 | 0.032 | 0.030 | 0.028 |
| 10.62 | 0.055 | 0.037 | 0.030 | 0.030 | 0.027 | 0.027 |
| 10.88 | 0.043 | 0.028 | 0.027 | 0.029 | 0.025 | 0.026 |
| 11.12 | 0.032 | 0.023 | 0.028 | 0.028 | 0.024 | 0.024 |
| 11.38 | 0.015 | 0.026 | 0.030 | 0.026 | 0.022 | 0.022 |
| 11.62 | 0.013 | 0.031 | 0.028 | 0.024 | 0.021 | 0.021 |
| 11.88 | 0.028 | 0.033 | 0.024 | 0.022 | 0.020 | 0.020 |
| 12.12 | 0.038 | 0.029 | 0.021 | 0.020 | 0.019 | 0.019 |
| 12.38 | 0.038 | 0.022 | 0.018 | 0.019 | 0.018 | 0.018 |
| 12.62 | 0.032 | 0.018 | 0.018 | 0.018 | 0.017 | 0.017 |
| 12.88 | 0.022 | 0.016 | 0.018 | 0.018 | 0.017 | 0.016 |
| 13.12 | 0.015 | 0.016 | 0.018 | 0.017 | 0.016 | 0.015 |
| 13.38 | 0.013 | 0.017 | 0.017 | 0.015 | 0.015 | 0.014 |
| 13.62 | 0.015 | 0.018 | 0.016 | 0.014 | 0.014 | 0.013 |
| 13.88 | 0.018 | 0.017 | 0.015 | 0.013 | 0.013 | 0.012 |
| 14.12 | 0.017 | 0.015 | 0.014 | 0.013 | 0.012 | 0.011 |
| 14.38 | 0.017 | 0.014 | 0.013 | 0.011 | 0.011 | 0.011 |
| 14.62 | 0.016 | 0.013 | 0.011 | 0.010 | 0.010 | 0.010 |
| 14.88 | 0.014 | 0.012 | 0.009 | 0.009 | 0.009 | 0.009 |
| 15.12 | 0.016 | 0.009 | 0.008 | 0.008 | 0.008 | 0.008 |
| 15.38 | 0.013 | 0.007 | 0.007 | 0.007 | 0.007 | 0.007 |
| 15.62 | 0.006 | 0.006 | 0.006 | 0.006 | 0.007 | 0.007 |
| 15.88 | 0.004 | 0.005 | 0.005 | 0.006 | 0.006 | 0.006 |
| 16.12 | 0.004 | 0.004 | 0.005 | 0.005 | 0.006 | 0.006 |
| 16.38 | 0.001 | 0.004 | 0.005 | 0.005 | 0.005 | 0.006 |
| 16.62 | 0.002 | 0.004 | 0.004 | 0.005 | 0.005 | 0.005 |
| 16.88 | 0.006 | 0.003 | 0.004 | 0.004 | 0.004 | 0.005 |
| 17.12 | 0.005 | 0.003 | 0.003 | 0.004 | 0.004 | 0.004 |
| 17.38 | 0.000 | 0.002 | 0.003 | 0.003 | 0.004 | 0.004 |
| 17.62 | 0.000 | 0.002 | 0.003 | 0.003 | 0.003 | 0.004 |
| 17.88 | 0.000 | 0.002 | 0.002 | 0.003 | 0.003 | 0.003 |
| 18.12 | 0.000 | 0.001 | 0.002 | 0.002 | 0.003 | 0.003 |
| 18.38 | 0.000 | 0.001 | 0.002 | 0.002 | 0.003 | 0.003 |
| 18.62 | 0.000 | 0.001 | 0.002 | 0.002 | 0.002 | 0.003 |
| 18.88 | 0.000 | 0.001 | 0.001 | 0.002 | 0.002 | 0.002 |
| 19.12 | 0.000 | 0.001 | 0.001 | 0.002 | 0.002 | 0.002 |
| 19.38 | 0.000 | 0.001 | 0.001 | 0.002 | 0.002 | 0.002 |
| 19.62 | 0.000 | 0.001 | 0.001 | 0.001 | 0.002 | 0.002 |

The spectrum of Ni in 1/THz, smoothed by a Gaussian of σ = 0.15 THz, up to 19.6 THz and without the empty rows:

| THz | Harmonic | 300 K | 550 K | 825 K | 1100 K | 1350 K |
| --- | --- | --- | --- | --- | --- | --- |
| 0.12 | 0.008 | 0.000 | 0.000 | 0.000 | 0.000 | 0.000 |
| 0.38 | 0.001 | 0.000 | 0.000 | 0.000 | 0.001 | 0.001 |
| 0.62 | 0.000 | 0.000 | 0.000 | 0.001 | 0.001 | 0.002 |
| 0.88 | 0.000 | 0.001 | 0.001 | 0.002 | 0.004 | 0.006 |
| 1.12 | 0.001 | 0.004 | 0.005 | 0.007 | 0.011 | 0.017 |
| 1.38 | 0.005 | 0.015 | 0.016 | 0.022 | 0.027 | 0.036 |
| 1.62 | 0.022 | 0.036 | 0.035 | 0.043 | 0.044 | 0.052 |
| 1.88 | 0.051 | 0.048 | 0.046 | 0.052 | 0.053 | 0.058 |
| 2.12 | 0.046 | 0.047 | 0.047 | 0.052 | 0.059 | 0.064 |
| 2.38 | 0.045 | 0.045 | 0.049 | 0.054 | 0.068 | 0.077 |
| 2.62 | 0.049 | 0.047 | 0.054 | 0.065 | 0.085 | 0.099 |
| 2.88 | 0.045 | 0.063 | 0.081 | 0.097 | 0.110 | 0.124 |
| 3.12 | 0.085 | 0.103 | 0.113 | 0.121 | 0.128 | 0.133 |
| 3.38 | 0.119 | 0.125 | 0.119 | 0.123 | 0.133 | 0.133 |
| 3.62 | 0.106 | 0.111 | 0.116 | 0.119 | 0.132 | 0.134 |
| 3.88 | 0.104 | 0.105 | 0.118 | 0.123 | 0.135 | 0.140 |
| 4.12 | 0.107 | 0.115 | 0.124 | 0.136 | 0.142 | 0.150 |
| 4.38 | 0.126 | 0.132 | 0.143 | 0.147 | 0.142 | 0.148 |
| 4.62 | 0.147 | 0.144 | 0.150 | 0.141 | 0.138 | 0.137 |
| 4.88 | 0.151 | 0.136 | 0.130 | 0.131 | 0.134 | 0.134 |
| 5.12 | 0.123 | 0.126 | 0.119 | 0.132 | 0.131 | 0.131 |
| 5.38 | 0.119 | 0.130 | 0.126 | 0.136 | 0.134 | 0.129 |
| 5.62 | 0.134 | 0.133 | 0.135 | 0.138 | 0.135 | 0.128 |
| 5.88 | 0.138 | 0.129 | 0.132 | 0.131 | 0.134 | 0.127 |
| 6.12 | 0.126 | 0.120 | 0.122 | 0.125 | 0.131 | 0.132 |
| 6.38 | 0.107 | 0.112 | 0.119 | 0.126 | 0.127 | 0.131 |
| 6.62 | 0.093 | 0.114 | 0.123 | 0.126 | 0.127 | 0.125 |
| 6.88 | 0.108 | 0.120 | 0.129 | 0.126 | 0.126 | 0.121 |
| 7.12 | 0.122 | 0.127 | 0.130 | 0.128 | 0.120 | 0.115 |
| 7.38 | 0.120 | 0.137 | 0.130 | 0.123 | 0.110 | 0.107 |
| 7.62 | 0.140 | 0.130 | 0.124 | 0.115 | 0.101 | 0.099 |
| 7.88 | 0.132 | 0.115 | 0.112 | 0.104 | 0.096 | 0.090 |
| 8.12 | 0.111 | 0.113 | 0.106 | 0.094 | 0.089 | 0.080 |
| 8.38 | 0.119 | 0.109 | 0.100 | 0.089 | 0.081 | 0.070 |
| 8.62 | 0.113 | 0.097 | 0.093 | 0.084 | 0.070 | 0.062 |
| 8.88 | 0.093 | 0.092 | 0.090 | 0.074 | 0.061 | 0.055 |
| 9.12 | 0.085 | 0.087 | 0.080 | 0.061 | 0.054 | 0.048 |
| 9.38 | 0.085 | 0.072 | 0.063 | 0.053 | 0.048 | 0.042 |
| 9.62 | 0.069 | 0.054 | 0.050 | 0.049 | 0.043 | 0.038 |
| 9.88 | 0.047 | 0.044 | 0.043 | 0.043 | 0.039 | 0.035 |
| 10.12 | 0.036 | 0.041 | 0.040 | 0.037 | 0.036 | 0.033 |
| 10.38 | 0.040 | 0.041 | 0.038 | 0.034 | 0.034 | 0.031 |
| 10.62 | 0.046 | 0.039 | 0.034 | 0.033 | 0.031 | 0.028 |
| 10.88 | 0.046 | 0.035 | 0.031 | 0.032 | 0.028 | 0.027 |
| 11.12 | 0.045 | 0.030 | 0.031 | 0.030 | 0.026 | 0.025 |
| 11.38 | 0.025 | 0.031 | 0.032 | 0.027 | 0.024 | 0.023 |
| 11.62 | 0.020 | 0.035 | 0.030 | 0.025 | 0.022 | 0.022 |
| 11.88 | 0.032 | 0.037 | 0.025 | 0.022 | 0.021 | 0.020 |
| 12.12 | 0.040 | 0.031 | 0.021 | 0.020 | 0.020 | 0.020 |
| 12.38 | 0.043 | 0.023 | 0.019 | 0.020 | 0.019 | 0.019 |
| 12.62 | 0.033 | 0.019 | 0.018 | 0.019 | 0.018 | 0.017 |
| 12.88 | 0.023 | 0.017 | 0.018 | 0.018 | 0.016 | 0.016 |
| 13.12 | 0.017 | 0.017 | 0.018 | 0.016 | 0.015 | 0.015 |
| 13.38 | 0.015 | 0.018 | 0.017 | 0.015 | 0.014 | 0.014 |
| 13.62 | 0.015 | 0.017 | 0.015 | 0.014 | 0.013 | 0.013 |
| 13.88 | 0.017 | 0.016 | 0.014 | 0.013 | 0.012 | 0.012 |
| 14.12 | 0.015 | 0.014 | 0.013 | 0.012 | 0.011 | 0.011 |
| 14.38 | 0.016 | 0.013 | 0.011 | 0.010 | 0.010 | 0.010 |
| 14.62 | 0.015 | 0.012 | 0.009 | 0.009 | 0.009 | 0.009 |
| 14.88 | 0.012 | 0.010 | 0.008 | 0.008 | 0.008 | 0.009 |
| 15.12 | 0.011 | 0.008 | 0.007 | 0.007 | 0.007 | 0.008 |
| 15.38 | 0.010 | 0.007 | 0.006 | 0.006 | 0.007 | 0.007 |
| 15.62 | 0.005 | 0.006 | 0.005 | 0.006 | 0.006 | 0.006 |
| 15.88 | 0.004 | 0.005 | 0.005 | 0.005 | 0.006 | 0.006 |
| 16.12 | 0.005 | 0.004 | 0.004 | 0.005 | 0.005 | 0.005 |
| 16.38 | 0.001 | 0.003 | 0.004 | 0.005 | 0.005 | 0.005 |
| 16.62 | 0.001 | 0.003 | 0.004 | 0.004 | 0.005 | 0.005 |
| 16.88 | 0.003 | 0.002 | 0.003 | 0.004 | 0.004 | 0.004 |
| 17.12 | 0.002 | 0.002 | 0.003 | 0.003 | 0.004 | 0.004 |
| 17.38 | 0.000 | 0.002 | 0.003 | 0.003 | 0.004 | 0.004 |
| 17.62 | 0.000 | 0.001 | 0.002 | 0.003 | 0.003 | 0.003 |
| 17.88 | 0.000 | 0.001 | 0.002 | 0.003 | 0.003 | 0.003 |
| 18.12 | 0.000 | 0.001 | 0.002 | 0.003 | 0.003 | 0.003 |
| 18.38 | 0.000 | 0.001 | 0.002 | 0.002 | 0.003 | 0.003 |
| 18.62 | 0.000 | 0.001 | 0.002 | 0.002 | 0.002 | 0.003 |
| 18.88 | 0.000 | 0.001 | 0.001 | 0.002 | 0.002 | 0.002 |
| 19.12 | 0.000 | 0.001 | 0.001 | 0.002 | 0.002 | 0.002 |
| 19.38 | 0.000 | 0.001 | 0.001 | 0.002 | 0.002 | 0.002 |
| 19.62 | 0.000 | 0.001 | 0.001 | 0.002 | 0.002 | 0.002 |

The spectrum of O in 1/THz, smoothed by a Gaussian of σ = 0.15 THz, up to 19.6 THz and without the empty rows:

| THz | Harmonic | 300 K | 550 K | 825 K | 1100 K | 1350 K |
| --- | --- | --- | --- | --- | --- | --- |
| 0.12 | 0.002 | 0.000 | 0.000 | 0.000 | 0.000 | 0.000 |
| 0.62 | 0.000 | 0.000 | 0.000 | 0.000 | 0.000 | 0.001 |
| 0.88 | 0.000 | 0.000 | 0.000 | 0.000 | 0.001 | 0.002 |
| 1.12 | 0.000 | 0.001 | 0.001 | 0.002 | 0.003 | 0.004 |
| 1.38 | 0.002 | 0.004 | 0.004 | 0.005 | 0.006 | 0.009 |
| 1.62 | 0.005 | 0.010 | 0.008 | 0.010 | 0.010 | 0.011 |
| 1.88 | 0.012 | 0.012 | 0.010 | 0.012 | 0.011 | 0.012 |
| 2.12 | 0.011 | 0.010 | 0.010 | 0.012 | 0.012 | 0.013 |
| 2.38 | 0.009 | 0.010 | 0.011 | 0.012 | 0.013 | 0.014 |
| 2.62 | 0.011 | 0.010 | 0.011 | 0.011 | 0.013 | 0.015 |
| 2.88 | 0.008 | 0.010 | 0.012 | 0.013 | 0.014 | 0.016 |
| 3.12 | 0.009 | 0.013 | 0.014 | 0.015 | 0.016 | 0.018 |
| 3.38 | 0.014 | 0.016 | 0.015 | 0.017 | 0.017 | 0.018 |
| 3.62 | 0.013 | 0.015 | 0.017 | 0.019 | 0.019 | 0.019 |
| 3.88 | 0.017 | 0.016 | 0.019 | 0.020 | 0.020 | 0.021 |
| 4.12 | 0.019 | 0.018 | 0.020 | 0.020 | 0.021 | 0.023 |
| 4.38 | 0.021 | 0.020 | 0.022 | 0.021 | 0.022 | 0.023 |
| 4.62 | 0.022 | 0.021 | 0.023 | 0.022 | 0.022 | 0.023 |
| 4.88 | 0.023 | 0.020 | 0.019 | 0.021 | 0.022 | 0.022 |
| 5.12 | 0.015 | 0.018 | 0.018 | 0.021 | 0.023 | 0.023 |
| 5.38 | 0.014 | 0.019 | 0.020 | 0.021 | 0.024 | 0.024 |
| 5.62 | 0.020 | 0.020 | 0.022 | 0.022 | 0.026 | 0.026 |
| 5.88 | 0.019 | 0.020 | 0.022 | 0.023 | 0.027 | 0.028 |
| 6.12 | 0.014 | 0.021 | 0.022 | 0.024 | 0.027 | 0.030 |
| 6.38 | 0.013 | 0.021 | 0.023 | 0.024 | 0.028 | 0.033 |
| 6.62 | 0.015 | 0.020 | 0.023 | 0.024 | 0.030 | 0.034 |
| 6.88 | 0.019 | 0.019 | 0.022 | 0.025 | 0.031 | 0.035 |
| 7.12 | 0.019 | 0.020 | 0.023 | 0.027 | 0.033 | 0.036 |
| 7.38 | 0.018 | 0.024 | 0.024 | 0.029 | 0.034 | 0.037 |
| 7.62 | 0.022 | 0.023 | 0.025 | 0.029 | 0.034 | 0.040 |
| 7.88 | 0.019 | 0.021 | 0.026 | 0.029 | 0.035 | 0.042 |
| 8.12 | 0.013 | 0.024 | 0.029 | 0.030 | 0.037 | 0.044 |
| 8.38 | 0.021 | 0.027 | 0.029 | 0.031 | 0.039 | 0.044 |
| 8.62 | 0.027 | 0.025 | 0.028 | 0.033 | 0.039 | 0.046 |
| 8.88 | 0.024 | 0.023 | 0.028 | 0.033 | 0.041 | 0.052 |
| 9.12 | 0.018 | 0.022 | 0.029 | 0.034 | 0.044 | 0.056 |
| 9.38 | 0.014 | 0.021 | 0.031 | 0.038 | 0.050 | 0.059 |
| 9.62 | 0.013 | 0.021 | 0.035 | 0.045 | 0.058 | 0.063 |
| 9.88 | 0.013 | 0.024 | 0.040 | 0.052 | 0.063 | 0.069 |
| 10.12 | 0.012 | 0.031 | 0.047 | 0.062 | 0.069 | 0.075 |
| 10.38 | 0.018 | 0.040 | 0.056 | 0.072 | 0.078 | 0.081 |
| 10.62 | 0.025 | 0.054 | 0.065 | 0.082 | 0.084 | 0.089 |
| 10.88 | 0.034 | 0.072 | 0.078 | 0.091 | 0.089 | 0.094 |
| 11.12 | 0.053 | 0.090 | 0.092 | 0.100 | 0.097 | 0.098 |
| 11.38 | 0.074 | 0.106 | 0.097 | 0.107 | 0.105 | 0.103 |
| 11.62 | 0.114 | 0.114 | 0.097 | 0.110 | 0.115 | 0.110 |
| 11.88 | 0.165 | 0.115 | 0.103 | 0.114 | 0.125 | 0.117 |
| 12.12 | 0.132 | 0.117 | 0.114 | 0.121 | 0.128 | 0.115 |
| 12.38 | 0.126 | 0.125 | 0.125 | 0.132 | 0.124 | 0.111 |
| 12.62 | 0.121 | 0.132 | 0.135 | 0.135 | 0.117 | 0.108 |
| 12.88 | 0.112 | 0.142 | 0.142 | 0.127 | 0.112 | 0.105 |
| 13.12 | 0.175 | 0.146 | 0.142 | 0.120 | 0.110 | 0.103 |
| 13.38 | 0.198 | 0.130 | 0.136 | 0.115 | 0.109 | 0.100 |
| 13.62 | 0.141 | 0.119 | 0.128 | 0.114 | 0.107 | 0.096 |
| 13.88 | 0.098 | 0.121 | 0.126 | 0.110 | 0.103 | 0.091 |
| 14.12 | 0.107 | 0.131 | 0.124 | 0.106 | 0.102 | 0.088 |
| 14.38 | 0.144 | 0.142 | 0.122 | 0.105 | 0.097 | 0.087 |
| 14.62 | 0.171 | 0.145 | 0.119 | 0.102 | 0.088 | 0.086 |
| 14.88 | 0.132 | 0.139 | 0.113 | 0.099 | 0.086 | 0.083 |
| 15.12 | 0.139 | 0.136 | 0.113 | 0.093 | 0.085 | 0.078 |
| 15.38 | 0.159 | 0.133 | 0.110 | 0.087 | 0.081 | 0.073 |
| 15.62 | 0.144 | 0.120 | 0.101 | 0.086 | 0.078 | 0.069 |
| 15.88 | 0.162 | 0.103 | 0.096 | 0.083 | 0.072 | 0.066 |
| 16.12 | 0.143 | 0.099 | 0.092 | 0.079 | 0.065 | 0.061 |
| 16.38 | 0.038 | 0.107 | 0.090 | 0.077 | 0.061 | 0.057 |
| 16.62 | 0.082 | 0.106 | 0.083 | 0.070 | 0.056 | 0.052 |
| 16.88 | 0.243 | 0.083 | 0.070 | 0.056 | 0.050 | 0.047 |
| 17.12 | 0.167 | 0.055 | 0.055 | 0.046 | 0.045 | 0.043 |
| 17.38 | 0.018 | 0.038 | 0.044 | 0.042 | 0.039 | 0.038 |
| 17.62 | 0.000 | 0.028 | 0.035 | 0.038 | 0.035 | 0.033 |
| 17.88 | 0.000 | 0.020 | 0.028 | 0.033 | 0.031 | 0.030 |
| 18.12 | 0.000 | 0.015 | 0.022 | 0.029 | 0.027 | 0.029 |
| 18.38 | 0.000 | 0.012 | 0.019 | 0.024 | 0.024 | 0.027 |
| 18.62 | 0.000 | 0.010 | 0.016 | 0.019 | 0.022 | 0.023 |
| 18.88 | 0.000 | 0.008 | 0.013 | 0.017 | 0.019 | 0.020 |
| 19.12 | 0.000 | 0.007 | 0.011 | 0.016 | 0.016 | 0.018 |
| 19.38 | 0.000 | 0.006 | 0.010 | 0.014 | 0.014 | 0.016 |
| 19.62 | 0.000 | 0.006 | 0.009 | 0.012 | 0.013 | 0.014 |

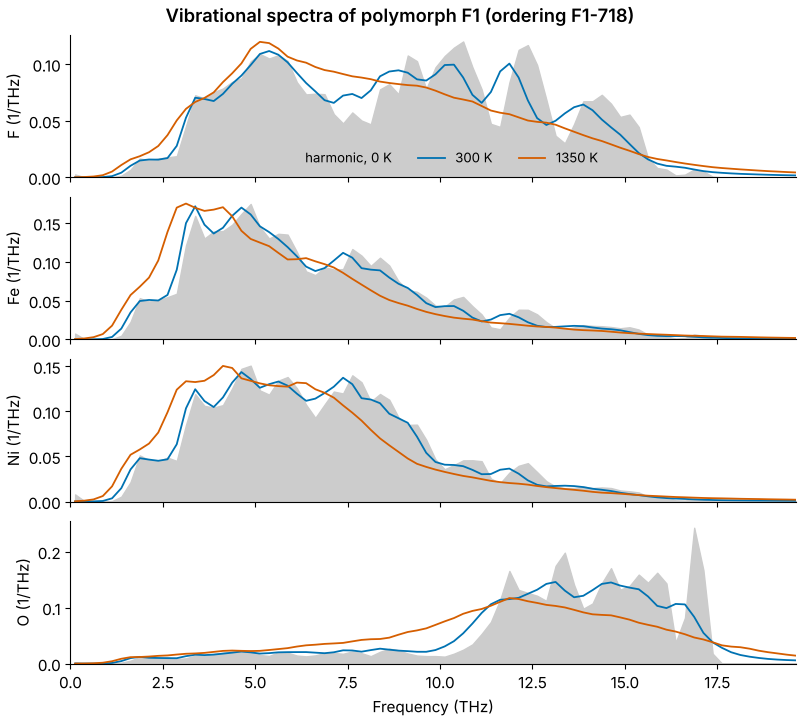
Each element's vibrational spectrum in polymorph F1 (ordering F1-718), from its velocities at 300 and 1350 K, over the harmonic spectrum of the same box at 0 K (grey). Each curve has an area of 1.

Each element's mean frequency is the first moment of its spectrum before smoothing, from 0.2 THz to a quarter above the highest harmonic mode. Broad tails count in it, so it can rise while the peaks fall. The table has it in THz, with the error from the scatter between parts of the run, and its change from the harmonic one.

| Element | Harmonic | 300 K | 550 K | 825 K | 1100 K | 1350 K |
| --- | --- | --- | --- | --- | --- | --- |
| F | 8.92 | 8.78 ± 0.04 (−1.6%) | 8.65 ± 0.03 (−3.0%) | 8.53 ± 0.03 (−4.3%) | 8.41 ± 0.04 (−5.8%) | 8.31 ± 0.01 (−6.8%) |
| Fe | 6.63 | 6.44 ± 0.06 (−2.8%) | 6.31 ± 0.02 (−4.8%) | 6.20 ± 0.05 (−6.5%) | 6.01 ± 0.03 (−9.3%) | 5.89 ± 0.01 (−11.1%) |
| Ni | 6.90 | 6.78 ± 0.05 (−1.8%) | 6.66 ± 0.02 (−3.6%) | 6.50 ± 0.04 (−5.8%) | 6.34 ± 0.03 (−8.1%) | 6.21 ± 0.01 (−10.1%) |
| O | 13.09 | 12.80 ± 0.06 (−2.2%) | 12.64 ± 0.01 (−3.4%) | 12.39 ± 0.02 (−5.4%) | 12.14 ± 0.01 (−7.3%) | 11.93 ± 0.03 (−8.8%) |

### Over the orderings

Averaged over these orderings, with their spread and their mean error in quadrature, the volume at 300 K is 11.481 ± 0.012 Å³ per atom, the volume's expansion is 48 ± 2 × 10⁻⁶/K and the heat capacity is 3.26 ± 0.04 k per atom.

## Field gradients and hyperfine fields at the nuclei of Fe5Ni4O2F14, polymorph F1

A nucleus with a spin above 1/2 isn't spherical, so its energy depends on its direction in the gradient of the electric field at its site. That gradient is a traceless tensor, zero at a cubic site, and comes mostly from the atom's own p and d electrons close to the nucleus. It is therefore a sensitive mark of how a site is bonded. Its principal values are ordered so that |Vxx| ≤ |Vyy| ≤ |Vzz|, and it is described by Vzz and the asymmetry η = |Vxx − Vyy|/|Vzz|. The sign of Vzz means little where η is near 1.

VASP finds the tensor from the all-electron density that the PAW method rebuilds inside each atom. The structures are held as they were relaxed in r²SCAN+rVV10, and the dispersion term, which hardly touches the density, is left out here. Each run is made in r²SCAN+U and again in LAK, a meta-GGA of another design, and the difference is the error bar. Each functional has its own zero of total energy, so the two energies can't be compared. The bar shows how far a value hangs on the functional, and leaves out the error of the structure, vibrations and spin–orbit coupling. Like atoms' values are averaged. A gradient under 0.005×10²¹ V/m² is within the numerical noise, and gets no η or coupling.

The coupling C_Q = eQVzz/h sets the levels of H = h C_Q [3Iz² − I(I + 1) + η(Ix² − Iy²)]/(4I(2I − 1)), whose transitions in no magnetic field are the lines of quadrupole resonance. Nuclear constants, which are inputs: ¹⁷O, spin 5/2, Q = -25.6 mb; ⁶¹Ni, spin 3/2, Q = 162 mb; ⁵⁷Fe's excited level, Q = 160 mb, Eγ = 14.41 keV. The usual NMR nuclei of F have no quadrupole moment, so their gradients split no NMR line.

In a magnet, the spin density at and around a nucleus gives it a field. The contact part has a share from the valence electrons and one from the core, which their exchange polarises. VASP estimates the core's share afterwards, and in PBE whatever the valence's functional. The field at an ion with a large moment also hangs strongly on how exchange is treated, so it is far less sure than the change between two meta-GGAs says. The core here is only what the PAW file freezes, so a semicore s shell that the file treats as valence counts in the valence share. The two shares have opposite signs at an ion with a large moment. The dipolar part, from the spin density round the nucleus, is a traceless tensor, of which the principal value of largest size is given. The orbital part is left out.

Orderings of polymorph F1: F1-420, P1, 50 atoms, standing for orderings with 56% of the polymorph's weight at 300 K; F1-718, P1, 50 atoms, standing for orderings with 44% of the polymorph's weight at 300 K. Taken as metals: Ni.

Spins in F1-420 are parallel (ferromagnetic), as relaxed, which need not be the lowest order; in F1-718 are parallel (ferromagnetic), as relaxed, which need not be the lowest order; in FeF2 are parallel (ferromagnetic), as relaxed, which need not be the lowest order; in NiF2 are parallel (ferromagnetic), as relaxed, which need not be the lowest order; in Fe2NiO4 are parallel (ferromagnetic), as relaxed, which need not be the lowest order; in Ni are parallel (ferromagnetic), as relaxed, which need not be the lowest order. U − J is 2 eV on Fe (set by half of HSE06's gap) and 2.5 eV on Ni (set by HSE06's moment), in r²SCAN and LAK alike. The orbitals' filling isn't controlled, so a shell that can be filled in several ways need not be in the lowest, or in the same one in every run. There is no Hubbard U in Ni, since metals and phases without spin get none, so a comparison between a phase with it and one without mixes two methods, which ± leaves out.

For reference, FeF2, NiF2, Fe2NiO4 and Ni are relaxed in the same way and put through the same calculation, but for the U. They made up the lowest mixture of competing phases at 0 K in the learned potential of the structure search. DFT may favour another mixture, so a sample that split could hold other phases, with other spectra.

### Fe5Ni4O2F14, polymorph F1, ordering F1-420

Within 0.02 Å its space group is P1, and its cell of 50 atoms has these vectors in Å, which fix x, y and z: a₁ = (5.8536, 0.0000, 0.0000); a₂ = (-2.5125, 5.2871, 0.0000); a₃ = (-1.3244, -1.0147, 18.2971). Each atom's number in VASP's tables for this cell (a supercell has its own), its site and its fractional coordinates are:

```
  1 O1    0.41453 0.33390 0.56229
  2 O2    0.58089 0.64732 0.43729
  3 O3    0.92405 0.84212 0.56629
  4 O4    0.04867 0.11341 0.43528
  5 F1    0.68725 0.99017 0.29868
  6 F2    0.47489 0.63905 0.17704
  7 F3    0.55091 0.15244 0.44378
  8 F4    0.82534 0.03611 0.68953
  9 F5    0.88189 0.09088 0.93130
 10 F6    0.60075 0.92078 0.05459
 11 F7    0.19309 0.98192 0.30990
 12 F8    0.31606 0.02569 0.69866
 13 F9    0.54689 0.37221 0.82397
 14 F10   0.10437 0.92027 0.06967
 15 F11   0.47960 0.14348 0.18868
 16 F12   0.43801 0.82662 0.55750
 17 F13   0.52674 0.86531 0.80792
 18 F14   0.38159 0.07959 0.94850
 19 F15   0.16954 0.46764 0.29896
 20 F16   0.95661 0.12365 0.17524
 21 F17   0.04972 0.64295 0.44583
 22 F18   0.31822 0.52612 0.68652
 23 F19   0.39059 0.58767 0.93231
 24 F20   0.11910 0.43429 0.05439
 25 F21   0.68249 0.47290 0.31200
 26 F22   0.83917 0.53669 0.69957
 27 F23   0.04322 0.87841 0.82298
 28 F24   0.62126 0.44073 0.06796
 29 F25   0.96220 0.62616 0.19060
 30 F26   0.93612 0.31707 0.55942
 31 F27   0.04696 0.38810 0.80906
 32 F28   0.90654 0.59631 0.94665
 33 Fe1   0.63709 0.67532 0.63299
 34 Fe2   0.71682 0.73171 0.87782
 35 Fe3   0.28757 0.27860 0.12229
 36 Fe4   0.32687 0.80424 0.24342
 37 Fe5   0.35265 0.32647 0.37237
 38 Fe6   0.67884 0.20594 0.75397
 39 Fe7   0.25602 0.46441 0.48335
 40 Fe8   0.21474 0.23277 0.87775
 41 Fe9   0.85780 0.81364 0.36421
 42 Fe10  0.75044 0.25769 0.00159
 43 Ni1   0.74602 0.98143 0.49577
 44 Ni2   0.23595 0.98815 0.50807
 45 Ni3   0.25296 0.75634 0.00131
 46 Ni4   0.13458 0.17742 0.63298
 47 Ni5   0.78847 0.78042 0.12250
 48 Ni6   0.82518 0.30328 0.24334
 49 Ni7   0.74147 0.49487 0.50963
 50 Ni8   0.17931 0.70736 0.75426
```

| Site | Atoms in the cell | Neighbours (within 1.2 times either atom's nearest, as they are or scaled by covalent radii, with no atom but hydrogen between; a cation among anions lists only those) |
| --- | --- | --- |
| O1 | 1 | 2 Fe at 2.00–2.19 Å; 3 Ni at 2.03–2.07 Å |
| O2 | 1 | 3 Fe at 2.00–2.09 Å; 2 Ni at 2.01–2.02 Å |
| O3 | 1 | 4 Ni at 2.00–2.12 Å; 1 Fe at 2.05 Å |
| O4 | 1 | 2 Ni at 2.01–2.03 Å; 3 Fe at 2.01–2.12 Å |
| F1 | 1 | 1 Ni at 1.99 Å; 2 Fe at 2.07–2.08 Å |
| F2 | 1 | 2 Fe at 2.00–2.11 Å; 1 Ni at 2.01 Å |
| F3 | 1 | 3 Ni at 2.02–2.13 Å; 1 Fe at 2.23 Å |
| F4 | 1 | 2 Fe at 1.99–2.12 Å; 1 Ni at 2.01 Å |
| F5 | 1 | 3 Fe at 1.99–2.09 Å |
| F6 | 1 | 2 Ni at 2.01–2.01 Å; 1 Fe at 2.08 Å |
| F7 | 1 | 3 Fe at 1.99–2.12 Å |
| F8 | 1 | 2 Ni at 2.01–2.02 Å; 1 Fe at 2.09 Å |
| F9 | 1 | 3 Fe at 1.98–2.09 Å |
| F10 | 1 | 2 Ni at 2.01–2.02 Å; 1 Fe at 2.08 Å |
| F11 | 1 | 2 Fe at 1.99–2.11 Å; 1 Ni at 2.01 Å |
| F12 | 1 | 2 Ni at 1.99–2.07 Å; 2 Fe at 2.18–2.29 Å |
| F13 | 1 | 1 Ni at 2.01 Å; 2 Fe at 2.02–2.10 Å |
| F14 | 1 | 1 Ni at 2.01 Å; 2 Fe at 2.01–2.10 Å |
| F15 | 1 | 1 Ni at 2.01 Å; 2 Fe at 2.06–2.10 Å |
| F16 | 1 | 2 Ni at 2.01 Å; 1 Fe at 2.08 Å |
| F17 | 1 | 2 Fe at 2.00–2.30 Å; 2 Ni at 2.09–2.10 Å |
| F18 | 1 | 1 Fe at 2.03 Å; 2 Ni at 2.04 Å |
| F19 | 1 | 1 Ni at 2.00 Å; 2 Fe at 2.07–2.08 Å |
| F20 | 1 | 2 Fe at 2.00–2.10 Å; 1 Ni at 2.01 Å |
| F21 | 1 | 2 Fe at 2.00–2.15 Å; 1 Ni at 2.02 Å |
| F22 | 1 | 1 Ni at 1.98 Å; 2 Fe at 2.05–2.07 Å |
| F23 | 1 | 1 Ni at 2.00 Å; 2 Fe at 2.07 Å |
| F24 | 1 | 2 Fe at 2.00–2.11 Å; 1 Ni at 2.01 Å |
| F25 | 1 | 2 Ni at 2.01–2.02 Å; 1 Fe at 2.08 Å |
| F26 | 1 | 3 Ni at 2.03–2.12 Å; 1 Fe at 2.29 Å |
| F27 | 1 | 2 Fe at 2.00–2.12 Å; 1 Ni at 2.01 Å |
| F28 | 1 | 1 Ni at 2.01 Å; 2 Fe at 2.01–2.11 Å |
| Fe1 | 1 | 4 F at 2.03–2.18 Å; 2 O at 2.05–2.19 Å |
| Fe2 | 1 | 6 F at 2.01–2.09 Å |
| Fe3 | 1 | 6 F at 1.99–2.11 Å |
| Fe4 | 1 | 6 F at 1.99–2.11 Å |
| Fe5 | 1 | 4 F at 2.06–2.23 Å; 2 O at 2.07–2.12 Å |
| Fe6 | 1 | 6 F at 1.98–2.12 Å |
| Fe7 | 1 | 3 O at 2.00–2.03 Å; 3 F at 2.00–2.29 Å |
| Fe8 | 1 | 6 F at 2.00–2.09 Å |
| Fe9 | 1 | 4 F at 2.00–2.30 Å; 2 O at 2.01–2.09 Å |
| Fe10 | 1 | 6 F at 1.99–2.11 Å |
| Ni1 | 1 | 3 O at 2.00–2.03 Å; 3 F at 2.02–2.08 Å |
| Ni2 | 1 | 3 F at 1.99–2.13 Å; 3 O at 2.01–2.05 Å |
| Ni3 | 1 | 6 F at 2.00–2.02 Å |
| Ni4 | 1 | 4 F at 2.01–2.12 Å; 2 O at 2.07–2.12 Å |
| Ni5 | 1 | 6 F at 2.01–2.02 Å |
| Ni6 | 1 | 6 F at 1.99–2.02 Å |
| Ni7 | 1 | 3 O at 2.01–2.06 Å; 3 F at 2.03–2.13 Å |
| Ni8 | 1 | 6 F at 1.98–2.04 Å |

The main run is in r²SCAN+U, on a 5×5×2 mesh of k-points. Its settings, its last cycles and its gradients are:

```
ENCUT = 600
LASPH = True
EDIFF = 9.999999999999999e-06
ISMEAR = 0
SIGMA = 0.03
ISPIN = 2
LDAU = True
LDAUL = -1 -1 2 2
LDAUU = 0.0 0.0 2.0 2.5
METAGGA = R2SCAN
LEFG = True
LHYPERFINE = True
NGYROMAG = 1 1 1 1

       N       E                     dE             d eps       ncg     rms          rms(c)
DAV:  55    -0.463730290050E+03   -0.29608E-04   -0.59980E-05 33930   0.134E-01    0.158E-02
DAV:  56    -0.463730311716E+03   -0.21666E-04   -0.86342E-05 39165   0.922E-02    0.167E-02
DAV:  57    -0.463730312187E+03   -0.47144E-06   -0.25569E-05 35175   0.145E-01
   1 F= -.46373031E+03 E0= -.46373031E+03  d E =-.122029E-13  mag=    56.0000

Electric field gradients (V/A^2)
---------------------------------------------------------------------
 ion       V_xx      V_yy      V_zz      V_xy      V_xz      V_yz
---------------------------------------------------------------------
   1      -9.626    14.665    -5.039    38.812   -17.316     0.942
   2     -14.452    15.613    -1.161    16.968     6.255     1.298
   3     -12.534    22.791   -10.257    27.997    -5.422    11.870
   4      -5.475     7.679    -2.204    21.016    -1.261    -2.540
   5      -8.619    30.053   -21.434     9.650    46.346   -37.720
   6      13.955     5.853   -19.808    12.909   -56.585    25.552
   7      11.218     8.773   -19.991    -6.770    29.752   -15.598
   8      16.130     7.798   -23.928    17.520   -59.963    24.151
   9       8.028     6.211   -14.239    -1.154   -47.099    30.399
  10      16.798     7.211   -24.008    10.547    62.709   -30.214
  11       0.489    15.080   -15.568     4.291   -49.317    36.958
  12       0.467    18.675   -19.143     1.172    55.912   -44.801
  13       6.795     6.637   -13.432    -0.592   -47.235    29.558
  14      17.978     5.717   -23.695    10.283   -61.637    29.057
  15      15.221     5.673   -20.894    12.481    56.838   -24.850
  16      25.307   -13.750   -11.557   -12.820    24.442   -29.752
  17      13.255     4.764   -18.019    12.863    56.877   -25.246
  18      -4.171    22.517   -18.346     5.240    47.448   -39.296
  19       4.283     8.442   -12.725    20.517    58.191   -25.993
  20      -0.656    23.561   -22.905     2.435   -53.790    43.197
  21       9.641     7.193   -16.834    -4.289    11.767    -9.725
  22       2.697    24.714   -27.411    10.012   -53.199    39.704
  23       8.549     6.337   -14.886    -2.037   -55.167    34.023
  24      -2.143    23.045   -20.902     4.773    47.246   -39.498
  25       6.198    12.713   -18.911     4.416   -52.364    37.206
  26      13.316     7.861   -21.177    22.423    53.352   -24.472
  27       8.103     5.672   -13.775    -1.735   -55.479    35.070
  28      -2.044    22.617   -20.573     4.591   -47.399    40.937
  29       0.613    23.158   -23.771     1.803    53.015   -43.120
  30       7.948    -3.399    -4.550   -25.436    44.238   -10.618
  31      -3.309    22.608   -19.299     6.072    46.183   -40.980
  32      12.584     6.162   -18.746    14.066    57.210   -26.052
  33      82.565    -9.834   -72.732    97.494   -62.782   -39.508
  34      80.751   -63.042   -17.709   -62.508   123.965   -42.223
  35      29.341   -31.271     1.930   -62.117   116.366   -73.460
  36      29.484   -28.654    -0.829   -62.721  -119.292    67.595
  37     -32.169    94.196   -62.027   102.467    46.132    -3.222
  38      36.122   -42.427     6.304   -52.557  -116.467    68.592
  39      31.960    -0.948   -31.012   -41.777    82.694   -46.148
  40      12.612    -2.193   -10.420   -89.911    94.918   -92.537
  41     -84.550   102.650   -18.100    12.967    32.172    92.313
  42      20.518   -23.716     3.198   -62.650  -108.582    80.909
  43      -4.307     3.563     0.744     7.498   -12.748     7.189
  44      -4.711     7.507    -2.796    14.525   -22.004     7.480
  45      -2.201     2.027     0.174     0.471     3.972    -4.681
  46       0.592     1.447    -2.039   -12.770    17.869    -1.478
  47      -0.367    -0.257     0.624    -0.048    -2.914     2.071
  48       3.205    -4.656     1.451    -1.402     1.275     3.278
  49      -4.226     5.755    -1.530    14.923   -19.028    15.653
  50      -2.779     1.588     1.191    -3.695    -2.352    -3.897
```

For an error bar it is repeated in LAK+U, on a 5×5×2 mesh of k-points. Its settings, its last cycles and its gradients are:

```
ENCUT = 600
LASPH = True
EDIFF = 1.4999999999999999e-05
ISMEAR = 0
SIGMA = 0.03
ISPIN = 2
LDAU = True
LDAUL = -1 -1 2 2
LDAUU = 0.0 0.0 2.0 2.5
METAGGA = LAK
LEFG = True
LHYPERFINE = True
NGYROMAG = 1 1 1 1

       N       E                     dE             d eps       ncg     rms          rms(c)
DAV:  60    -0.830213138731E+02   -0.65812E-04   -0.74149E-05 33120   0.141E-01    0.284E-02
DAV:  61    -0.830213546163E+02   -0.40743E-04   -0.95798E-05 33030   0.109E-01    0.278E-02
DAV:  62    -0.830213517218E+02    0.28945E-05   -0.55452E-05 33570   0.804E-02
   1 F= -.83021352E+02 E0= -.83021352E+02  d E =-.356360E-35  mag=    56.0001

Electric field gradients (V/A^2)
---------------------------------------------------------------------
 ion       V_xx      V_yy      V_zz      V_xy      V_xz      V_yz
---------------------------------------------------------------------
   1      -9.124    13.762    -4.637    36.850   -15.401     0.285
   2     -13.431    14.668    -1.237    16.292     5.645     0.663
   3     -11.575    21.959   -10.383    26.688    -4.929    11.029
   4      -5.338     7.691    -2.353    19.735    -0.832    -2.017
   5      -7.758    28.567   -20.809     8.959    42.371   -33.708
   6      13.262     5.522   -18.783    11.890   -51.589    23.523
   7       9.991     8.784   -18.775    -5.279    28.134   -14.592
   8      15.347     7.941   -23.288    16.798   -54.819    21.745
   9       7.770     5.554   -13.324    -1.300   -42.699    27.611
  10      15.773     7.118   -22.891     9.892    56.929   -27.712
  11       0.433    14.917   -15.350     4.363   -44.740    34.186
  12       0.727    17.621   -18.348     1.206    50.962   -40.572
  13       6.459     6.017   -12.476    -0.771   -42.820    26.822
  14      16.932     5.650   -22.582     9.587   -55.899    26.623
  15      14.292     5.468   -19.761    11.388    51.809   -22.775
  16      22.843   -12.267   -10.575   -11.303    22.952   -27.285
  17      12.531     4.688   -17.219    11.781    51.872   -23.178
  18      -3.654    21.168   -17.514     4.776    43.410   -35.746
  19       4.124     8.782   -12.906    19.310    53.053   -23.756
  20      -0.360    22.267   -21.907     2.418   -49.078    39.121
  21       8.611     7.053   -15.664    -3.204    11.604    -9.426
  22       2.863    23.576   -26.439     9.963   -48.341    35.961
  23       8.350     6.118   -14.467    -2.117   -49.974    30.777
  24      -1.686    21.580   -19.895     4.308    43.297   -35.821
  25       5.965    12.632   -18.596     4.822   -47.343    33.727
  26      12.943     7.731   -20.675    21.105    48.206   -22.560
  27       7.880     5.373   -13.253    -1.745   -50.207    31.788
  28      -1.407    21.116   -19.709     4.126   -43.460    37.252
  29       0.992    21.811   -22.804     1.728    48.284   -38.982
  30       7.201    -3.376    -3.826   -22.892    40.826   -10.174
  31      -2.730    21.197   -18.467     5.553    42.166   -37.348
  32      11.807     5.974   -17.780    12.971    52.194   -23.999
  33      70.810    -6.771   -64.039    89.409   -57.194   -37.104
  34      73.386   -53.969   -19.417   -56.861   109.298   -38.486
  35      27.866   -27.655    -0.210   -57.871   103.530   -65.627
  36      26.793   -24.808    -1.984   -58.442  -105.988    60.879
  37     -28.766    85.731   -56.965    90.782    41.132    -1.316
  38      34.417   -38.888     4.472   -49.142  -104.699    61.477
  39      31.207    -2.517   -28.690   -41.618    72.960   -40.807
  40      18.176    -7.028   -11.148   -79.149    88.130   -79.537
  41     -76.767    94.345   -17.578    13.835    30.239    86.549
  42      19.036   -20.643     1.607   -58.462   -96.816    72.914
  43      -3.052     3.695    -0.643     6.349   -13.026     7.363
  44      -3.781     7.180    -3.399    12.668   -22.324     8.017
  45      -2.672     2.487     0.185     0.894     3.526    -4.691
  46       0.504     0.723    -1.227   -12.723    17.503    -1.199
  47      -0.773     0.319     0.454     0.498    -2.587     2.164
  48       2.762    -3.908     1.146    -0.762     0.975     2.949
  49      -2.897     5.041    -2.145    12.916   -19.176    15.743
  50      -2.995     1.980     1.016    -3.006    -2.558    -3.973
```

In r²SCAN, every nucleus was given a gyromagnetic ratio of 1 MHz/T, so a coupling in MHz, times half of the cell's moment of 56.000 μB, is a field in tesla.

```
Fermi contact (isotropic) hyperfine coupling parameter (MHz)
 -------------------------------------------------------------
  ion      A_pw      A_1PS     A_1AE     A_1c      A_tot
 -------------------------------------------------------------
   1       0.129     0.129     0.744    -0.098     0.744
   2       0.138     0.138     0.778    -0.105     0.778
   3       0.126     0.126     0.721    -0.096     0.721
   4       0.134     0.134     0.763    -0.101     0.764
   5       0.074     0.074     0.430    -0.047     0.430
   6       0.077     0.077     0.430    -0.050     0.430
   7       0.080     0.080     0.437    -0.052     0.437
   8       0.075     0.075     0.423    -0.048     0.423
   9       0.079     0.079     0.449    -0.050     0.449
  10       0.072     0.072     0.402    -0.046     0.402
  11       0.076     0.076     0.433    -0.048     0.433
  12       0.073     0.073     0.412    -0.046     0.412
  13       0.079     0.079     0.449    -0.050     0.449
  14       0.071     0.071     0.398    -0.046     0.399
  15       0.079     0.079     0.435    -0.051     0.436
  16       0.079     0.079     0.461    -0.050     0.461
  17       0.076     0.076     0.426    -0.049     0.426
  18       0.077     0.077     0.429    -0.050     0.429
  19       0.070     0.070     0.413    -0.044     0.413
  20       0.072     0.072     0.403    -0.046     0.403
  21       0.093     0.093     0.500    -0.061     0.500
  22       0.074     0.073     0.395    -0.048     0.395
  23       0.073     0.073     0.418    -0.046     0.418
  24       0.078     0.078     0.434    -0.050     0.435
  25       0.076     0.076     0.416    -0.049     0.416
  26       0.074     0.074     0.434    -0.046     0.434
  27       0.073     0.073     0.419    -0.046     0.419
  28       0.078     0.078     0.430    -0.050     0.430
  29       0.070     0.070     0.396    -0.045     0.396
  30       0.078     0.078     0.432    -0.050     0.432
  31       0.078     0.078     0.432    -0.051     0.432
  32       0.077     0.077     0.429    -0.050     0.430
  33       1.934     1.934     2.136    -3.246     2.135
  34       1.951     1.951     1.990    -3.277     1.990
  35       1.953     1.953     1.972    -3.281     1.972
  36       1.953     1.953     1.980    -3.281     1.980
  37       1.925     1.925     1.996    -3.235     1.996
  38       1.953     1.953     1.990    -3.280     1.990
  39       1.983     1.983     2.111    -3.339     2.111
  40       1.951     1.951     1.991    -3.277     1.990
  41       1.935     1.935     2.209    -3.248     2.209
  42       1.953     1.953     1.983    -3.280     1.983
  43       1.214     1.215     1.314    -1.946     1.313
  44       1.218     1.218     1.380    -1.950     1.380
  45       1.249     1.249     1.352    -1.999     1.352
  46       1.238     1.239     1.494    -1.980     1.493
  47       1.250     1.250     1.345    -2.000     1.345
  48       1.249     1.250     1.358    -1.999     1.357
  49       1.218     1.219     1.321    -1.952     1.321
  50       1.248     1.249     1.356    -1.998     1.355

Dipolar hyperfine coupling parameters (MHz)
 ---------------------------------------------------------------------
  ion      A_xx      A_yy      A_zz      A_xy      A_xz      A_yz
 ---------------------------------------------------------------------
   1      -0.017     0.015     0.002     0.036    -0.009     0.003
   2      -0.017     0.008     0.009     0.022     0.004    -0.013
   3      -0.018     0.015     0.003     0.027     0.007     0.009
   4      -0.014     0.007     0.006     0.027     0.006    -0.003
   5      -0.006     0.023    -0.017     0.009     0.057    -0.031
   6       0.003     0.008    -0.011     0.010    -0.046     0.027
   7       0.022     0.012    -0.034    -0.019     0.017    -0.008
   8       0.007     0.006    -0.013     0.010    -0.059     0.033
   9       0.008     0.005    -0.013    -0.002    -0.040     0.026
  10       0.007     0.009    -0.016     0.008     0.055    -0.032
  11       0.002     0.005    -0.007     0.001    -0.056     0.038
  12       0.002     0.009    -0.012     0.006     0.056    -0.038
  13       0.008     0.005    -0.012    -0.001    -0.040     0.024
  14       0.009     0.008    -0.017     0.009    -0.054     0.032
  15       0.005     0.006    -0.011     0.009     0.047    -0.029
  16       0.034    -0.012    -0.022    -0.023     0.010    -0.017
  17       0.006     0.008    -0.014     0.009     0.047    -0.029
  18       0.000     0.014    -0.015     0.007     0.046    -0.030
  19      -0.004     0.016    -0.012     0.019     0.059    -0.033
  20       0.002     0.014    -0.016     0.005    -0.053     0.035
  21       0.020     0.004    -0.024    -0.017     0.009    -0.006
  22      -0.002     0.015    -0.013     0.001    -0.053     0.038
  23       0.005     0.004    -0.010    -0.002    -0.048     0.030
  24      -0.001     0.012    -0.012     0.008     0.045    -0.029
  25       0.011    -0.003    -0.008    -0.001    -0.056     0.035
  26       0.005     0.009    -0.013     0.019     0.051    -0.037
  27       0.005     0.003    -0.009    -0.003    -0.048     0.031
  28      -0.002     0.013    -0.011     0.009    -0.044     0.031
  29       0.002     0.015    -0.017     0.005     0.053    -0.034
  30       0.017    -0.004    -0.012    -0.028     0.019    -0.002
  31      -0.000     0.014    -0.014     0.009     0.047    -0.033
  32       0.004     0.009    -0.014     0.011     0.049    -0.028
  33       0.281    -0.040    -0.242     0.415    -0.243    -0.174
  34       0.297    -0.202    -0.095    -0.204     0.425    -0.170
  35       0.124    -0.087    -0.038    -0.215     0.440    -0.277
  36       0.136    -0.090    -0.046    -0.209    -0.443     0.273
  37      -0.164     0.344    -0.180     0.396     0.124     0.048
  38       0.136    -0.121    -0.015    -0.189    -0.460     0.257
  39       0.100     0.008    -0.108    -0.102     0.339    -0.214
  40       0.051     0.018    -0.069    -0.308     0.353    -0.315
  41      -0.373     0.430    -0.056     0.148     0.063     0.382
  42       0.084    -0.057    -0.027    -0.225    -0.429     0.301
  43      -0.012     0.019    -0.007     0.032     0.015    -0.010
  44      -0.002     0.044    -0.042     0.043     0.032    -0.018
  45       0.017     0.030    -0.047     0.013    -0.004     0.001
  46      -0.014     0.027    -0.013     0.047     0.014    -0.022
  47       0.017     0.030    -0.047     0.013     0.004    -0.002
  48       0.011     0.029    -0.040     0.016    -0.003     0.006
  49      -0.001     0.033    -0.032     0.053     0.016    -0.014
  50       0.011     0.029    -0.040     0.017    -0.002     0.004
```

In LAK, every nucleus was given a gyromagnetic ratio of 1 MHz/T, so a coupling in MHz, times half of the cell's moment of 56.000 μB, is a field in tesla.

```
Fermi contact (isotropic) hyperfine coupling parameter (MHz)
 -------------------------------------------------------------
  ion      A_pw      A_1PS     A_1AE     A_1c      A_tot
 -------------------------------------------------------------
   1       0.132     0.132     0.780    -0.099     0.780
   2       0.143     0.143     0.824    -0.108     0.824
   3       0.128     0.128     0.756    -0.096     0.756
   4       0.140     0.140     0.817    -0.106     0.817
   5       0.078     0.078     0.448    -0.050     0.449
   6       0.084     0.084     0.464    -0.055     0.464
   7       0.083     0.083     0.451    -0.054     0.451
   8       0.082     0.081     0.455    -0.053     0.455
   9       0.087     0.087     0.488    -0.056     0.488
  10       0.074     0.074     0.415    -0.047     0.415
  11       0.084     0.084     0.473    -0.054     0.473
  12       0.075     0.075     0.425    -0.048     0.426
  13       0.087     0.087     0.489    -0.056     0.489
  14       0.073     0.073     0.412    -0.047     0.412
  15       0.085     0.085     0.469    -0.055     0.469
  16       0.082     0.082     0.474    -0.052     0.474
  17       0.082     0.082     0.457    -0.053     0.457
  18       0.083     0.083     0.462    -0.054     0.462
  19       0.074     0.074     0.430    -0.047     0.430
  20       0.074     0.074     0.416    -0.047     0.416
  21       0.099     0.099     0.529    -0.065     0.529
  22       0.078     0.078     0.421    -0.051     0.421
  23       0.077     0.077     0.437    -0.049     0.437
  24       0.085     0.085     0.468    -0.055     0.469
  25       0.083     0.083     0.449    -0.054     0.449
  26       0.078     0.078     0.452    -0.049     0.453
  27       0.077     0.077     0.439    -0.049     0.439
  28       0.084     0.084     0.464    -0.055     0.464
  29       0.072     0.072     0.409    -0.046     0.409
  30       0.081     0.080     0.445    -0.052     0.445
  31       0.085     0.085     0.465    -0.055     0.465
  32       0.084     0.084     0.462    -0.054     0.462
  33       1.964     1.962     2.340    -3.283     2.342
  34       1.980     1.978     2.215    -3.311     2.217
  35       1.983     1.981     2.198    -3.318     2.200
  36       1.984     1.982     2.206    -3.318     2.208
  37       1.964     1.962     2.198    -3.285     2.201
  38       1.984     1.982     2.220    -3.318     2.222
  39       2.031     2.028     2.331    -3.402     2.334
  40       1.980     1.978     2.213    -3.312     2.215
  41       1.966     1.964     2.422    -3.286     2.424
  42       1.983     1.981     2.214    -3.317     2.216
  43       1.237     1.237     1.085    -1.988     1.085
  44       1.240     1.240     1.155    -1.992     1.155
  45       1.269     1.269     1.141    -2.038     1.140
  46       1.259     1.259     1.271    -2.020     1.271
  47       1.269     1.269     1.132    -2.039     1.132
  48       1.269     1.269     1.142    -2.038     1.141
  49       1.240     1.240     1.100    -1.994     1.100
  50       1.268     1.268     1.141    -2.037     1.141

Dipolar hyperfine coupling parameters (MHz)
 ---------------------------------------------------------------------
  ion      A_xx      A_yy      A_zz      A_xy      A_xz      A_yz
 ---------------------------------------------------------------------
   1      -0.019     0.014     0.004     0.035    -0.005     0.003
   2      -0.015     0.008     0.007     0.029    -0.002    -0.012
   3      -0.018     0.014     0.003     0.029     0.002     0.007
   4      -0.019     0.014     0.005     0.030     0.003     0.002
   5      -0.003     0.021    -0.018     0.008     0.061    -0.030
   6       0.002     0.009    -0.011     0.007    -0.049     0.032
   7       0.022     0.012    -0.034    -0.019     0.020    -0.010
   8       0.007     0.008    -0.014     0.008    -0.062     0.037
   9       0.009     0.005    -0.013    -0.003    -0.044     0.029
  10       0.005     0.012    -0.017     0.008     0.053    -0.035
  11       0.003     0.007    -0.010     0.002    -0.060     0.043
  12       0.004     0.008    -0.012     0.008     0.058    -0.036
  13       0.009     0.004    -0.013    -0.002    -0.044     0.027
  14       0.006     0.011    -0.018     0.009    -0.053     0.035
  15       0.004     0.007    -0.011     0.006     0.050    -0.033
  16       0.031    -0.011    -0.021    -0.024     0.013    -0.016
  17       0.005     0.009    -0.014     0.006     0.050    -0.034
  18       0.003     0.012    -0.015     0.006     0.051    -0.031
  19      -0.005     0.018    -0.014     0.017     0.061    -0.037
  20       0.004     0.012    -0.016     0.007    -0.055     0.033
  21       0.022     0.003    -0.026    -0.021     0.015    -0.009
  22       0.000     0.014    -0.014     0.005    -0.056     0.036
  23       0.005     0.006    -0.011     0.000    -0.049     0.031
  24       0.002     0.010    -0.012     0.006     0.050    -0.030
  25       0.010     0.001    -0.011     0.002    -0.057     0.037
  26       0.004     0.010    -0.014     0.017     0.052    -0.042
  27       0.005     0.005    -0.010    -0.001    -0.049     0.032
  28       0.002     0.010    -0.012     0.007    -0.049     0.031
  29       0.004     0.014    -0.017     0.006     0.055    -0.032
  30       0.017    -0.005    -0.012    -0.026     0.018    -0.004
  31       0.003     0.011    -0.014     0.008     0.052    -0.033
  32       0.004     0.010    -0.013     0.008     0.051    -0.033
  33       0.270    -0.033    -0.237     0.422    -0.241    -0.176
  34       0.301    -0.194    -0.106    -0.209     0.419    -0.172
  35       0.129    -0.085    -0.044    -0.222     0.434    -0.274
  36       0.137    -0.087    -0.050    -0.217    -0.436     0.272
  37      -0.158     0.348    -0.190     0.390     0.124     0.050
  38       0.142    -0.123    -0.019    -0.195    -0.456     0.254
  39       0.098     0.011    -0.109    -0.097     0.330    -0.208
  40       0.073     0.001    -0.075    -0.305     0.362    -0.303
  41      -0.370     0.429    -0.060     0.154     0.064     0.384
  42       0.085    -0.054    -0.031    -0.233    -0.423     0.299
  43      -0.010     0.018    -0.008     0.029     0.015    -0.010
  44      -0.001     0.040    -0.039     0.038     0.032    -0.017
  45       0.015     0.028    -0.043     0.012    -0.005     0.001
  46      -0.013     0.024    -0.011     0.046     0.009    -0.020
  47       0.014     0.029    -0.043     0.012     0.004    -0.002
  48       0.009     0.027    -0.036     0.015    -0.003     0.004
  49      -0.000     0.030    -0.030     0.047     0.018    -0.016
  50       0.010     0.027    -0.037     0.016    -0.001     0.004
```

At Ni7, atom 49 of the table, the tensor's principal values are 15.57, 18.19 and -33.76 V/Å². As 1 V/Å² is 10²⁰ V/m², Vzz = -3.376×10²¹ V/m², and η = |1.557 − (1.819)|/3.376 = 0.08. Its coupling is C_Q = eQVzz/h = 0.02418 × (162) × (-3.376) = -13.224 MHz. At Fe1 the Mössbauer line splits by (e|QVzz|/2)√(1 + η²/3) c/Eγ = (160×10⁻³¹ × 16.719×10²¹/2) × 1.003 × c/(14.41×10³) = 2.79 mm/s.

| Site | Atoms | Vzz (10²¹ V/m²) | η |
| --- | --- | --- | --- |
| O1 | 1 | +4.508 ± 0.243 | 0.94 ± 0.03 |
| O2 | 1 | +2.383 ± 0.132 | 0.96 ± <0.01 |
| O3 | 1 | +3.949 ± 0.165 | 0.67 ± 0.03 |
| O4 | 1 | +2.343 ± 0.128 | 0.79 ± 0.01 |
| F1 | 1 | -7.380 ± 0.612 | 0.47 ± 0.02 |
| F2 | 1 | -7.219 ± 0.597 | 0.57 ± 0.01 |
| F3 | 1 | -4.009 ± 0.199 | 0.82 ± 0.06 |
| F4 | 1 | -7.755 ± 0.598 | 0.53 ± 0.02 |
| F5 | 1 | -6.005 ± 0.555 | 0.81 ± 0.01 |
| F6 | 1 | -8.035 ± 0.670 | 0.59 ± 0.02 |
| F7 | 1 | -6.937 ± 0.536 | 0.61 ± 0.03 |
| F8 | 1 | -7.946 ± 0.676 | 0.69 ± 0.02 |
| F9 | 1 | -5.975 ± 0.557 | 0.79 ± <0.01 |
| F10 | 1 | -7.841 ± 0.663 | 0.62 ± 0.02 |
| F11 | 1 | -7.216 ± 0.605 | 0.59 ± 0.01 |
| F12 | 1 | +4.840 ± 0.402 | 0.80 ± <0.01 |
| F13 | 1 | -7.158 ± 0.593 | 0.60 ± 0.01 |
| F14 | 1 | -7.151 ± 0.590 | 0.57 ± 0.01 |
| F15 | 1 | -7.599 ± 0.598 | 0.44 ± 0.03 |
| F16 | 1 | -7.929 ± 0.658 | 0.61 ± 0.02 |
| F17 | 1 | -2.328 ± 0.094 | 0.66 ± 0.07 |
| F18 | 1 | -8.132 ± 0.650 | 0.37 ± 0.03 |
| F19 | 1 | -6.854 ± 0.620 | 0.85 ± 0.01 |
| F20 | 1 | -7.208 ± 0.595 | 0.56 ± 0.01 |
| F21 | 1 | -7.263 ± 0.596 | 0.60 ± 0.04 |
| F22 | 1 | -7.340 ± 0.599 | 0.43 ± 0.02 |
| F23 | 1 | -6.901 ± 0.632 | 0.86 ± <0.01 |
| F24 | 1 | -7.274 ± 0.591 | 0.58 ± 0.01 |
| F25 | 1 | -7.858 ± 0.663 | 0.62 ± 0.02 |
| F26 | 1 | +5.772 ± 0.459 | 0.57 ± 0.01 |
| F27 | 1 | -7.196 ± 0.596 | 0.56 ± 0.01 |
| F28 | 1 | -7.320 ± 0.600 | 0.55 ± 0.01 |
| Fe1 | 1 | +16.719 ± 1.610 | 0.14 ± 0.01 |
| Fe2 | 1 | +18.760 ± 2.055 | 0.09 ± 0.01 |
| Fe3 | 1 | +17.658 ± 1.779 | 0.21 ± 0.01 |
| Fe4 | 1 | +17.581 ± 1.775 | 0.23 ± 0.01 |
| Fe5 | 1 | +15.325 ± 1.559 | 0.57 ± 0.02 |
| Fe6 | 1 | +17.227 ± 1.619 | 0.22 ± 0.02 |
| Fe7 | 1 | +11.965 ± 1.008 | 0.52 ± 0.07 |
| Fe8 | 1 | +18.520 ± 1.973 | 0.09 ± 0.02 |
| Fe9 | 1 | +15.558 ± 1.090 | 0.31 ± 0.02 |
| Fe10 | 1 | +17.287 ± 1.684 | 0.21 ± 0.01 |
| Ni1 | 1 | -1.944 ± 0.041 | 0.17 ± 0.04 |
| Ni2 | 1 | -3.205 ± 0.056 | 0.31 ± 0.03 |
| Ni3 | 1 | -0.654 ± 0.003 | 0.98 ± 0.01 |
| Ni4 | 1 | +2.262 ± 0.040 | 0.90 ± <0.01 |
| Ni5 | 1 | +0.377 ± 0.013 | 0.82 ± 0.02 |
| Ni6 | 1 | -0.642 ± 0.101 | 0.21 ± 0.01 |
| Ni7 | 1 | -3.376 ± 0.115 | 0.08 ± 0.04 |
| Ni8 | 1 | -0.695 ± 0.027 | 0.58 ± 0.08 |

| Site | Nucleus | C_Q (MHz) | Lines with no applied or hyperfine field (MHz) |
| --- | --- | --- | --- |
| O1 | ¹⁷O | -2.79 ± 0.15 | 0.71, 0.75 |
| O2 | ¹⁷O | -1.47 ± 0.08 | 0.38, 0.39 |
| O3 | ¹⁷O | -2.44 ± 0.10 | 0.51, 0.68 |
| O4 | ¹⁷O | -1.45 ± 0.08 | 0.33, 0.40 |
| Ni1 | ⁶¹Ni | -7.62 ± 0.16 | 3.83 |
| Ni2 | ⁶¹Ni | -12.55 ± 0.22 | 6.37 |
| Ni3 | ⁶¹Ni | -2.56 ± 0.01 | 1.47 |
| Ni4 | ⁶¹Ni | +8.86 ± 0.16 | 5.00 |
| Ni5 | ⁶¹Ni | +1.48 ± 0.05 | 0.82 |
| Ni6 | ⁶¹Ni | -2.51 ± 0.39 | 1.27 |
| Ni7 | ⁶¹Ni | -13.22 ± 0.45 | 6.62 |
| Ni8 | ⁶¹Ni | -2.72 ± 0.10 | 1.43 |

| Site | Nucleus | Quadrupole splitting (mm/s) |
| --- | --- | --- |
| Fe1 | ⁵⁷Fe | 2.79 ± 0.27 |
| Fe2 | ⁵⁷Fe | 3.13 ± 0.34 |
| Fe3 | ⁵⁷Fe | 2.96 ± 0.30 |
| Fe4 | ⁵⁷Fe | 2.95 ± 0.30 |
| Fe5 | ⁵⁷Fe | 2.68 ± 0.28 |
| Fe6 | ⁵⁷Fe | 2.89 ± 0.27 |
| Fe7 | ⁵⁷Fe | 2.08 ± 0.19 |
| Fe8 | ⁵⁷Fe | 3.09 ± 0.33 |
| Fe9 | ⁵⁷Fe | 2.63 ± 0.19 |
| Fe10 | ⁵⁷Fe | 2.90 ± 0.29 |

A contact field is the valence coupling A_tot and the core's A_1c together. The table's values are r²SCAN's, but for its last column. At Fe7 the field is (2.111 + (-3.339)) × 28.000 = -34.38 T. A negative field opposes the cell's net magnetic moment. Moments are those inside a sphere round each atom.

| Site | Moment (μB) | Valence part (T) | Core part (T) | Contact field (T) | Largest dipolar part (T) | Contact field in LAK (T) |
| --- | --- | --- | --- | --- | --- | --- |
| O1 | +0.228 | +20.83 | -2.74 | +18.09 ± 0.98 | -1.18 | +19.07 |
| O2 | +0.241 | +21.78 | -2.94 | +18.84 ± 1.20 | -0.90 | +20.05 |
| O3 | +0.224 | +20.19 | -2.69 | +17.50 ± 0.98 | +0.96 | +18.48 |
| O4 | +0.234 | +21.39 | -2.83 | +18.56 ± 1.34 | -0.94 | +19.91 |
| F1 | +0.083 | +12.04 | -1.32 | +10.72 ± 0.45 | -2.16 | +11.17 |
| F2 | +0.088 | +12.04 | -1.40 | +10.64 ± 0.81 | -1.71 | +11.45 |
| F3 | +0.089 | +12.24 | -1.46 | +10.78 ± 0.34 | +1.15 | +11.12 |
| F4 | +0.085 | +11.84 | -1.34 | +10.50 ± 0.76 | -2.11 | +11.26 |
| F5 | +0.089 | +12.57 | -1.40 | +11.17 ± 0.92 | -1.43 | +12.10 |
| F6 | +0.081 | +11.26 | -1.29 | +9.97 ± 0.34 | -2.01 | +10.30 |
| F7 | +0.086 | +12.12 | -1.34 | +10.78 ± 0.95 | -1.97 | +11.73 |
| F8 | +0.082 | +11.54 | -1.29 | +10.25 ± 0.34 | -2.09 | +10.58 |
| F9 | +0.089 | +12.57 | -1.40 | +11.17 ± 0.95 | -1.39 | +12.12 |
| F10 | +0.080 | +11.17 | -1.29 | +9.88 ± 0.34 | -2.00 | +10.22 |
| F11 | +0.089 | +12.21 | -1.43 | +10.78 ± 0.81 | -1.75 | +11.59 |
| F12 | +0.087 | +12.91 | -1.40 | +11.51 ± 0.31 | +1.32 | +11.82 |
| F13 | +0.086 | +11.93 | -1.37 | +10.56 ± 0.76 | -1.77 | +11.31 |
| F14 | +0.087 | +12.01 | -1.40 | +10.61 ± 0.81 | -1.79 | +11.42 |
| F15 | +0.078 | +11.56 | -1.23 | +10.33 ± 0.39 | -2.28 | +10.72 |
| F16 | +0.081 | +11.28 | -1.29 | +10.00 ± 0.34 | -2.01 | +10.33 |
| F17 | +0.104 | +14.00 | -1.71 | +12.29 ± 0.70 | +0.92 | +12.99 |
| F18 | +0.084 | +11.06 | -1.34 | +9.72 ± 0.64 | -1.99 | +10.36 |
| F19 | +0.081 | +11.70 | -1.29 | +10.42 ± 0.45 | -1.65 | +10.86 |
| F20 | +0.089 | +12.18 | -1.40 | +10.78 ± 0.81 | -1.73 | +11.59 |
| F21 | +0.087 | +11.65 | -1.37 | +10.28 ± 0.78 | +1.87 | +11.06 |
| F22 | +0.082 | +12.15 | -1.29 | +10.86 ± 0.45 | -2.11 | +11.31 |
| F23 | +0.081 | +11.73 | -1.29 | +10.44 ± 0.48 | -1.64 | +10.92 |
| F24 | +0.088 | +12.04 | -1.40 | +10.64 ± 0.81 | -1.74 | +11.45 |
| F25 | +0.079 | +11.09 | -1.26 | +9.83 ± 0.34 | -2.00 | +10.16 |
| F26 | +0.087 | +12.10 | -1.40 | +10.70 ± 0.31 | +1.17 | +11.00 |
| F27 | +0.089 | +12.10 | -1.43 | +10.67 ± 0.81 | -1.87 | +11.48 |
| F28 | +0.088 | +12.04 | -1.40 | +10.64 ± 0.78 | -1.84 | +11.42 |
| Fe1 | +3.433 | +59.78 | -90.89 | -31.11 ± 4.76 | +18.59 | -26.35 |
| Fe2 | +3.460 | +55.72 | -91.76 | -36.04 ± 5.40 | +18.22 | -30.63 |
| Fe3 | +3.461 | +55.22 | -91.87 | -36.65 ± 5.35 | +18.22 | -31.30 |
| Fe4 | +3.461 | +55.44 | -91.87 | -36.43 ± 5.35 | +18.19 | -31.08 |
| Fe5 | +3.403 | +55.89 | -90.58 | -34.69 ± 4.34 | +16.08 | -30.35 |
| Fe6 | +3.460 | +55.72 | -91.84 | -36.12 ± 5.43 | +18.26 | -30.69 |
| Fe7 | +3.474 | +59.11 | -93.49 | -34.38 ± 4.48 | +12.67 | -29.90 |
| Fe8 | +3.460 | +55.72 | -91.76 | -36.04 ± 5.32 | +18.28 | -30.72 |
| Fe9 | +3.433 | +61.85 | -90.94 | -29.09 ± 4.96 | +18.60 | -24.14 |
| Fe10 | +3.460 | +55.52 | -91.84 | -36.32 ± 5.49 | +18.29 | -30.83 |
| Ni1 | +1.709 | +36.76 | -54.49 | -17.72 ± 7.56 | -1.16 | -25.28 |
| Ni2 | +1.718 | +38.64 | -54.60 | -15.96 ± 7.48 | -2.02 | -23.44 |
| Ni3 | +1.767 | +37.86 | -55.97 | -18.12 ± 7.03 | -1.32 | -25.14 |
| Ni4 | +1.756 | +41.80 | -55.44 | -13.64 ± 7.34 | +1.67 | -20.97 |
| Ni5 | +1.768 | +37.66 | -56.00 | -18.34 ± 7.06 | -1.33 | -25.40 |
| Ni6 | +1.767 | +38.00 | -55.97 | -17.98 ± 7.14 | -1.15 | -25.12 |
| Ni7 | +1.717 | +36.99 | -54.66 | -17.67 ± 7.36 | +2.01 | -25.03 |
| Ni8 | +1.766 | +37.94 | -55.94 | -18.00 ± 7.08 | -1.13 | -25.09 |

### Fe5Ni4O2F14, polymorph F1, ordering F1-718

Within 0.02 Å its space group is P1, and its cell of 50 atoms has these vectors in Å, which fix x, y and z: a₁ = (5.8299, 0.0418, 0.0012); a₂ = (-2.4664, 5.3234, 0.0085); a₃ = (-0.2768, -2.0352, 18.1915). Each atom's number in VASP's tables for this cell (a supercell has its own), its site and its fractional coordinates are:

```
  1 O1    0.61090 0.52192 0.43859
  2 O2    0.35985 0.43644 0.56930
  3 O3    0.14559 0.08113 0.43576
  4 O4    0.83840 0.88601 0.56239
  5 F1    0.01720 0.29595 0.69958
  6 F2    0.36872 0.53715 0.82394
  7 F3    0.81535 0.41086 0.56170
  8 F4    0.98002 0.22679 0.31155
  9 F5    0.93778 0.12681 0.06859
 10 F6    0.07386 0.38524 0.94636
 11 F7    0.02959 0.79948 0.68576
 12 F8    0.97310 0.71615 0.29933
 13 F9    0.61897 0.47370 0.17592
 14 F10   0.08862 0.88125 0.93008
 15 F11   0.86266 0.51457 0.80683
 16 F12   0.15563 0.55446 0.44497
 17 F13   0.13493 0.48428 0.19047
 18 F14   0.91433 0.60570 0.05328
 19 F15   0.54122 0.81469 0.69970
 20 F16   0.87346 0.03097 0.82271
 21 F17   0.33462 0.93603 0.55842
 22 F18   0.47870 0.70336 0.31661
 23 F19   0.41859 0.61096 0.06878
 24 F20   0.59877 0.90244 0.94791
 25 F21   0.52127 0.30118 0.68743
 26 F22   0.47082 0.20098 0.30037
 27 F23   0.14737 0.98545 0.17447
 28 F24   0.58184 0.38633 0.93096
 29 F25   0.38110 0.03259 0.80772
 30 F26   0.65588 0.03639 0.44512
 31 F27   0.64091 0.98147 0.19150
 32 F28   0.43450 0.12125 0.05328
 33 Fe1   0.01876 0.23227 0.52258
 34 Fe2   0.72927 0.70830 0.87659
 35 Fe3   0.20363 0.66422 0.75244
 36 Fe4   0.95383 0.74566 0.47285
 37 Fe5   0.79977 0.35219 0.24469
 38 Fe6   0.25704 0.75474 0.00090
 39 Fe7   0.78281 0.80202 0.12177
 40 Fe8   0.22741 0.20923 0.87701
 41 Fe9   0.16745 0.12222 0.62700
 42 Fe10  0.30756 0.84140 0.24676
 43 Ni1   0.31891 0.37839 0.36772
 44 Ni2   0.27868 0.29893 0.12171
 45 Ni3   0.68188 0.61610 0.63421
 46 Ni4   0.49566 0.73095 0.50801
 47 Ni5   0.83432 0.90620 0.36658
 48 Ni6   0.69976 0.16284 0.75370
 49 Ni7   0.48428 0.23748 0.49584
 50 Ni8   0.75437 0.25490 0.00026
```

| Site | Atoms in the cell | Neighbours (within 1.2 times either atom's nearest, as they are or scaled by covalent radii, with no atom but hydrogen between; a cation among anions lists only those) |
| --- | --- | --- |
| O1 | 1 | 1 Fe at 1.94 Å; 3 Ni at 1.94–2.00 Å |
| O2 | 1 | 2 Fe at 1.98–2.11 Å; 3 Ni at 2.03–2.03 Å |
| O3 | 1 | 2 Fe at 2.01–2.04 Å; 3 Ni at 2.02–2.14 Å |
| O4 | 1 | 3 Fe at 2.01–2.10 Å; 2 Ni at 2.02–2.07 Å |
| F1 | 1 | 1 Ni at 2.01 Å; 2 Fe at 2.02–2.10 Å |
| F2 | 1 | 3 Fe at 1.98–2.09 Å |
| F3 | 1 | 1 Fe at 1.98 Å; 2 Ni at 2.07–2.08 Å |
| F4 | 1 | 1 Fe at 1.98 Å; 2 Ni at 2.02–2.08 Å |
| F5 | 1 | 2 Ni at 2.00–2.02 Å; 1 Fe at 2.08 Å |
| F6 | 1 | 2 Fe at 2.01–2.12 Å; 1 Ni at 2.01 Å |
| F7 | 1 | 2 Fe at 1.99–2.13 Å; 1 Ni at 2.03 Å |
| F8 | 1 | 1 Ni at 1.98 Å; 2 Fe at 2.07–2.09 Å |
| F9 | 1 | 2 Fe at 1.99–2.11 Å; 1 Ni at 2.01 Å |
| F10 | 1 | 3 Fe at 1.98–2.09 Å |
| F11 | 1 | 2 Fe at 2.01–2.12 Å; 1 Ni at 2.02 Å |
| F12 | 1 | 1 Fe at 1.98 Å; 2 Ni at 2.08–2.13 Å; 1 Fe at 2.35 Å |
| F13 | 1 | 1 Ni at 2.00 Å; 2 Fe at 2.07–2.09 Å |
| F14 | 1 | 2 Fe at 1.99–2.11 Å; 1 Ni at 2.01 Å |
| F15 | 1 | 2 Ni at 2.01 Å; 1 Fe at 2.09 Å |
| F16 | 1 | 1 Ni at 2.00 Å; 2 Fe at 2.07–2.08 Å |
| F17 | 1 | 2 Ni at 1.98–2.08 Å; 1 Fe at 2.09 Å; 1 Fe at 2.48 Å |
| F18 | 1 | 1 Fe at 2.03 Å; 2 Ni at 2.06–2.07 Å |
| F19 | 1 | 2 Fe at 1.99–2.11 Å; 1 Ni at 2.02 Å |
| F20 | 1 | 2 Fe at 2.01–2.11 Å; 1 Ni at 2.02 Å |
| F21 | 1 | 2 Ni at 2.01–2.04 Å; 1 Fe at 2.12 Å |
| F22 | 1 | 1 Ni at 1.99 Å; 2 Fe at 2.06–2.08 Å |
| F23 | 1 | 1 Ni at 2.02 Å; 2 Fe at 2.04–2.11 Å |
| F24 | 1 | 1 Ni at 2.00 Å; 2 Fe at 2.07–2.08 Å |
| F25 | 1 | 1 Ni at 2.01 Å; 2 Fe at 2.01–2.12 Å |
| F26 | 1 | 3 Ni at 2.01–2.11 Å; 1 Fe at 2.32 Å |
| F27 | 1 | 3 Fe at 1.98–2.11 Å |
| F28 | 1 | 2 Ni at 2.01–2.01 Å; 1 Fe at 2.09 Å |
| Fe1 | 1 | 3 O at 1.98–2.07 Å; 3 F at 1.98–2.35 Å |
| Fe2 | 1 | 6 F at 2.01–2.09 Å |
| Fe3 | 1 | 6 F at 1.98–2.12 Å |
| Fe4 | 1 | 3 O at 1.94–2.01 Å; 1 F at 1.98 Å; 1 F at 2.48 Å |
| Fe5 | 1 | 6 F at 1.98–2.11 Å |
| Fe6 | 1 | 6 F at 1.98–2.12 Å |
| Fe7 | 1 | 6 F at 1.98–2.11 Å |
| Fe8 | 1 | 6 F at 2.01–2.09 Å |
| Fe9 | 1 | 4 F at 2.02–2.13 Å; 2 O at 2.10–2.11 Å |
| Fe10 | 1 | 6 F at 2.03–2.09 Å |
| Ni1 | 1 | 2 O at 1.96–2.14 Å; 4 F at 1.99–2.13 Å |
| Ni2 | 1 | 6 F at 2.00–2.02 Å |
| Ni3 | 1 | 4 F at 2.01–2.08 Å; 2 O at 2.03–2.07 Å |
| Ni4 | 1 | 3 F at 1.98–2.11 Å; 3 O at 2.00–2.03 Å |
| Ni5 | 1 | 4 F at 1.98–2.08 Å; 1 O at 2.02 Å |
| Ni6 | 1 | 6 F at 2.00–2.02 Å |
| Ni7 | 1 | 3 O at 1.94–2.05 Å; 3 F at 2.01–2.08 Å |
| Ni8 | 1 | 6 F at 2.00–2.02 Å |

The main run is in r²SCAN+U, on a 5×5×2 mesh of k-points. Its settings, its last cycles and its gradients are:

```
ENCUT = 600
LASPH = True
EDIFF = 9.999999999999999e-06
ISMEAR = 0
SIGMA = 0.03
ISPIN = 2
LDAU = True
LDAUL = -1 -1 2 2
LDAUU = 0.0 0.0 2.0 2.5
METAGGA = R2SCAN
LEFG = True
LHYPERFINE = True
NGYROMAG = 1 1 1 1

       N       E                     dE             d eps       ncg     rms          rms(c)
DAV:  57    -0.463210948342E+03    0.16991E-03   -0.54743E-04 47655   0.216E-01    0.161E-01
DAV:  58    -0.463210994228E+03   -0.45886E-04   -0.90809E-05 44610   0.651E-02    0.164E-01
DAV:  59    -0.463210995602E+03   -0.13742E-05   -0.15849E-05 29745   0.306E-02
   1 F= -.46321100E+03 E0= -.46321100E+03  d E =-.370762E-11  mag=    55.9999

Electric field gradients (V/A^2)
---------------------------------------------------------------------
 ion       V_xx      V_yy      V_zz      V_xy      V_xz      V_yz
---------------------------------------------------------------------
   1      -2.060    14.284   -12.223    17.749     4.504     7.146
   2     -13.826    22.867    -9.041    20.928     3.057    -2.834
   3      -9.535     4.936     4.599    33.658    16.222    -2.760
   4     -10.722     8.364     2.358    33.736     9.969    -1.847
   5       7.078     6.599   -13.677    16.514   -56.517    26.710
   6       5.396     7.851   -13.246     1.187    46.673   -28.984
   7      29.602   -23.244    -6.357   -16.379   -17.253    42.801
   8      11.616    15.120   -26.735    16.855    55.622   -32.185
   9      16.293     8.404   -24.697    11.004    61.444   -28.962
  10      12.253     7.785   -20.038    15.448   -55.639    25.122
  11      11.778    13.670   -25.448    12.602    51.004   -28.718
  12       8.226     3.574   -11.801    -5.568   -53.025    34.270
  13      10.711     8.430   -19.140    16.108    54.832   -23.978
  14       6.266     7.682   -13.948     0.226    46.526   -28.931
  15      -4.216    24.265   -20.048     7.268   -46.379    38.310
  16      30.894   -19.357   -11.537   -14.287   -15.931    21.127
  17       8.841     5.907   -14.748    -1.845   -50.777    37.014
  18      -3.352    24.615   -21.264     5.767   -46.292    39.091
  19       0.927    23.654   -24.581     2.568   -53.788    41.995
  20       7.673     8.496   -16.168    -1.580    53.624   -33.706
  21       5.498     4.102    -9.601   -33.799   -46.271     6.801
  22       5.065    24.430   -29.494    23.862    52.452   -31.926
  23      -3.070    25.309   -22.238     6.085    45.925   -38.542
  24      -5.139    24.604   -19.465     6.417   -46.390    38.091
  25       5.210    23.451   -28.661     6.967    53.705   -34.953
  26       7.883     8.577   -16.459    -1.371   -54.127    28.503
  27      -4.944    24.680   -19.736     5.698    46.962   -38.484
  28       7.870     8.261   -16.131    -1.570    53.396   -33.686
  29      12.308     7.256   -19.564    14.436   -55.588    25.650
  30       8.741    -6.074    -2.667   -16.647   -50.314     6.413
  31       4.799     9.091   -13.890    -0.145   -47.247    25.981
  32      16.257     8.649   -24.906    11.715   -61.335    28.848
  33      24.183    33.323   -57.506    94.754    67.606    38.468
  34      15.077    -8.343    -6.734   -82.320  -101.384    91.076
  35      21.488   -27.604     6.116   -53.845   113.926   -69.297
  36      17.318     1.105   -18.423   -27.964   -71.474    45.944
  37      47.029   -42.467    -4.563   -63.485   118.558   -56.718
  38      15.613   -20.328     4.714   -56.839   107.309   -79.816
  39      17.829   -21.904     4.075   -56.920  -107.625    79.363
  40      61.633   -47.746   -13.887   -64.980  -124.435    52.715
  41      50.730    -8.063   -42.667   -48.835  -110.063    63.216
  42       8.913   -10.501     1.588   -87.347   105.806   -98.577
  43     -11.678    16.223    -4.545   -20.700   -36.072   -12.071
  44      -4.181     4.479    -0.298     1.319     5.381    -7.842
  45       1.805    -1.940     0.135   -14.193   -13.830     4.475
  46      -4.256     7.800    -3.544    13.683    16.247   -18.302
  47      -3.972    -1.996     5.968   -18.389   -11.368    -9.428
  48      -1.270     1.422    -0.153     2.959    -7.424     4.859
  49      16.920   -15.812    -1.108     4.223     9.987    18.603
  50      -3.647     3.918    -0.271     1.117    -5.063     7.060
```

For an error bar it is repeated in LAK+U, on a 5×5×2 mesh of k-points. Its settings, its last cycles and its gradients are:

```
ENCUT = 600
LASPH = True
EDIFF = 1.4999999999999999e-05
ISMEAR = 0
SIGMA = 0.03
ISPIN = 2
LDAU = True
LDAUL = -1 -1 2 2
LDAUU = 0.0 0.0 2.0 2.5
METAGGA = LAK
LEFG = True
LHYPERFINE = True
NGYROMAG = 1 1 1 1

       N       E                     dE             d eps       ncg     rms          rms(c)
DAV:   3    -0.826010537720E+02    0.20882E-05   -0.21790E-06 25020   0.359E-02    0.627E-03
DAV:   4    -0.826010519688E+02    0.18032E-05   -0.20623E-06 24000   0.356E-02    0.494E-03
DAV:   5    -0.826010527613E+02   -0.79245E-06   -0.19041E-06 23640   0.251E-02
   1 F= -.82601053E+02 E0= -.82601053E+02  d E =-.119376E-99  mag=    56.0000

Electric field gradients (V/A^2)
---------------------------------------------------------------------
 ion       V_xx      V_yy      V_zz      V_xy      V_xz      V_yz
---------------------------------------------------------------------
   1      -0.766    13.527   -12.761    18.212     4.887     7.314
   2      -8.852    16.767    -7.915    23.222     5.939     5.073
   3     -10.984     5.376     5.608    28.881    12.236    -3.262
   4     -14.773    12.070     2.703    29.503     0.239    -6.990
   5       6.324    11.404   -17.729    20.995   -51.794    25.128
   6       5.596     7.586   -13.183     0.688    42.288   -26.479
   7      27.501   -22.781    -4.720   -16.491   -20.327    35.934
   8      11.028    14.815   -25.842    16.574    50.753   -29.421
   9      15.149     8.355   -23.504    10.530    55.670   -26.465
  10      11.263     7.628   -18.892    14.504   -50.527    23.249
  11      11.221    13.195   -24.415    14.173    50.275   -24.538
  12       8.399     3.846   -12.245    -5.981   -48.070    31.462
  13       9.868     8.072   -17.940    14.746    49.917   -22.175
  14       6.535     7.141   -13.676    -0.419    42.520   -26.335
  15      -3.549    22.636   -19.087     6.795   -42.246    34.366
  16      27.886   -17.843   -10.043   -16.459   -16.512    17.716
  17       8.368     5.519   -13.887    -1.474   -45.596    33.667
  18      -2.682    22.855   -20.173     5.097   -42.505    35.480
  19       1.424    21.515   -22.939     1.738   -50.040    38.067
  20       6.973     7.948   -14.921    -1.131    48.376   -30.009
  21       4.812     7.335   -12.147   -26.525   -40.542     5.784
  22       5.310    23.431   -28.741    23.253    47.984   -28.903
  23      -2.533    23.912   -21.379     5.741    42.060   -34.903
  24      -4.558    23.106   -18.547     6.131   -42.477    34.374
  25       3.725    24.290   -28.014     8.265    48.766   -36.286
  26       8.001     7.963   -15.963    -1.372   -49.217    25.208
  27      -4.302    23.017   -18.715     5.204    43.109   -34.813
  28       7.218     7.655   -14.873    -1.521    48.408   -30.473
  29      11.266     6.874   -18.140    13.107   -50.505    23.904
  30       9.456    -7.817    -1.638   -16.078   -47.075     7.202
  31       4.817     8.740   -13.557    -0.548   -43.008    23.324
  32      15.190     8.387   -23.577    10.757   -55.697    26.554
  33      24.380    -5.498   -18.882   -27.087   -81.147    36.513
  34      10.978    -0.253   -10.724   -77.258   -86.549    82.241
  35      19.873   -24.273     4.400   -51.047   101.549   -64.663
  36      27.361    -4.853   -22.508   -30.291   -69.137    35.179
  37      48.193   -40.476    -7.718   -57.510   107.313   -49.307
  38      14.371   -17.992     3.621   -53.635    95.693   -72.237
  39      16.265   -19.088     2.823   -53.651   -96.000    71.929
  40      64.875   -47.402   -17.473   -55.973  -110.266    41.640
  41     -21.742    84.479   -62.737    95.320    -8.192    16.073
  42       9.647    -2.167    -7.481   -82.243    90.401   -87.631
  43     -12.738    17.280    -4.542   -20.326   -35.449   -13.827
  44      -4.488     4.575    -0.087     1.588     4.870    -7.842
  45       0.924    -0.366    -0.558   -14.444   -16.492     4.291
  46      -1.682     4.842    -3.160    11.770    17.416   -17.171
  47      -5.040    -0.754     5.794   -17.526   -10.052   -11.440
  48      -2.572     2.343     0.229     2.344    -5.480     5.645
  49      19.205   -16.303    -2.902     5.218    13.454    17.715
  50      -3.985     4.012    -0.027     1.450    -4.688     7.090
```

In r²SCAN, every nucleus was given a gyromagnetic ratio of 1 MHz/T, so a coupling in MHz, times half of the cell's moment of 56.000 μB, is a field in tesla.

```
Fermi contact (isotropic) hyperfine coupling parameter (MHz)
 -------------------------------------------------------------
  ion      A_pw      A_1PS     A_1AE     A_1c      A_tot
 -------------------------------------------------------------
   1       0.129     0.129     0.662    -0.102     0.662
   2       0.143     0.142     0.773    -0.111     0.773
   3       0.126     0.125     0.721    -0.095     0.721
   4       0.140     0.139     0.788    -0.107     0.788
   5       0.082     0.082     0.448    -0.053     0.448
   6       0.079     0.079     0.446    -0.051     0.447
   7       0.080     0.079     0.423    -0.052     0.423
   8       0.070     0.070     0.381    -0.046     0.381
   9       0.071     0.071     0.398    -0.046     0.398
  10       0.077     0.077     0.426    -0.050     0.426
  11       0.075     0.075     0.411    -0.049     0.412
  12       0.071     0.071     0.423    -0.044     0.423
  13       0.078     0.078     0.429    -0.050     0.429
  14       0.079     0.079     0.446    -0.050     0.446
  15       0.077     0.077     0.425    -0.050     0.425
  16       0.092     0.092     0.508    -0.060     0.508
  17       0.072     0.072     0.413    -0.046     0.413
  18       0.078     0.077     0.428    -0.050     0.429
  19       0.073     0.073     0.415    -0.047     0.415
  20       0.072     0.072     0.416    -0.046     0.416
  21       0.076     0.076     0.425    -0.049     0.425
  22       0.071     0.071     0.388    -0.046     0.388
  23       0.078     0.078     0.427    -0.051     0.427
  24       0.077     0.077     0.426    -0.050     0.426
  25       0.069     0.069     0.374    -0.045     0.374
  26       0.076     0.076     0.442    -0.048     0.442
  27       0.076     0.076     0.422    -0.049     0.422
  28       0.073     0.073     0.416    -0.046     0.416
  29       0.078     0.078     0.428    -0.050     0.429
  30       0.077     0.077     0.438    -0.049     0.438
  31       0.079     0.078     0.444    -0.050     0.444
  32       0.071     0.071     0.397    -0.046     0.397
  33       1.932     1.932     2.124    -3.247     2.124
  34       1.951     1.952     1.977    -3.278     1.977
  35       1.954     1.954     1.988    -3.282     1.988
  36       1.997     1.997     2.177    -3.365     2.178
  37       1.951     1.952     1.989    -3.277     1.989
  38       1.953     1.953     1.983    -3.282     1.983
  39       1.953     1.953     1.980    -3.281     1.980
  40       1.951     1.951     1.978    -3.278     1.977
  41       2.020     2.020     2.124    -3.402     2.124
  42       1.952     1.952     1.972    -3.279     1.972
  43       1.232     1.233     1.495    -1.971     1.495
  44       1.249     1.250     1.351    -1.999     1.350
  45       1.237     1.237     1.442    -1.979     1.441
  46       1.221     1.222     1.416    -1.956     1.415
  47       1.171     1.172     1.102    -1.874     1.102
  48       1.249     1.250     1.357    -1.999     1.356
  49       1.210     1.210     1.267    -1.939     1.266
  50       1.249     1.250     1.353    -1.999     1.352

Dipolar hyperfine coupling parameters (MHz)
 ---------------------------------------------------------------------
  ion      A_xx      A_yy      A_zz      A_xy      A_xz      A_yz
 ---------------------------------------------------------------------
   1      -0.015     0.009     0.006     0.015    -0.011     0.022
   2      -0.025     0.017     0.008     0.014    -0.013    -0.006
   3      -0.008    -0.012     0.020     0.031    -0.003    -0.005
   4      -0.010     0.001     0.009     0.035     0.016     0.004
   5      -0.002     0.006    -0.004     0.012    -0.053     0.031
   6       0.005     0.007    -0.012     0.000     0.039    -0.024
   7       0.040    -0.020    -0.020    -0.023     0.002     0.038
   8       0.007     0.008    -0.015     0.006     0.050    -0.033
   9       0.007     0.011    -0.017     0.010     0.054    -0.031
  10       0.004     0.010    -0.015     0.012    -0.048     0.027
  11       0.002     0.006    -0.008     0.003     0.045    -0.034
  12       0.000     0.007    -0.007    -0.005    -0.044     0.035
  13       0.003     0.012    -0.014     0.013     0.046    -0.026
  14       0.006     0.006    -0.012     0.000     0.039    -0.025
  15       0.000     0.015    -0.015     0.010    -0.045     0.031
  16       0.033    -0.017    -0.016    -0.018    -0.006     0.011
  17       0.006     0.003    -0.009    -0.002    -0.047     0.030
  18      -0.001     0.013    -0.012     0.009    -0.043     0.029
  19       0.001     0.014    -0.015     0.006    -0.055     0.038
  20       0.005     0.005    -0.011    -0.001     0.048    -0.030
  21       0.022     0.002    -0.024    -0.041    -0.031     0.003
  22      -0.001     0.017    -0.016     0.007     0.047    -0.037
  23      -0.002     0.014    -0.013     0.010     0.043    -0.029
  24      -0.000     0.015    -0.015     0.008    -0.046     0.030
  25       0.006     0.009    -0.016     0.000     0.060    -0.031
  26      -0.001     0.004    -0.003    -0.001    -0.052     0.032
  27       0.000     0.014    -0.015     0.006     0.048    -0.031
  28       0.005     0.006    -0.011    -0.001     0.048    -0.030
  29       0.004     0.010    -0.014     0.011    -0.048     0.028
  30       0.020    -0.004    -0.016    -0.019    -0.026    -0.004
  31       0.004     0.008    -0.011     0.000    -0.040     0.024
  32       0.006     0.011    -0.017     0.010    -0.054     0.031
  33       0.097     0.114    -0.211     0.333     0.126     0.216
  34       0.059     0.001    -0.060    -0.276    -0.378     0.316
  35       0.098    -0.085    -0.012    -0.192     0.453    -0.287
  36       0.073     0.061    -0.134     0.012    -0.307     0.228
  37       0.190    -0.141    -0.049    -0.217     0.444    -0.236
  38       0.070    -0.052    -0.019    -0.205     0.438    -0.308
  39       0.075    -0.053    -0.022    -0.206    -0.438     0.306
  40       0.237    -0.150    -0.087    -0.213    -0.434     0.214
  41       0.119    -0.003    -0.116    -0.100    -0.326     0.209
  42       0.031     0.002    -0.032    -0.274     0.366    -0.320
  43       0.001    -0.006     0.005     0.036    -0.010     0.012
  44       0.015     0.038    -0.053     0.017    -0.007     0.007
  45      -0.006     0.025    -0.019     0.050    -0.016     0.015
  46       0.017     0.031    -0.048     0.029    -0.015     0.013
  47       0.046    -0.084     0.038    -0.001    -0.007     0.092
  48       0.018     0.036    -0.053     0.017     0.005    -0.007
  49       0.007     0.014    -0.021     0.027    -0.009     0.017
  50       0.016     0.038    -0.054     0.017     0.007    -0.005
```

In LAK, every nucleus was given a gyromagnetic ratio of 1 MHz/T, so a coupling in MHz, times half of the cell's moment of 56.000 μB, is a field in tesla.

```
Fermi contact (isotropic) hyperfine coupling parameter (MHz)
 -------------------------------------------------------------
  ion      A_pw      A_1PS     A_1AE     A_1c      A_tot
 -------------------------------------------------------------
   1       0.130     0.129     0.693    -0.101     0.694
   2       0.142     0.142     0.802    -0.109     0.803
   3       0.136     0.136     0.779    -0.104     0.779
   4       0.151     0.150     0.846    -0.116     0.846
   5       0.075     0.075     0.438    -0.047     0.438
   6       0.087     0.087     0.486    -0.056     0.486
   7       0.093     0.093     0.484    -0.062     0.484
   8       0.075     0.074     0.407    -0.049     0.407
   9       0.073     0.073     0.411    -0.047     0.411
  10       0.083     0.083     0.458    -0.054     0.458
  11       0.083     0.083     0.455    -0.054     0.455
  12       0.074     0.074     0.436    -0.046     0.436
  13       0.085     0.084     0.463    -0.055     0.463
  14       0.087     0.087     0.486    -0.056     0.486
  15       0.084     0.084     0.459    -0.055     0.459
  16       0.097     0.097     0.523    -0.064     0.523
  17       0.076     0.076     0.431    -0.048     0.431
  18       0.084     0.084     0.463    -0.055     0.463
  19       0.076     0.076     0.430    -0.048     0.430
  20       0.077     0.076     0.435    -0.049     0.435
  21       0.073     0.073     0.420    -0.046     0.420
  22       0.076     0.076     0.417    -0.050     0.418
  23       0.085     0.085     0.462    -0.055     0.462
  24       0.083     0.083     0.458    -0.054     0.458
  25       0.072     0.072     0.398    -0.047     0.398
  26       0.080     0.080     0.462    -0.051     0.462
  27       0.082     0.082     0.453    -0.053     0.453
  28       0.077     0.076     0.436    -0.049     0.436
  29       0.084     0.083     0.459    -0.054     0.459
  30       0.077     0.077     0.433    -0.049     0.433
  31       0.087     0.087     0.483    -0.056     0.483
  32       0.073     0.073     0.411    -0.047     0.411
  33       2.021     2.019     2.282    -3.386     2.285
  34       1.981     1.979     2.203    -3.313     2.205
  35       1.984     1.982     2.215    -3.320     2.217
  36       2.052     2.049     2.382    -3.439     2.385
  37       1.981     1.979     2.224    -3.314     2.226
  38       1.984     1.982     2.213    -3.319     2.215
  39       1.984     1.982     2.212    -3.320     2.214
  40       1.981     1.979     2.207    -3.313     2.209
  41       1.994     1.992     2.207    -3.337     2.209
  42       1.980     1.978     2.191    -3.313     2.193
  43       1.255     1.255     1.295    -2.015     1.295
  44       1.269     1.269     1.140    -2.038     1.140
  45       1.262     1.262     1.282    -2.025     1.282
  46       1.238     1.238     1.112    -1.989     1.112
  47       1.199     1.199     0.883    -1.925     0.884
  48       1.269     1.269     1.142    -2.039     1.142
  49       1.232     1.232     1.033    -1.981     1.033
  50       1.269     1.269     1.139    -2.038     1.139

Dipolar hyperfine coupling parameters (MHz)
 ---------------------------------------------------------------------
  ion      A_xx      A_yy      A_zz      A_xy      A_xz      A_yz
 ---------------------------------------------------------------------
   1      -0.010     0.009     0.001     0.022    -0.007     0.023
   2      -0.014     0.009     0.006     0.029    -0.004     0.008
   3      -0.014    -0.004     0.018     0.025    -0.007    -0.009
   4      -0.022     0.014     0.008     0.033    -0.004    -0.007
   5      -0.003     0.016    -0.013     0.020    -0.062     0.039
   6       0.007     0.007    -0.013    -0.001     0.044    -0.027
   7       0.039    -0.024    -0.015    -0.025    -0.010     0.031
   8       0.008     0.007    -0.015     0.005     0.053    -0.034
   9       0.004     0.013    -0.017     0.009     0.052    -0.034
  10       0.003     0.011    -0.014     0.009    -0.051     0.032
  11       0.002     0.010    -0.011     0.005     0.054    -0.037
  12       0.001     0.009    -0.011    -0.004    -0.045     0.036
  13       0.002     0.012    -0.014     0.010     0.049    -0.031
  14       0.008     0.006    -0.013    -0.002     0.044    -0.028
  15       0.003     0.013    -0.015     0.009    -0.051     0.031
  16       0.034    -0.018    -0.016    -0.027    -0.009     0.009
  17       0.006     0.004    -0.010     0.001    -0.047     0.031
  18       0.002     0.011    -0.013     0.008    -0.048     0.030
  19       0.003     0.012    -0.016     0.007    -0.058     0.037
  20       0.004     0.007    -0.011     0.001     0.048    -0.030
  21       0.023     0.007    -0.030    -0.036    -0.035     0.007
  22       0.000     0.016    -0.017     0.005     0.051    -0.039
  23       0.001     0.012    -0.014     0.009     0.048    -0.029
  24       0.002     0.013    -0.015     0.007    -0.051     0.030
  25       0.006     0.013    -0.019     0.006     0.062    -0.038
  26      -0.001     0.005    -0.004     0.001    -0.053     0.032
  27       0.003     0.012    -0.015     0.005     0.053    -0.031
  28       0.005     0.007    -0.012     0.001     0.049    -0.030
  29       0.003     0.010    -0.013     0.007    -0.050     0.032
  30       0.022    -0.008    -0.014    -0.019    -0.026    -0.001
  31       0.005     0.008    -0.013    -0.001    -0.045     0.027
  32       0.004     0.013    -0.017     0.009    -0.053     0.033
  33       0.110    -0.020    -0.091    -0.040    -0.332     0.213
  34       0.048     0.027    -0.075    -0.291    -0.360     0.319
  35       0.095    -0.079    -0.016    -0.200     0.446    -0.288
  36       0.103     0.051    -0.154     0.013    -0.318     0.213
  37       0.213    -0.148    -0.066    -0.219     0.441    -0.225
  38       0.067    -0.046    -0.021    -0.216     0.430    -0.309
  39       0.074    -0.049    -0.025    -0.216    -0.431     0.306
  40       0.272    -0.168    -0.105    -0.205    -0.429     0.193
  41      -0.095     0.324    -0.229     0.372    -0.036     0.081
  42       0.037     0.026    -0.063    -0.290     0.352    -0.315
  43       0.003    -0.009     0.006     0.035    -0.002     0.011
  44       0.014     0.035    -0.048     0.015    -0.007     0.007
  45      -0.006     0.025    -0.019     0.051    -0.016     0.013
  46       0.020     0.025    -0.045     0.022    -0.015     0.013
  47       0.046    -0.078     0.032     0.003    -0.007     0.091
  48       0.016     0.033    -0.049     0.016     0.006    -0.007
  49       0.003     0.017    -0.020     0.023    -0.009     0.010
  50       0.014     0.035    -0.049     0.015     0.007    -0.005
```

At Ni1, atom 43 of the table, the tensor's principal values are 21.12, 31.28 and -52.40 V/Å². As 1 V/Å² is 10²⁰ V/m², Vzz = -5.240×10²¹ V/m², and η = |2.112 − (3.128)|/5.240 = 0.19. Its coupling is C_Q = eQVzz/h = 0.02418 × (162) × (-5.240) = -20.528 MHz. At Fe1 the Mössbauer line splits by (e|QVzz|/2)√(1 + η²/3) c/Eγ = (160×10⁻³¹ × 15.058×10²¹/2) × 1.015 × c/(14.41×10³) = 2.54 mm/s.

| Site | Atoms | Vzz (10²¹ V/m²) | η |
| --- | --- | --- | --- |
| O1 | 1 | +2.745 ± 0.040 | 0.02 ± 0.03 |
| O2 | 1 | +3.239 ± 0.054 | 0.50 ± 0.06 |
| O3 | 1 | -4.130 ± 0.516 | 0.67 ± 0.10 |
| O4 | 1 | -3.828 ± 0.408 | 0.81 ± 0.08 |
| F1 | 1 | -7.294 ± 0.118 | 0.50 ± 0.17 |
| F2 | 1 | -5.981 ± 0.522 | 0.72 ± <0.01 |
| F3 | 1 | -5.846 ± 0.680 | 0.81 ± 0.16 |
| F4 | 1 | -8.003 ± 0.592 | 0.30 ± 0.03 |
| F5 | 1 | -7.925 ± 0.664 | 0.56 ± 0.02 |
| F6 | 1 | -7.257 ± 0.597 | 0.49 ± 0.02 |
| F7 | 1 | -7.219 ± 0.262 | 0.35 ± <0.01 |
| F8 | 1 | +6.431 ± 0.540 | 1.00 ± 0.01 |
| F9 | 1 | -7.145 ± 0.599 | 0.48 ± 0.01 |
| F10 | 1 | -5.948 ± 0.510 | 0.75 ± 0.01 |
| F11 | 1 | -7.166 ± 0.627 | 0.50 ± 0.02 |
| F12 | 1 | +4.321 ± 0.107 | 0.71 ± 0.18 |
| F13 | 1 | -6.659 ± 0.623 | 0.84 ± 0.01 |
| F14 | 1 | -7.182 ± 0.593 | 0.54 ± 0.01 |
| F15 | 1 | -7.925 ± 0.633 | 0.58 ± 0.01 |
| F16 | 1 | -6.803 ± 0.660 | 0.80 ± 0.02 |
| F17 | 1 | +6.143 ± 0.990 | 0.78 ± 0.09 |
| F18 | 1 | -8.232 ± 0.595 | 0.05 ± 0.02 |
| F19 | 1 | -7.176 ± 0.575 | 0.52 ± 0.02 |
| F20 | 1 | -7.115 ± 0.586 | 0.53 ± 0.02 |
| F21 | 1 | -7.847 ± 0.307 | 0.39 ± 0.02 |
| F22 | 1 | -6.615 ± 0.602 | 0.78 ± 0.01 |
| F23 | 1 | -7.164 ± 0.592 | 0.54 ± 0.01 |
| F24 | 1 | -6.778 ± 0.629 | 0.80 ± <0.01 |
| F25 | 1 | -7.218 ± 0.614 | 0.51 ± 0.01 |
| F26 | 1 | +5.804 ± 0.227 | 0.67 ± 0.08 |
| F27 | 1 | -5.883 ± 0.520 | 0.73 ± <0.01 |
| F28 | 1 | -7.946 ± 0.668 | 0.55 ± 0.01 |
| Fe1 | 1 | +15.058 ± 4.630 | 0.30 ± 0.30 |
| Fe2 | 1 | +18.392 ± 1.965 | 0.13 ± 0.01 |
| Fe3 | 1 | +16.677 ± 1.501 | 0.26 ± 0.02 |
| Fe4 | 1 | +9.943 ± 0.329 | 0.61 ± 0.08 |
| Fe5 | 1 | +17.571 ± 1.598 | 0.15 ± <0.01 |
| Fe6 | 1 | +16.728 ± 1.582 | 0.26 ± 0.02 |
| Fe7 | 1 | +16.759 ± 1.588 | 0.26 ± 0.02 |
| Fe8 | 1 | +18.406 ± 1.970 | 0.16 ± 0.01 |
| Fe9 | 1 | +15.844 ± 1.749 | 0.55 ± 0.31 |
| Fe10 | 1 | +19.512 ± 2.145 | 0.09 ± <0.01 |
| Ni1 | 1 | -5.240 ± 0.041 | 0.19 ± 0.08 |
| Ni2 | 1 | +1.063 ± 0.001 | 0.96 ± 0.05 |
| Ni3 | 1 | +2.254 ± 0.179 | 0.53 ± 0.09 |
| Ni4 | 1 | -3.280 ± 0.126 | 0.31 ± 0.11 |
| Ni5 | 1 | -2.783 ± 0.039 | 0.13 ± 0.02 |
| Ni6 | 1 | -1.066 ± 0.128 | 0.38 ± 0.21 |
| Ni7 | 1 | -2.857 ± 0.071 | 0.77 ± 0.20 |
| Ni8 | 1 | +0.958 ± 0.002 | 0.99 ± 0.02 |

| Site | Nucleus | C_Q (MHz) | Lines with no applied or hyperfine field (MHz) |
| --- | --- | --- | --- |
| O1 | ¹⁷O | -1.70 ± 0.02 | 0.26, 0.51 |
| O2 | ¹⁷O | -2.01 ± 0.03 | 0.37, 0.58 |
| O3 | ¹⁷O | +2.56 ± 0.32 | 0.54, 0.71 |
| O4 | ¹⁷O | +2.37 ± 0.25 | 0.55, 0.65 |
| Ni1 | ⁶¹Ni | -20.53 ± 0.16 | 10.33 |
| Ni2 | ⁶¹Ni | +4.17 ± 0.01 | 2.38 |
| Ni3 | ⁶¹Ni | +8.83 ± 0.70 | 4.61 |
| Ni4 | ⁶¹Ni | -12.85 ± 0.50 | 6.52 |
| Ni5 | ⁶¹Ni | -10.90 ± 0.15 | 5.47 |
| Ni6 | ⁶¹Ni | -4.18 ± 0.50 | 2.14 |
| Ni7 | ⁶¹Ni | -11.19 ± 0.28 | 6.12 |
| Ni8 | ⁶¹Ni | +3.75 ± 0.01 | 2.16 |

| Site | Nucleus | Quadrupole splitting (mm/s) |
| --- | --- | --- |
| Fe1 | ⁵⁷Fe | 2.54 ± 0.71 |
| Fe2 | ⁵⁷Fe | 3.07 ± 0.33 |
| Fe3 | ⁵⁷Fe | 2.81 ± 0.26 |
| Fe4 | ⁵⁷Fe | 1.75 ± 0.08 |
| Fe5 | ⁵⁷Fe | 2.93 ± 0.27 |
| Fe6 | ⁵⁷Fe | 2.82 ± 0.27 |
| Fe7 | ⁵⁷Fe | 2.82 ± 0.27 |
| Fe8 | ⁵⁷Fe | 3.08 ± 0.33 |
| Fe9 | ⁵⁷Fe | 2.77 ± 0.40 |
| Fe10 | ⁵⁷Fe | 3.25 ± 0.36 |

A contact field is the valence coupling A_tot and the core's A_1c together. The table's values are r²SCAN's, but for its last column. At Fe9 the field is (2.124 + (-3.402)) × 28.000 = -35.78 T. A negative field opposes the cell's net magnetic moment. Moments are those inside a sphere round each atom.

| Site | Moment (μB) | Valence part (T) | Core part (T) | Contact field (T) | Largest dipolar part (T) | Contact field in LAK (T) |
| --- | --- | --- | --- | --- | --- | --- |
| O1 | +0.227 | +18.54 | -2.86 | +15.68 ± 0.92 | -0.93 | +16.60 |
| O2 | +0.250 | +21.64 | -3.11 | +18.54 ± 0.90 | -0.90 | +19.43 |
| O3 | +0.219 | +20.19 | -2.66 | +17.53 ± 1.37 | -1.15 | +18.90 |
| O4 | +0.244 | +22.06 | -3.00 | +19.07 ± 1.37 | -1.17 | +20.44 |
| F1 | +0.093 | +12.54 | -1.48 | +11.06 ± 0.11 | -1.92 | +10.95 |
| F2 | +0.089 | +12.52 | -1.43 | +11.09 ± 0.95 | -1.40 | +12.04 |
| F3 | +0.090 | +11.84 | -1.46 | +10.39 ± 1.43 | -1.71 | +11.82 |
| F4 | +0.080 | +10.67 | -1.29 | +9.38 ± 0.64 | -1.88 | +10.02 |
| F5 | +0.080 | +11.14 | -1.29 | +9.86 ± 0.34 | -2.01 | +10.19 |
| F6 | +0.087 | +11.93 | -1.40 | +10.53 ± 0.78 | -1.83 | +11.31 |
| F7 | +0.086 | +11.54 | -1.37 | +10.16 ± 1.06 | -1.69 | +11.23 |
| F8 | +0.079 | +11.84 | -1.23 | +10.61 ± 0.31 | +1.60 | +10.92 |
| F9 | +0.088 | +12.01 | -1.40 | +10.61 ± 0.81 | -1.76 | +11.42 |
| F10 | +0.089 | +12.49 | -1.40 | +11.09 ± 0.95 | -1.41 | +12.04 |
| F11 | +0.087 | +11.90 | -1.40 | +10.50 ± 0.81 | -1.81 | +11.31 |
| F12 | +0.104 | +14.22 | -1.68 | +12.54 ± 0.31 | +1.13 | +12.85 |
| F13 | +0.080 | +11.56 | -1.29 | +10.28 ± 0.45 | -1.61 | +10.72 |
| F14 | +0.088 | +12.01 | -1.40 | +10.61 ± 0.81 | -1.69 | +11.42 |
| F15 | +0.082 | +11.62 | -1.32 | +10.30 ± 0.39 | -2.10 | +10.70 |
| F16 | +0.080 | +11.65 | -1.29 | +10.36 ± 0.45 | -1.67 | +10.81 |
| F17 | +0.086 | +11.90 | -1.37 | +10.53 ± 0.06 | +1.75 | +10.47 |
| F18 | +0.080 | +10.86 | -1.29 | +9.58 ± 0.73 | -1.93 | +10.30 |
| F19 | +0.088 | +11.96 | -1.43 | +10.53 ± 0.87 | -1.73 | +11.40 |
| F20 | +0.087 | +11.93 | -1.40 | +10.53 ± 0.78 | -1.80 | +11.31 |
| F21 | +0.078 | +10.47 | -1.26 | +9.21 ± 0.62 | -2.05 | +9.83 |
| F22 | +0.085 | +12.38 | -1.34 | +11.03 ± 0.48 | -1.74 | +11.51 |
| F23 | +0.086 | +11.82 | -1.37 | +10.44 ± 0.76 | -1.84 | +11.20 |
| F24 | +0.081 | +11.65 | -1.29 | +10.36 ± 0.48 | -1.67 | +10.84 |
| F25 | +0.088 | +12.01 | -1.40 | +10.61 ± 0.73 | -1.82 | +11.34 |
| F26 | +0.086 | +12.26 | -1.37 | +10.89 ± 0.14 | +1.09 | +10.75 |
| F27 | +0.089 | +12.43 | -1.40 | +11.03 ± 0.92 | -1.41 | +11.96 |
| F28 | +0.080 | +11.12 | -1.29 | +9.83 ± 0.36 | -2.02 | +10.19 |
| Fe1 | +3.358 | +59.47 | -90.92 | -31.44 ± 0.62 | +14.55 | -30.83 |
| Fe2 | +3.421 | +55.36 | -91.78 | -36.43 ± 5.40 | +18.18 | -31.02 |
| Fe3 | +3.423 | +55.66 | -91.90 | -36.23 ± 5.35 | +18.26 | -30.88 |
| Fe4 | +3.456 | +60.98 | -94.22 | -33.24 ± 3.72 | -12.11 | -29.51 |
| Fe5 | +3.420 | +55.69 | -91.76 | -36.06 ± 5.60 | +18.37 | -30.46 |
| Fe6 | +3.422 | +55.52 | -91.90 | -36.37 ± 5.46 | +18.22 | -30.91 |
| Fe7 | +3.423 | +55.44 | -91.87 | -36.43 ± 5.46 | +18.22 | -30.97 |
| Fe8 | +3.421 | +55.36 | -91.78 | -36.43 ± 5.52 | +18.17 | -30.91 |
| Fe9 | +3.502 | +59.47 | -95.26 | -35.78 ± 4.20 | +12.40 | -31.58 |
| Fe10 | +3.422 | +55.22 | -91.81 | -36.60 ± 5.24 | +17.96 | -31.36 |
| Ni1 | +1.734 | +41.86 | -55.19 | -13.33 ± 6.83 | -1.22 | -20.16 |
| Ni2 | +1.755 | +37.80 | -55.97 | -18.17 ± 6.97 | -1.53 | -25.14 |
| Ni3 | +1.739 | +40.35 | -55.41 | -15.06 ± 5.74 | +1.73 | -20.80 |
| Ni4 | +1.710 | +39.62 | -54.77 | -15.15 ± 9.41 | -1.56 | -24.56 |
| Ni5 | +1.647 | +30.86 | -52.47 | -21.62 ± 7.53 | -3.74 | -29.15 |
| Ni6 | +1.756 | +37.97 | -55.97 | -18.00 ± 7.11 | -1.52 | -25.12 |
| Ni7 | +1.690 | +35.45 | -54.29 | -18.84 ± 7.70 | +1.08 | -26.54 |
| Ni8 | +1.755 | +37.86 | -55.97 | -18.12 ± 7.06 | -1.55 | -25.17 |

### FeF2, a competing phase

Within 0.02 Å its space group is P42/mnm, and its cell of 6 atoms has these vectors in Å, which fix x, y and z: a₁ = (0.0000, 0.0000, 3.3442); a₂ = (4.6336, 0.0000, 0.0000); a₃ = (0.0000, 4.6336, 0.0000). Each atom's number in VASP's tables for this cell (a supercell has its own), its site and its fractional coordinates are:

```
  1 F1    0.00000 0.69813 0.69813
  2 F1    0.50000 0.19813 0.80187
  3 F1    0.00000 0.30187 0.30187
  4 F1    0.50000 0.80187 0.19813
  5 Fe1   0.50000 0.50000 0.50000
  6 Fe1   0.00000 0.00000 0.00000
```

| Site | Atoms in the cell | Neighbours (within 1.2 times either atom's nearest, as they are or scaled by covalent radii, with no atom but hydrogen between; a cation among anions lists only those) |
| --- | --- | --- |
| F1 | 4 | 3 Fe at 1.98–2.12 Å |
| Fe1 | 2 | 6 F at 1.98–2.12 Å |

The main run is in r²SCAN+U, on a 7×5×5 mesh of k-points. Its settings, its last cycles and its gradients are:

```
ENCUT = 600
LASPH = True
EDIFF = 1.2e-06
ISMEAR = 0
SIGMA = 0.03
ISPIN = 2
LDAU = True
LDAUL = -1 2
LDAUU = 0.0 2.0
METAGGA = R2SCAN
LEFG = True
LHYPERFINE = True
NGYROMAG = 1 1

       N       E                     dE             d eps       ncg     rms          rms(c)
DAV:  18    -0.568384207750E+02   -0.13444E-05   -0.47972E-06  4320   0.441E-02    0.536E-03
DAV:  19    -0.568384252807E+02   -0.45057E-05   -0.41514E-06  3992   0.506E-02    0.438E-03
DAV:  20    -0.568384252107E+02    0.69958E-07   -0.84339E-07  3488   0.227E-02
   1 F= -.56838425E+02 E0= -.56838425E+02  d E =-.106736E-70  mag=     8.0000

Electric field gradients (V/A^2)
---------------------------------------------------------------------
 ion       V_xx      V_yy      V_zz      V_xy      V_xz      V_yz
---------------------------------------------------------------------
   1      -8.200    -8.200    16.400    48.780     0.000     0.000
   2      -8.200    -8.200    16.400   -48.780    -0.000    -0.000
   3      -8.200    -8.200    16.400    48.780    -0.000     0.000
   4      -8.200    -8.200    16.400   -48.780    -0.000    -0.000
   5      26.824    26.824   -53.648  -130.832    -0.000    -0.000
   6      26.824    26.824   -53.648   130.832    -0.000    -0.000
```

For an error bar it is repeated in LAK+U, on a 7×5×5 mesh of k-points. Its settings, its last cycles and its gradients are:

```
ENCUT = 600
LASPH = True
EDIFF = 1.2e-06
ISMEAR = 0
SIGMA = 0.03
ISPIN = 2
LDAU = True
LDAUL = -1 2
LDAUU = 0.0 2.0
METAGGA = LAK
LEFG = True
LHYPERFINE = True
NGYROMAG = 1 1

       N       E                     dE             d eps       ncg     rms          rms(c)
DAV:  19    -0.165623308373E+02    0.21650E-04   -0.21154E-06  3712   0.462E-02    0.475E-03
DAV:  20    -0.165623351990E+02   -0.43617E-05   -0.40716E-07  3592   0.268E-02    0.153E-03
DAV:  21    -0.165623351275E+02    0.71541E-07   -0.31665E-07  3448   0.227E-02
   1 F= -.16562335E+02 E0= -.16562335E+02  d E =-.251507E-11  mag=     8.0000

Electric field gradients (V/A^2)
---------------------------------------------------------------------
 ion       V_xx      V_yy      V_zz      V_xy      V_xz      V_yz
---------------------------------------------------------------------
   1      -7.645    -7.645    15.290    44.198     0.000    -0.000
   2      -7.645    -7.645    15.290   -44.198    -0.000    -0.000
   3      -7.645    -7.645    15.290    44.198     0.000    -0.000
   4      -7.645    -7.645    15.290   -44.198    -0.000    -0.000
   5      25.617    25.617   -51.234  -118.251     0.000    -0.000
   6      25.617    25.617   -51.234   118.251    -0.000     0.000
```

In r²SCAN, every nucleus was given a gyromagnetic ratio of 1 MHz/T, so a coupling in MHz, times half of the cell's moment of 8.000 μB, is a field in tesla.

```
Fermi contact (isotropic) hyperfine coupling parameter (MHz)
 -------------------------------------------------------------
  ion      A_pw      A_1PS     A_1AE     A_1c      A_tot
 -------------------------------------------------------------
   1       0.540     0.539     3.003    -0.348     3.004
   2       0.540     0.539     3.003    -0.348     3.004
   3       0.540     0.539     3.003    -0.348     3.004
   4       0.540     0.539     3.003    -0.348     3.004
   5      13.673    13.673    13.955   -22.967    13.955
   6      13.673    13.673    13.955   -22.967    13.955

Dipolar hyperfine coupling parameters (MHz)
 ---------------------------------------------------------------------
  ion      A_xx      A_yy      A_zz      A_xy      A_xz      A_yz
 ---------------------------------------------------------------------
   1      -0.051    -0.051     0.103     0.292     0.000     0.000
   2      -0.051    -0.051     0.103    -0.292    -0.000     0.000
   3      -0.051    -0.051     0.103     0.292     0.000     0.000
   4      -0.051    -0.051     0.103    -0.292    -0.000     0.000
   5       0.624     0.624    -1.248    -3.894    -0.000    -0.000
   6       0.624     0.624    -1.248     3.894     0.000    -0.000
```

In LAK, every nucleus was given a gyromagnetic ratio of 1 MHz/T, so a coupling in MHz, times half of the cell's moment of 8.000 μB, is a field in tesla.

```
Fermi contact (isotropic) hyperfine coupling parameter (MHz)
 -------------------------------------------------------------
  ion      A_pw      A_1PS     A_1AE     A_1c      A_tot
 -------------------------------------------------------------
   1       0.600     0.599     3.273    -0.391     3.274
   2       0.600     0.599     3.273    -0.391     3.274
   3       0.600     0.599     3.273    -0.391     3.274
   4       0.600     0.599     3.273    -0.391     3.274
   5      13.896    13.882    15.539   -23.244    15.553
   6      13.896    13.882    15.539   -23.244    15.553

Dipolar hyperfine coupling parameters (MHz)
 ---------------------------------------------------------------------
  ion      A_xx      A_yy      A_zz      A_xy      A_xz      A_yz
 ---------------------------------------------------------------------
   1      -0.049    -0.049     0.097     0.331     0.000     0.000
   2      -0.049    -0.049     0.097    -0.331    -0.000     0.000
   3      -0.049    -0.049     0.097     0.331     0.000     0.000
   4      -0.049    -0.049     0.097    -0.331    -0.000     0.000
   5       0.653     0.653    -1.305    -3.863    -0.000    -0.000
   6       0.653     0.653    -1.305     3.863     0.000    -0.000
```

At Fe1, atom 5 of the table, the tensor's principal values are -53.65, -104.01 and 157.66 V/Å². As 1 V/Å² is 10²⁰ V/m², Vzz = 15.766×10²¹ V/m², and η = |-5.365 − (-10.401)|/15.766 = 0.32. At Fe1 the Mössbauer line splits by (e|QVzz|/2)√(1 + η²/3) c/Eγ = (160×10⁻³¹ × 15.766×10²¹/2) × 1.017 × c/(14.41×10³) = 2.67 mm/s.

| Site | Atoms | Vzz (10²¹ V/m²) | η |
| --- | --- | --- | --- |
| F1 | 4 | -5.698 ± 0.514 | 0.42 ± 0.01 |
| Fe1 | 2 | +15.766 ± 1.379 | 0.32 ± 0.03 |

| Site | Nucleus | Quadrupole splitting (mm/s) |
| --- | --- | --- |
| Fe1 | ⁵⁷Fe | 2.67 ± 0.24 |

A contact field is the valence coupling A_tot and the core's A_1c together. The table's values are r²SCAN's, but for its last column. At Fe1 the field is (13.955 + (-22.967)) × 4.000 = -36.05 T. A negative field opposes the cell's net magnetic moment. Moments are those inside a sphere round each atom.

| Site | Moment (μB) | Valence part (T) | Core part (T) | Contact field (T) | Largest dipolar part (T) | Contact field in LAK (T) |
| --- | --- | --- | --- | --- | --- | --- |
| F1 | +0.087 | +12.02 | -1.39 | +10.62 ± 0.91 | -1.37 | +11.53 |
| Fe1 | +3.456 | +55.82 | -91.87 | -36.05 ± 5.28 | +18.07 | -30.76 |

### NiF2, a competing phase

Within 0.02 Å its space group is P42/mnm, and its cell of 6 atoms has these vectors in Å, which fix x, y and z: a₁ = (0.0000, 0.0000, 3.0739); a₂ = (4.6250, 0.0000, 0.0000); a₃ = (0.0000, 4.6250, 0.0000). Each atom's number in VASP's tables for this cell (a supercell has its own), its site and its fractional coordinates are:

```
  1 F1    0.00000 0.69653 0.69653
  2 F1    0.50000 0.80347 0.19653
  3 F1    0.00000 0.30347 0.30347
  4 F1    0.50000 0.19653 0.80347
  5 Ni1   0.50000 0.50000 0.50000
  6 Ni1   0.00000 0.00000 0.00000
```

| Site | Atoms in the cell | Neighbours (within 1.2 times either atom's nearest, as they are or scaled by covalent radii, with no atom but hydrogen between; a cation among anions lists only those) |
| --- | --- | --- |
| F1 | 4 | 3 Ni at 1.98–2.00 Å |
| Ni1 | 2 | 6 F at 1.98–2.00 Å |

The main run is in r²SCAN+U, on a 8×5×5 mesh of k-points. Its settings, its last cycles and its gradients are:

```
ENCUT = 600
LASPH = True
EDIFF = 1.2e-06
ISMEAR = 0
SIGMA = 0.03
ISPIN = 2
LDAU = True
LDAUL = -1 2
LDAUU = 0.0 2.5
METAGGA = R2SCAN
LEFG = True
LHYPERFINE = True
NGYROMAG = 1 1

       N       E                     dE             d eps       ncg     rms          rms(c)
DAV:  15    -0.503099475590E+02    0.23458E-05   -0.93683E-05 10808   0.257E-01    0.169E-02
DAV:  16    -0.503099378257E+02    0.97333E-05   -0.15689E-05  8416   0.908E-02    0.479E-03
DAV:  17    -0.503099381323E+02   -0.30661E-06   -0.57210E-07  4536   0.411E-02
   1 F= -.50309938E+02 E0= -.50309938E+02  d E =-.125651E-28  mag=     4.0000

Electric field gradients (V/A^2)
---------------------------------------------------------------------
 ion       V_xx      V_yy      V_zz      V_xy      V_xz      V_yz
---------------------------------------------------------------------
   1     -15.289   -15.289    30.579    76.886    -0.000    -0.000
   2     -15.289   -15.289    30.579   -76.886    -0.000    -0.000
   3     -15.289   -15.289    30.579    76.886    -0.000    -0.000
   4     -15.289   -15.289    30.579   -76.886     0.000    -0.000
   5      -1.746    -1.746     3.492     9.405    -0.000    -0.000
   6      -1.746    -1.746     3.492    -9.405     0.000     0.000
```

For an error bar it is repeated in LAK+U, on a 8×5×5 mesh of k-points. Its settings, its last cycles and its gradients are:

```
ENCUT = 600
LASPH = True
EDIFF = 1.2e-06
ISMEAR = 0
SIGMA = 0.03
ISPIN = 2
LDAU = True
LDAUL = -1 2
LDAUU = 0.0 2.5
METAGGA = LAK
LEFG = True
LHYPERFINE = True
NGYROMAG = 1 1

       N       E                     dE             d eps       ncg     rms          rms(c)
DAV:  21    -0.369554017203E+01   -0.38831E-05   -0.36623E-07  3904   0.271E-02    0.100E-03
DAV:  22    -0.369553869701E+01    0.14750E-05   -0.23302E-07  3816   0.172E-02    0.371E-04
DAV:  23    -0.369553751103E+01    0.11860E-05   -0.19359E-07  3848   0.168E-02
   1 F= -.36955375E+01 E0= -.36955375E+01  d E =-.413997E-16  mag=     4.0000

Electric field gradients (V/A^2)
---------------------------------------------------------------------
 ion       V_xx      V_yy      V_zz      V_xy      V_xz      V_yz
---------------------------------------------------------------------
   1     -14.492   -14.492    28.984    70.017    -0.000    -0.000
   2     -14.492   -14.492    28.984   -70.017     0.000    -0.000
   3     -14.492   -14.492    28.984    70.017    -0.000    -0.000
   4     -14.492   -14.492    28.984   -70.017     0.000    -0.000
   5      -1.700    -1.700     3.400     9.363    -0.000    -0.000
   6      -1.700    -1.700     3.400    -9.363    -0.000    -0.000
```

In r²SCAN, every nucleus was given a gyromagnetic ratio of 1 MHz/T, so a coupling in MHz, times half of the cell's moment of 4.000 μB, is a field in tesla.

```
Fermi contact (isotropic) hyperfine coupling parameter (MHz)
 -------------------------------------------------------------
  ion      A_pw      A_1PS     A_1AE     A_1c      A_tot
 -------------------------------------------------------------
   1       1.021     1.018     5.660    -0.658     5.663
   2       1.021     1.018     5.660    -0.658     5.663
   3       1.021     1.018     5.660    -0.658     5.663
   4       1.021     1.018     5.660    -0.658     5.663
   5      17.533    17.541    18.666   -28.066    18.657
   6      17.533    17.541    18.666   -28.066    18.657

Dipolar hyperfine coupling parameters (MHz)
 ---------------------------------------------------------------------
  ion      A_xx      A_yy      A_zz      A_xy      A_xz      A_yz
 ---------------------------------------------------------------------
   1      -0.213    -0.213     0.426     1.106    -0.000    -0.000
   2      -0.213    -0.213     0.426    -1.106     0.000    -0.000
   3      -0.213    -0.213     0.426     1.106    -0.000    -0.000
   4      -0.213    -0.213     0.426    -1.106     0.000    -0.000
   5      -0.371    -0.371     0.743    -0.359     0.000    -0.000
   6      -0.371    -0.371     0.743     0.359    -0.000    -0.000
```

In LAK, every nucleus was given a gyromagnetic ratio of 1 MHz/T, so a coupling in MHz, times half of the cell's moment of 4.000 μB, is a field in tesla.

```
Fermi contact (isotropic) hyperfine coupling parameter (MHz)
 -------------------------------------------------------------
  ion      A_pw      A_1PS     A_1AE     A_1c      A_tot
 -------------------------------------------------------------
   1       1.025     1.021     5.774    -0.655     5.778
   2       1.025     1.021     5.774    -0.655     5.778
   3       1.025     1.021     5.774    -0.655     5.778
   4       1.025     1.021     5.774    -0.655     5.778
   5      17.805    17.808    15.630   -28.612    15.627
   6      17.805    17.808    15.630   -28.612    15.627

Dipolar hyperfine coupling parameters (MHz)
 ---------------------------------------------------------------------
  ion      A_xx      A_yy      A_zz      A_xy      A_xz      A_yz
 ---------------------------------------------------------------------
   1      -0.209    -0.209     0.417     1.091    -0.000    -0.000
   2      -0.209    -0.209     0.417    -1.091     0.000    -0.000
   3      -0.209    -0.209     0.417     1.091    -0.000    -0.000
   4      -0.209    -0.209     0.417    -1.091     0.000    -0.000
   5      -0.342    -0.342     0.685    -0.354     0.000    -0.000
   6      -0.342    -0.342     0.685     0.354    -0.000    -0.000
```

At Ni1, atom 5 of the table, the tensor's principal values are 3.49, 7.66 and -11.15 V/Å². As 1 V/Å² is 10²⁰ V/m², Vzz = -1.115×10²¹ V/m², and η = |0.349 − (0.766)|/1.115 = 0.37. Its coupling is C_Q = eQVzz/h = 0.02418 × (162) × (-1.115) = -4.368 MHz.

| Site | Atoms | Vzz (10²¹ V/m²) | η |
| --- | --- | --- | --- |
| F1 | 4 | -9.217 ± 0.767 | 0.34 ± 0.02 |
| Ni1 | 2 | -1.115 ± 0.009 | 0.37 ± 0.01 |

| Site | Nucleus | C_Q (MHz) | Lines with no applied or hyperfine field (MHz) |
| --- | --- | --- | --- |
| Ni1 | ⁶¹Ni | -4.37 ± 0.03 | 2.23 |

A contact field is the valence coupling A_tot and the core's A_1c together. The table's values are r²SCAN's, but for its last column. At Ni1 the field is (18.657 + (-28.066)) × 2.000 = -18.82 T. A negative field opposes the cell's net magnetic moment. Moments are those inside a sphere round each atom.

| Site | Moment (μB) | Valence part (T) | Core part (T) | Contact field (T) | Largest dipolar part (T) | Contact field in LAK (T) |
| --- | --- | --- | --- | --- | --- | --- |
| F1 | +0.082 | +11.33 | -1.32 | +10.01 ± 0.24 | -2.64 | +10.25 |
| Ni1 | +1.769 | +37.31 | -56.13 | -18.82 ± 7.15 | +1.49 | -25.97 |

### Fe2NiO4, a competing phase

Within 0.02 Å its space group is Imma, and its cell of 14 atoms has these vectors in Å, which fix x, y and z: a₁ = (5.9171, 0.0000, 0.0000); a₂ = (-2.9586, 2.9709, 4.1614); a₃ = (2.9586, -2.9709, 4.1614). Each atom's number in VASP's tables for this cell (a supercell has its own), its site and its fractional coordinates are:

```
  1 O1    0.01118 0.25336 0.23100
  2 O2    0.48412 0.25352 0.75352
  3 O1    0.48882 0.73100 0.75336
  4 O2    0.01588 0.25352 0.75352
  5 O2    0.98412 0.74648 0.24648
  6 O1    0.51118 0.26900 0.24664
  7 O2    0.51588 0.74648 0.24648
  8 O1    0.98882 0.74664 0.76900
  9 Fe1   0.25000 0.87783 0.37783
 10 Fe1   0.75000 0.12217 0.62217
 11 Fe2   0.00000 0.00000 0.00000
 12 Fe2   0.50000 0.50000 0.50000
 13 Ni1   0.50000 0.50000 0.00000
 14 Ni1   0.00000 0.50000 0.00000
```

| Site | Atoms in the cell | Neighbours (within 1.2 times either atom's nearest, as they are or scaled by covalent radii, with no atom but hydrogen between; a cation among anions lists only those) |
| --- | --- | --- |
| O1 | 4 | 2 Fe at 1.89–2.02 Å; 2 Ni at 2.05 Å |
| O2 | 4 | 3 Fe at 1.92–2.03 Å; 1 Ni at 2.05 Å |
| Fe1 | 2 | 4 O at 1.89–1.92 Å |
| Fe2 | 2 | 6 O at 2.02–2.03 Å |
| Ni1 | 2 | 6 O at 2.05 Å |

The main run is in r²SCAN+U, on a 6×5×5 mesh of k-points. Its settings, its last cycles and its gradients are:

```
ENCUT = 600
LASPH = True
EDIFF = 2.8e-06
ISMEAR = 0
SIGMA = 0.03
ISPIN = 2
LDAU = True
LDAUL = -1 2 2
LDAUU = 0.0 2.0 2.5
METAGGA = R2SCAN
LEFG = True
LHYPERFINE = True
NGYROMAG = 1 1 1

       N       E                     dE             d eps       ncg     rms          rms(c)
DAV:  23    -0.152232025347E+03   -0.14630E-04   -0.19782E-06 15088   0.474E-02    0.102E-02
DAV:  24    -0.152232016634E+03    0.87133E-05   -0.15627E-06 14664   0.482E-02    0.699E-03
DAV:  25    -0.152232018632E+03   -0.19981E-05   -0.11437E-06 14448   0.352E-02
   1 F= -.15223202E+03 E0= -.15223202E+03  d E =-.432922E-22  mag=    24.0000

Electric field gradients (V/A^2)
---------------------------------------------------------------------
 ion       V_xx      V_yy      V_zz      V_xy      V_xz      V_yz
---------------------------------------------------------------------
   1     -17.685    14.225     3.460    -0.010    -0.004   -19.717
   2      15.318    -9.861    -5.457    -0.003   -19.674     0.003
   3     -17.684    14.225     3.459    -0.004    -0.002    19.724
   4      15.317    -9.860    -5.457    -0.009    19.667     0.004
   5      15.317    -9.860    -5.457    -0.009    19.667     0.004
   6     -17.684    14.225     3.459    -0.004    -0.002    19.724
   7      15.318    -9.861    -5.457    -0.003   -19.674     0.003
   8     -17.685    14.225     3.460    -0.010    -0.004   -19.717
   9       9.276   -13.550     4.274     0.005     0.002    -0.002
  10       9.276   -13.550     4.274     0.005     0.002    -0.002
  11       6.247     6.455   -12.701     0.010     0.001     7.162
  12       6.246     6.455   -12.701     0.011     0.002    -7.166
  13      -6.134    -1.623     7.757     0.006     2.983     0.001
  14      -6.134    -1.623     7.756     0.008    -2.982    -0.003
```

For an error bar it is repeated in LAK+U, on a 6×5×5 mesh of k-points. Its settings, its last cycles and its gradients are:

```
ENCUT = 600
LASPH = True
EDIFF = 2.8e-06
ISMEAR = 0
SIGMA = 0.03
ISPIN = 2
LDAU = True
LDAUL = -1 2 2
LDAUU = 0.0 2.0 2.5
METAGGA = LAK
LEFG = True
LHYPERFINE = True
NGYROMAG = 1 1 1

       N       E                     dE             d eps       ncg     rms          rms(c)
DAV:  30    -0.346644126666E+02   -0.25467E-04   -0.67834E-06 16683   0.421E-02    0.149E-02
DAV:  31    -0.346643841125E+02    0.28554E-04   -0.38321E-06 15912   0.631E-02    0.875E-03
DAV:  32    -0.346643829712E+02    0.11413E-05   -0.13174E-06 13967   0.303E-02
   1 F= -.34664383E+02 E0= -.34664383E+02  d E =-.448829E-18  mag=    24.0000

Electric field gradients (V/A^2)
---------------------------------------------------------------------
 ion       V_xx      V_yy      V_zz      V_xy      V_xz      V_yz
---------------------------------------------------------------------
   1     -17.850    13.307     4.543    -0.009    -0.004   -19.268
   2      15.429    -8.926    -6.504    -0.002   -19.215     0.003
   3     -17.850    13.307     4.542    -0.003    -0.002    19.274
   4      15.429    -8.926    -6.503    -0.008    19.209     0.004
   5      15.429    -8.926    -6.503    -0.008    19.209     0.004
   6     -17.850    13.307     4.542    -0.003    -0.002    19.274
   7      15.429    -8.926    -6.504    -0.002   -19.215     0.003
   8     -17.850    13.307     4.543    -0.009    -0.004   -19.268
   9       6.655    -9.885     3.230     0.006     0.002    -0.002
  10       6.655    -9.885     3.230     0.006     0.002    -0.002
  11      -2.671    11.019    -8.347     0.011     0.001     9.110
  12      -2.672    11.018    -8.347     0.011     0.003    -9.114
  13      -5.416    -2.470     7.886     0.005     3.688     0.002
  14      -5.416    -2.470     7.886     0.008    -3.687    -0.003
```

In r²SCAN, every nucleus was given a gyromagnetic ratio of 1 MHz/T, so a coupling in MHz, times half of the cell's moment of 24.000 μB, is a field in tesla.

```
Fermi contact (isotropic) hyperfine coupling parameter (MHz)
 -------------------------------------------------------------
  ion      A_pw      A_1PS     A_1AE     A_1c      A_tot
 -------------------------------------------------------------
   1       0.434     0.434     1.975    -0.361     1.975
   2       0.458     0.458     2.121    -0.378     2.122
   3       0.434     0.434     1.975    -0.361     1.975
   4       0.458     0.458     2.121    -0.378     2.122
   5       0.458     0.458     2.121    -0.378     2.122
   6       0.434     0.434     1.975    -0.361     1.975
   7       0.458     0.458     2.121    -0.378     2.122
   8       0.434     0.434     1.975    -0.361     1.975
   9       5.380     5.377     7.236    -9.116     7.239
  10       5.380     5.377     7.236    -9.116     7.239
  11       5.513     5.510     7.106    -9.347     7.108
  12       5.513     5.510     7.106    -9.347     7.108
  13       2.906     2.908     3.485    -4.662     3.484
  14       2.906     2.908     3.485    -4.662     3.484

Dipolar hyperfine coupling parameters (MHz)
 ---------------------------------------------------------------------
  ion      A_xx      A_yy      A_zz      A_xy      A_xz      A_yz
 ---------------------------------------------------------------------
   1      -0.057     0.008     0.049     0.000     0.000    -0.030
   2       0.043     0.014    -0.056     0.000    -0.028    -0.000
   3      -0.057     0.008     0.049     0.000     0.000     0.030
   4       0.043     0.014    -0.056     0.000     0.028    -0.000
   5       0.043     0.014    -0.056     0.000     0.028    -0.000
   6      -0.057     0.008     0.049     0.000     0.000     0.030
   7       0.043     0.014    -0.056     0.000    -0.028    -0.000
   8      -0.057     0.008     0.049     0.000     0.000    -0.030
   9       0.005    -0.003    -0.001     0.000     0.000    -0.000
  10       0.005    -0.003    -0.001     0.000     0.000    -0.000
  11      -0.046     0.046     0.001     0.000     0.000     0.036
  12      -0.046     0.046     0.001     0.000     0.000    -0.036
  13      -0.022     0.009     0.013    -0.000     0.063    -0.000
  14      -0.022     0.009     0.013     0.000    -0.063    -0.000
```

In LAK, every nucleus was given a gyromagnetic ratio of 1 MHz/T, so a coupling in MHz, times half of the cell's moment of 24.000 μB, is a field in tesla.

```
Fermi contact (isotropic) hyperfine coupling parameter (MHz)
 -------------------------------------------------------------
  ion      A_pw      A_1PS     A_1AE     A_1c      A_tot
 -------------------------------------------------------------
   1       0.442     0.441     2.129    -0.361     2.130
   2       0.470     0.470     2.302    -0.382     2.303
   3       0.442     0.441     2.129    -0.361     2.130
   4       0.470     0.470     2.302    -0.382     2.303
   5       0.470     0.470     2.302    -0.382     2.303
   6       0.442     0.441     2.129    -0.361     2.130
   7       0.470     0.470     2.302    -0.382     2.303
   8       0.442     0.441     2.129    -0.361     2.130
   9       5.497     5.488     8.127    -9.263     8.136
  10       5.497     5.488     8.127    -9.263     8.136
  11       5.630     5.621     8.132    -9.487     8.141
  12       5.630     5.621     8.132    -9.487     8.141
  13       2.952     2.952     2.934    -4.750     2.934
  14       2.952     2.952     2.934    -4.750     2.934

Dipolar hyperfine coupling parameters (MHz)
 ---------------------------------------------------------------------
  ion      A_xx      A_yy      A_zz      A_xy      A_xz      A_yz
 ---------------------------------------------------------------------
   1      -0.067     0.010     0.057     0.000     0.000    -0.038
   2       0.050     0.014    -0.064     0.000    -0.035    -0.000
   3      -0.067     0.010     0.057     0.000     0.000     0.038
   4       0.050     0.014    -0.064     0.000     0.035    -0.000
   5       0.050     0.014    -0.064     0.000     0.035    -0.000
   6      -0.067     0.010     0.057     0.000     0.000     0.038
   7       0.050     0.014    -0.064     0.000    -0.035    -0.000
   8      -0.067     0.010     0.057     0.000     0.000    -0.038
   9      -0.005     0.007    -0.002     0.000     0.000    -0.000
  10      -0.005     0.007    -0.002     0.000     0.000    -0.000
  11      -0.060     0.053     0.007     0.000     0.000     0.034
  12      -0.060     0.053     0.007     0.000     0.000    -0.034
  13      -0.016     0.006     0.009    -0.000     0.061     0.000
  14      -0.016     0.006     0.009    -0.000    -0.061    -0.000
```

At Ni1, atom 13 of the table, the tensor's principal values are -1.62, -6.75 and 8.37 V/Å². As 1 V/Å² is 10²⁰ V/m², Vzz = 0.837×10²¹ V/m², and η = |-0.162 − (-0.675)|/0.837 = 0.61. Its coupling is C_Q = eQVzz/h = 0.02418 × (162) × (0.837) = 3.279 MHz. At Fe1 the Mössbauer line splits by (e|QVzz|/2)√(1 + η²/3) c/Eγ = (160×10⁻³¹ × 1.355×10²¹/2) × 1.022 × c/(14.41×10³) = 0.23 mm/s.

| Site | Atoms | Vzz (10²¹ V/m²) | η |
| --- | --- | --- | --- |
| O1 | 4 | +2.928 ± 0.060 | 0.21 ± 0.04 |
| O2 | 4 | +2.717 ± 0.059 | 0.27 ± 0.05 |
| Fe1 | 2 | -1.355 ± 0.366 | 0.37 ± 0.02 |
| Fe2 | 2 | -1.508 ± 2.972 | 0.17 ± 0.46 |
| Ni1 | 2 | +0.837 ± 0.047 | 0.61 ± 0.17 |

| Site | Nucleus | C_Q (MHz) | Lines with no applied or hyperfine field (MHz) |
| --- | --- | --- | --- |
| O1 | ¹⁷O | -1.81 ± 0.04 | 0.28, 0.54 |
| O2 | ¹⁷O | -1.68 ± 0.04 | 0.27, 0.50 |
| Ni1 | ⁶¹Ni | +3.28 ± 0.18 | 1.74 |

| Site | Nucleus | Quadrupole splitting (mm/s) |
| --- | --- | --- |
| Fe1 | ⁵⁷Fe | 0.23 ± 0.06 |
| Fe2 | ⁵⁷Fe | 0.25 ± 0.01 |

A contact field is the valence coupling A_tot and the core's A_1c together. The table's values are r²SCAN's, but for its last column. At Fe2 the field is (7.108 + (-9.347)) × 12.000 = -26.87 T. A negative field opposes the cell's net magnetic moment. Moments are those inside a sphere round each atom.

| Site | Moment (μB) | Valence part (T) | Core part (T) | Contact field (T) | Largest dipolar part (T) | Contact field in LAK (T) |
| --- | --- | --- | --- | --- | --- | --- |
| O1 | +0.337 | +23.70 | -4.33 | +19.37 ± 1.86 | +0.78 | +21.23 |
| O2 | +0.355 | +25.46 | -4.54 | +20.93 ± 2.12 | -0.76 | +23.05 |
| Fe1 | +3.872 | +86.87 | -109.39 | -22.52 ± 9.00 | +0.06 | -13.52 |
| Fe2 | +3.961 | +85.30 | -112.16 | -26.87 ± 10.72 | +0.79 | -16.15 |
| Ni1 | +1.760 | +41.81 | -55.94 | -14.14 ± 7.66 | -0.84 | -21.79 |

### Ni, a competing phase

Within 0.02 Å its space group is Fm-3m, and its cell of 1 atom has these vectors in Å, which fix x, y and z: a₁ = (0.0000, 1.7333, 1.7333); a₂ = (1.7333, 0.0000, 1.7333); a₃ = (1.7333, 1.7333, 0.0000). Each atom's number in VASP's tables for this cell (a supercell has its own), its site and its fractional coordinates are:

```
  1 Ni1   0.00000 0.00000 0.00000
```

| Site | Atoms in the cell | Neighbours (within 1.2 times either atom's nearest, as they are or scaled by covalent radii, with no atom but hydrogen between; a cation among anions lists only those) |
| --- | --- | --- |
| Ni1 | 1 | 12 Ni at 2.45 Å |

The main run is in r²SCAN, on a 20×20×20 mesh of k-points. Its settings, its last cycles and its gradients are:

```
ENCUT = 600
LASPH = True
EDIFF = 2e-07
ISMEAR = 0
SIGMA = 0.1
ISPIN = 2
METAGGA = R2SCAN
LEFG = True
LHYPERFINE = True
NGYROMAG = 1

       N       E                     dE             d eps       ncg     rms          rms(c)
DAV:  19    -0.128904778755E+02   -0.69357E-06   -0.26029E-08 12196   0.103E-02    0.274E-04
DAV:  20    -0.128904782360E+02   -0.36058E-06   -0.16104E-08 12182   0.341E-03    0.144E-04
DAV:  21    -0.128904784348E+02   -0.19872E-06   -0.15244E-08 11962   0.413E-03
   1 F= -.12890478E+02 E0= -.12887317E+02  d E =-.632236E-02  mag=     0.7503

Electric field gradients (V/A^2)
---------------------------------------------------------------------
 ion       V_xx      V_yy      V_zz      V_xy      V_xz      V_yz
---------------------------------------------------------------------
   1       0.000     0.000    -0.000    -0.004    -0.004    -0.004
```

For an error bar it is repeated in LAK, on a 20×20×20 mesh of k-points. Its settings, its last cycles and its gradients are:

```
ENCUT = 600
LASPH = True
EDIFF = 2e-07
ISMEAR = 0
SIGMA = 0.1
ISPIN = 2
METAGGA = LAK
LEFG = True
LHYPERFINE = True
NGYROMAG = 1

       N       E                     dE             d eps       ncg     rms          rms(c)
DAV:  19     0.790267587028E+01   -0.15608E-05   -0.12482E-07 21690   0.304E-02    0.507E-04
DAV:  20     0.790267651236E+01    0.64208E-06   -0.27766E-08 12174   0.592E-03    0.264E-04
DAV:  21     0.790267667161E+01    0.15924E-06   -0.22165E-08 12068   0.467E-03
   1 F= 0.79026767E+01 E0= 0.79052487E+01  d E =-.514398E-02  mag=     0.8020

Electric field gradients (V/A^2)
---------------------------------------------------------------------
 ion       V_xx      V_yy      V_zz      V_xy      V_xz      V_yz
---------------------------------------------------------------------
   1       0.000     0.000    -0.000    -0.004    -0.004    -0.004
```

In r²SCAN, every nucleus was given a gyromagnetic ratio of 1 MHz/T, so a coupling in MHz, times half of the cell's moment of 0.750 μB, is a field in tesla.

```
Fermi contact (isotropic) hyperfine coupling parameter (MHz)
 -------------------------------------------------------------
  ion      A_pw      A_1PS     A_1AE     A_1c      A_tot
 -------------------------------------------------------------
   1      45.503    45.468    35.430   -73.329    35.465

Dipolar hyperfine coupling parameters (MHz)
 ---------------------------------------------------------------------
  ion      A_xx      A_yy      A_zz      A_xy      A_xz      A_yz
 ---------------------------------------------------------------------
   1       0.000     0.000    -0.000     0.000     0.000     0.000
```

In LAK, every nucleus was given a gyromagnetic ratio of 1 MHz/T, so a coupling in MHz, times half of the cell's moment of 0.802 μB, is a field in tesla.

```
Fermi contact (isotropic) hyperfine coupling parameter (MHz)
 -------------------------------------------------------------
  ion      A_pw      A_1PS     A_1AE     A_1c      A_tot
 -------------------------------------------------------------
   1      50.469    50.361    41.847   -80.897    41.954

Dipolar hyperfine coupling parameters (MHz)
 ---------------------------------------------------------------------
  ion      A_xx      A_yy      A_zz      A_xy      A_xz      A_yz
 ---------------------------------------------------------------------
   1       0.000     0.000    -0.000     0.000     0.000     0.000
```

Every gradient is under 0.005×10²¹ V/m², which is the numerical noise.

| Site | Atoms | Vzz (10²¹ V/m²) | η |
| --- | --- | --- | --- |
| Ni1 | 1 | -0.001 ± <0.001 | none |

A contact field is the valence coupling A_tot and the core's A_1c together. The table's values are r²SCAN's, but for its last column. At Ni1 the field is (35.465 + (-73.329)) × 0.375 = -14.21 T. A negative field opposes the cell's net magnetic moment. Moments are those inside a sphere round each atom.

| Site | Moment (μB) | Valence part (T) | Core part (T) | Contact field (T) | Largest dipolar part (T) | Contact field in LAK (T) |
| --- | --- | --- | --- | --- | --- | --- |
| Ni1 | +0.817 | +13.31 | -27.51 | -14.21 ± 1.41 | +0.00 | -15.62 |

### Mössbauer parameters from our DFT code

A Mössbauer spectrum senses three things at a nucleus. The electrons' density there moves the centre of the lines, which is the isomer shift. An electric field gradient splits them through the nucleus's quadrupole moment, and a magnetic field splits them through its magnetic moment.

The VASP runs don't give the electrons' total density at a nucleus, so a second plane-wave program, our DFT code, was given the same cell and atomic positions for F1-420, F1-718, FeF2, NiF2, Fe2NiO4 and Ni. It was set to use r²SCAN and HSE06, a cutoff of 500 eV, Gaussian smearing and no spin–orbit coupling, with the atoms held still. Its PAW datasets are its own defaults, not VASP's. It was given no Hubbard U, since a value found for VASP doesn't carry over to it, so for F1-420, F1-718, FeF2, NiF2 and Fe2NiO4 the two programs also differ in that. Spins in F1-420, F1-718, FeF2, NiF2, Fe2NiO4 and Ni were collinear and started from the same moments as in VASP's runs for the field gradients.

Our DFT code returns values at every nucleus. Those at Fe and Ni, which this study treats as Mössbauer elements, are listed below, rounded and with the atoms numbered as in VASP's tables. The column 'density' is the electrons' density at the nucleus in e/Å³. The column 'spin' is the density of spin-up minus spin-down electrons there, inner shells included, in the same unit, and 'moment' is the atom's spin moment in μB. The last six columns are the Cartesian components of the electric field gradient in 10²¹ V/m².

```
F1-420, r²SCAN, 4×4×1 k-points, smearing of 0.03 eV
warnings on these values: stability_check_not_made
atom site       density      spin  moment       xx       yy       zz       xy       xz       yz
  33 Fe1     100451.005   -2.8915   3.446    8.188   -1.403   -6.785    8.154   -5.975   -3.463
  34 Fe2     100449.099   -3.5578   3.461    9.274   -7.049   -2.224   -5.483   11.256   -2.718
  35 Fe3     100449.404   -3.6782   3.450    2.477   -3.247    0.769   -5.914   10.772   -6.747
  36 Fe4     100449.464   -3.6511   3.447    2.242   -2.837    0.596   -5.979  -11.090    6.179
  37 Fe5     100453.035   -3.6240   3.449    0.067    4.787   -4.854    4.779    5.658   -3.700
  38 Fe6     100449.584   -3.6074   3.444    3.437   -4.633    1.196   -4.782  -10.686    5.944
  39 Fe7     100458.931   -3.5763   3.466    1.657    0.777   -2.434   -1.376    3.927   -1.649
  40 Fe8     100449.171   -3.5554   3.456    0.515    0.906   -1.421   -9.135    7.892   -8.857
  41 Fe9     100452.129   -2.6845   3.438   -7.596    7.928   -0.332   -1.311    2.130    8.577
  42 Fe10    100449.312   -3.6379   3.440    1.674   -2.380    0.706   -6.037   -9.910    7.591
  43 Ni1     130260.656   -1.5156   1.651   -0.710    0.258    0.452    1.008   -1.388    0.686
  44 Ni2     130260.613   -1.3600   1.649   -0.673    0.564    0.109    1.779   -1.969    0.689
  45 Ni3     130255.200   -1.5491   1.709   -0.333    0.417   -0.084    0.314    1.136   -0.968
  46 Ni4     130256.904   -0.9931   1.693   -0.099    0.296   -0.197   -0.893    1.323   -0.024
  47 Ni5     130255.336   -1.5774   1.716   -0.115    0.102    0.013    0.215   -0.950    0.614
  48 Ni6     130255.436   -1.5450   1.711    0.438   -0.570    0.132   -0.012    0.684    0.258
  49 Ni7     130260.074   -1.5388   1.630   -0.763    0.413    0.350    2.698   -3.364    1.971
  50 Ni8     130255.194   -1.5424   1.702   -0.428    0.371    0.057   -0.201    0.314   -0.894

F1-420, HSE06, 3×3×1 k-points, smearing of 0.03 eV
warnings on these values: stability_check_not_made
atom site       density      spin  moment       xx       yy       zz       xy       xz       yz
  33 Fe1     100442.485   -4.9736   3.458    6.970    0.115   -7.085   10.361   -6.201   -4.400
  34 Fe2     100440.625   -5.5400   3.474    8.091   -6.222   -1.869   -6.622   12.732   -4.466
  35 Fe3     100440.847   -5.6137   3.462    3.047   -3.166    0.119   -6.384   11.767   -7.346
  36 Fe4     100440.932   -5.5856   3.461    3.007   -2.951   -0.056   -6.388  -12.133    6.695
  37 Fe5     100443.809   -5.3462   3.451   -3.460    9.882   -6.421   10.806    4.553   -0.119
  38 Fe6     100441.001   -5.5630   3.454    3.541   -4.282    0.740   -5.341  -11.722    6.931
  39 Fe7     100450.483   -5.5785   3.473    3.223   -0.484   -2.739   -4.717    8.418   -4.734
  40 Fe8     100440.666   -5.5357   3.468    1.597   -0.468   -1.129   -9.155    9.854   -9.358
  41 Fe9     100443.244   -4.7388   3.433   -8.358   10.224   -1.866    1.138    3.457    9.235
  42 Fe10    100440.855   -5.5788   3.457    2.077   -2.479    0.402   -6.347  -10.976    8.122
  43 Ni1     130240.958   -2.9953   1.710   -0.621    0.482    0.140    1.075   -1.176    0.669
  44 Ni2     130240.961   -2.7911   1.715   -0.540    1.176   -0.636    1.987   -2.088    0.642
  45 Ni3     130235.447   -3.0053   1.770    0.047    0.385   -0.431    0.076    0.265   -0.395
  46 Ni4     130237.153   -2.4906   1.760   -0.100    0.514   -0.414   -0.916    2.087   -0.349
  47 Ni5     130235.435   -3.0307   1.771    0.200    0.201   -0.401    0.010   -0.191    0.114
  48 Ni6     130235.558   -2.9912   1.768    0.452   -0.213   -0.239   -0.084    0.022    0.455
  49 Ni7     130240.886   -2.9795   1.721   -0.518    0.891   -0.373    1.959   -1.727    1.511
  50 Ni8     130235.473   -2.9959   1.765   -0.139    0.398   -0.259   -0.335   -0.368   -0.275
```

```
F1-718, r²SCAN, 4×4×1 k-points, smearing of 0.03 eV
warnings on these values: stability_check_not_made
atom site       density      spin  moment       xx       yy       zz       xy       xz       yz
  33 Fe1     100458.563   -3.6202   3.421    1.534    0.926   -2.460    1.390   -0.658    2.446
  34 Fe2     100449.236   -3.5925   3.459    0.216    0.640   -0.856   -8.559   -8.229    8.952
  35 Fe3     100449.453   -3.6381   3.440    2.095   -3.074    0.979   -5.034   10.512   -6.139
  36 Fe4     100461.140   -3.3363   3.443    1.408   -1.248   -0.160   -3.197   -2.811    2.296
  37 Fe5     100449.636   -3.5648   3.447    4.535   -4.628    0.093   -5.683   10.638   -4.495
  38 Fe6     100449.378   -3.6640   3.437    1.318   -2.101    0.783   -5.465    9.760   -7.407
  39 Fe7     100449.383   -3.6644   3.435    1.427   -2.212    0.785   -5.452   -9.791    7.407
  40 Fe8     100449.249   -3.5905   3.462    7.425   -5.918   -1.507   -5.618  -11.587    3.487
  41 Fe9     100454.967   -3.8730   3.519    1.547    2.894   -4.441    1.214   -5.247    3.279
  42 Fe10    100449.530   -3.5859   3.489   -0.415    0.211    0.204   -8.998    8.580   -9.603
  43 Ni1     130257.501   -0.8501   1.672   -1.237    1.806   -0.569   -1.694   -3.176   -1.328
  44 Ni2     130255.251   -1.5700   1.710   -0.541    0.685   -0.143    0.408    1.270   -1.279
  45 Ni3     130257.457   -1.0378   1.702    0.328   -0.225   -0.102   -1.303   -1.277    0.732
  46 Ni4     130260.782   -1.3732   1.657   -0.315    0.480   -0.164    1.546    1.726   -1.775
  47 Ni5     130256.217   -2.2762   1.521    1.578   -2.424    0.847   -1.623   -0.924    1.580
  48 Ni6     130255.385   -1.5640   1.713   -0.248    0.319   -0.071    0.505   -1.336    0.913
  49 Ni7     130260.993   -1.7159   1.623    2.348   -2.231   -0.117    0.694    1.254    2.529
  50 Ni8     130255.224   -1.5689   1.709   -0.476    0.608   -0.132    0.394   -1.232    1.188

F1-718, HSE06, 3×3×1 k-points, smearing of 0.03 eV
warnings on these values: stability_check_not_made
atom site       density      spin  moment       xx       yy       zz       xy       xz       yz
  33 Fe1     100450.206   -5.5787   3.445    2.875   -0.848   -2.027   -3.167   -9.640    3.812
  34 Fe2     100440.691   -5.5677   3.469    1.291   -0.252   -1.039   -8.724  -10.017    9.417
  35 Fe3     100440.913   -5.5835   3.454    2.264   -2.799    0.535   -5.501   11.411   -7.051
  36 Fe4     100453.091   -5.5132   3.466    2.634   -0.570   -2.064   -3.156   -7.672    3.605
  37 Fe5     100440.874   -5.5520   3.447    4.716   -4.085   -0.631   -6.566   11.921   -5.712
  38 Fe6     100440.902   -5.5919   3.455    1.566   -2.127    0.561   -5.773   10.756   -7.976
  39 Fe7     100440.911   -5.5939   3.453    1.803   -2.217    0.413   -5.799  -10.775    7.948
  40 Fe8     100440.696   -5.5671   3.472    6.687   -5.007   -1.680   -6.676  -12.722    5.095
  41 Fe9     100444.454   -5.5740   3.454   -2.458   10.331   -7.873   11.738   -0.445    1.672
  42 Fe10    100440.725   -5.5750   3.485    1.040   -0.617   -0.423   -9.319   10.669  -10.219
  43 Ni1     130237.883   -2.3693   1.739   -1.408    1.965   -0.556   -1.796   -3.961   -1.378
  44 Ni2     130235.427   -3.0188   1.770   -0.194    0.758   -0.564    0.201    0.399   -0.682
  45 Ni3     130237.451   -2.4637   1.761    0.051    0.377   -0.428   -0.979   -2.114    0.635
  46 Ni4     130241.072   -2.8888   1.708   -0.105    0.765   -0.660    1.557    1.698   -1.761
  47 Ni5     130237.346   -3.2227   1.668   -0.946   -0.238    1.185   -2.231   -0.589   -1.631
  48 Ni6     130235.521   -3.0091   1.770   -0.025    0.548   -0.522    0.259   -0.467    0.453
  49 Ni7     130241.277   -3.1020   1.689    1.840   -1.513   -0.328    0.892    1.335    2.011
  50 Ni8     130235.423   -3.0180   1.770   -0.122    0.678   -0.556    0.191   -0.356    0.606
```

```
FeF2, r²SCAN, 5×4×4 k-points, smearing of 0.03 eV
warnings on these values: stability_check_not_made
atom site       density      spin  moment       xx       yy       zz       xy       xz       yz
   5 Fe1     100449.384   -3.6606   3.422    2.675    2.675   -5.350  -11.945    0.000    0.000
   6 Fe1     100449.384   -3.6606   3.422    2.675    2.675   -5.350   11.945    0.000    0.000

FeF2, HSE06, 5×4×4 k-points, smearing of 0.03 eV
warnings on these values: stability_check_not_made
atom site       density      spin  moment       xx       yy       zz       xy       xz       yz
   5 Fe1     100441.011   -5.5723   3.450    2.737    2.737   -5.474  -13.005    0.000    0.000
   6 Fe1     100441.011   -5.5723   3.450    2.737    2.737   -5.474   13.005    0.000    0.000
```

```
NiF2, r²SCAN, 6×4×4 k-points, smearing of 0.03 eV
warnings on these values: stability_check_not_made
atom site       density      spin  moment       xx       yy       zz       xy       xz       yz
   5 Ni1     130256.088   -1.6704   1.731   -0.238   -0.238    0.476    1.103    0.000    0.000
   6 Ni1     130256.088   -1.6704   1.731   -0.238   -0.238    0.476   -1.103    0.000    0.000

NiF2, HSE06, 6×4×4 k-points, smearing of 0.03 eV
warnings on these values: stability_check_not_made
atom site       density      spin  moment       xx       yy       zz       xy       xz       yz
   5 Ni1     130235.764   -3.0851   1.767   -0.460   -0.460    0.920    0.767    0.000    0.000
   6 Ni1     130235.764   -3.0851   1.767   -0.460   -0.460    0.920   -0.767    0.000    0.000
```

```
Fe2NiO4, r²SCAN, 4×4×4 k-points, smearing of 0.03 eV
warnings on these values: stability_check_not_made
atom site       density      spin  moment       xx       yy       zz       xy       xz       yz
   9 Fe1     100470.743   -2.2806   3.756    1.136   -1.622    0.486    0.000    0.000    0.000
  10 Fe1     100470.743   -2.2806   3.756    1.136   -1.622    0.486    0.000    0.000    0.000
  11 Fe2     100467.493   -2.8292   3.971    0.769    0.589   -1.358    0.000    0.000    0.942
  12 Fe2     100467.493   -2.8292   3.971    0.769    0.589   -1.358    0.000    0.000   -0.942
  13 Ni1     130263.461   -1.0621   1.738   -0.836   -0.251    1.087    0.000    0.494    0.000
  14 Ni1     130263.461   -1.0621   1.738   -0.836   -0.251    1.087    0.000   -0.494    0.000

Fe2NiO4, HSE06, 4×4×4 k-points, smearing of 0.03 eV
warnings on these values: stability_check_not_made
atom site       density      spin  moment       xx       yy       zz       xy       xz       yz
   9 Fe1     100465.594   -4.9211   3.891    0.945   -1.427    0.481    0.000    0.000    0.000
  10 Fe1     100465.594   -4.9211   3.891    0.945   -1.427    0.481    0.000    0.000    0.000
  11 Fe2     100461.999   -5.4095   4.082    0.971    0.457   -1.428    0.000    0.000    0.595
  12 Fe2     100461.999   -5.4095   4.082    0.971    0.457   -1.428    0.000    0.000   -0.595
  13 Ni1     130242.557   -2.5146   1.749   -0.814   -0.094    0.909    0.000    0.473    0.000
  14 Ni1     130242.557   -2.5146   1.749   -0.814   -0.094    0.909    0.000   -0.473    0.000
```

```
Ni, r²SCAN, 15×15×15 k-points, smearing of 0.1 eV
warnings on these values: stability_check_not_made
atom site       density      spin  moment       xx       yy       zz       xy       xz       yz
   1 Ni1     130284.948   -1.5670   0.772    0.000    0.000    0.000    0.000    0.000    0.000

Ni, HSE06, 15×15×15 k-points, smearing of 0.1 eV
warnings on these values: filled_band_counts_differ_across_k_points, stability_check_not_made
atom site       density      spin  moment       xx       yy       zz       xy       xz       yz
   1 Ni1     130264.902   -2.9523   1.003    0.000    0.000    0.000    0.000    0.000    0.000
```

The warning filled_band_counts_differ_across_k_points means that more bands are filled at some k-points than at others, as in a metal. The warning stability_check_not_made means that the run didn't test whether a lower electronic state lies close to the one that it found.

Where a site has several atoms, its value is their mean. Where r²SCAN gives a and HSE06 gives b, the result is (a + b)/2 ± |a − b|/2. That ± shows how much the choice of functional matters, together with the k-mesh where the two runs' meshes differ. It leaves out any error that both runs share, such as from the structure or from the atoms' vibrations.

The isomer shift between two sites of one isotope is δ = α Δρ, where Δρ is the difference between the electrons' densities at their nuclei. The factor α depends on how the nucleus's size changes when it is excited, and can have either sign. These runs don't give α, so no shift is stated in mm/s, and whether a spectrometer would resolve two sites is left open. The ratios between one element's differences in density are still those between its differences in isomer shift. A measured line also moves with the atoms' vibrations (the second-order Doppler shift), which isn't included.

Nearly all of the density at a nucleus comes from the innermost shells, which bonding hardly changes, and its total depends on the functional. So a difference is only taken within one functional, from a calculated site that serves as the element's zero. The zero for Fe is Fe1 of FeF2. There r²SCAN's total minus HSE06's is 100449.384 − 100441.011 = +8.373 e/Å³. The zero for Ni is Ni1 of NiF2. There r²SCAN's total minus HSE06's is 130256.088 − 130235.764 = +20.324 e/Å³.

| Phase | Site | Atoms | r²SCAN | HSE06 | Density difference Δρ (e/Å³) |
| --- | --- | --- | --- | --- | --- |
| F1-420 | Fe1 | 1 | 100451.005 − 100449.384 = +1.621 | 100442.485 − 100441.011 = +1.474 | +1.55 ± 0.07 |
| F1-420 | Fe2 | 1 | 100449.099 − 100449.384 = -0.285 | 100440.625 − 100441.011 = -0.386 | -0.34 ± 0.05 |
| F1-420 | Fe3 | 1 | 100449.404 − 100449.384 = +0.020 | 100440.847 − 100441.011 = -0.164 | -0.07 ± 0.09 |
| F1-420 | Fe4 | 1 | 100449.464 − 100449.384 = +0.080 | 100440.932 − 100441.011 = -0.079 | +0.00 ± 0.08 |
| F1-420 | Fe5 | 1 | 100453.035 − 100449.384 = +3.651 | 100443.809 − 100441.011 = +2.798 | +3.22 ± 0.43 |
| F1-420 | Fe6 | 1 | 100449.584 − 100449.384 = +0.200 | 100441.001 − 100441.011 = -0.010 | +0.10 ± 0.11 |
| F1-420 | Fe7 | 1 | 100458.931 − 100449.384 = +9.547 | 100450.483 − 100441.011 = +9.472 | +9.51 ± 0.04 |
| F1-420 | Fe8 | 1 | 100449.171 − 100449.384 = -0.213 | 100440.666 − 100441.011 = -0.345 | -0.28 ± 0.07 |
| F1-420 | Fe9 | 1 | 100452.129 − 100449.384 = +2.745 | 100443.244 − 100441.011 = +2.233 | +2.49 ± 0.26 |
| F1-420 | Fe10 | 1 | 100449.312 − 100449.384 = -0.072 | 100440.855 − 100441.011 = -0.156 | -0.11 ± 0.04 |
| F1-718 | Fe1 | 1 | 100458.563 − 100449.384 = +9.179 | 100450.206 − 100441.011 = +9.195 | +9.19 ± 0.01 |
| F1-718 | Fe2 | 1 | 100449.236 − 100449.384 = -0.148 | 100440.691 − 100441.011 = -0.320 | -0.23 ± 0.09 |
| F1-718 | Fe3 | 1 | 100449.453 − 100449.384 = +0.069 | 100440.913 − 100441.011 = -0.098 | -0.01 ± 0.08 |
| F1-718 | Fe4 | 1 | 100461.140 − 100449.384 = +11.756 | 100453.091 − 100441.011 = +12.080 | +11.92 ± 0.16 |
| F1-718 | Fe5 | 1 | 100449.636 − 100449.384 = +0.252 | 100440.874 − 100441.011 = -0.137 | +0.06 ± 0.19 |
| F1-718 | Fe6 | 1 | 100449.378 − 100449.384 = -0.006 | 100440.902 − 100441.011 = -0.109 | -0.06 ± 0.05 |
| F1-718 | Fe7 | 1 | 100449.383 − 100449.384 = -0.001 | 100440.911 − 100441.011 = -0.100 | -0.05 ± 0.05 |
| F1-718 | Fe8 | 1 | 100449.249 − 100449.384 = -0.135 | 100440.696 − 100441.011 = -0.315 | -0.23 ± 0.09 |
| F1-718 | Fe9 | 1 | 100454.967 − 100449.384 = +5.583 | 100444.454 − 100441.011 = +3.443 | +4.51 ± 1.07 |
| F1-718 | Fe10 | 1 | 100449.530 − 100449.384 = +0.146 | 100440.725 − 100441.011 = -0.286 | -0.07 ± 0.22 |
| FeF2 | Fe1 | 2 | 100449.384 − 100449.384 = +0.000 | 100441.011 − 100441.011 = +0.000 | 0 (by definition) |
| Fe2NiO4 | Fe1 | 2 | 100470.743 − 100449.384 = +21.359 | 100465.594 − 100441.011 = +24.583 | +22.97 ± 1.61 |
| Fe2NiO4 | Fe2 | 2 | 100467.493 − 100449.384 = +18.109 | 100461.999 − 100441.011 = +20.988 | +19.55 ± 1.44 |
| F1-420 | Ni1 | 1 | 130260.656 − 130256.088 = +4.568 | 130240.958 − 130235.764 = +5.194 | +4.88 ± 0.31 |
| F1-420 | Ni2 | 1 | 130260.613 − 130256.088 = +4.525 | 130240.961 − 130235.764 = +5.197 | +4.86 ± 0.34 |
| F1-420 | Ni3 | 1 | 130255.200 − 130256.088 = -0.888 | 130235.447 − 130235.764 = -0.317 | -0.60 ± 0.29 |
| F1-420 | Ni4 | 1 | 130256.904 − 130256.088 = +0.816 | 130237.153 − 130235.764 = +1.389 | +1.10 ± 0.29 |
| F1-420 | Ni5 | 1 | 130255.336 − 130256.088 = -0.752 | 130235.435 − 130235.764 = -0.329 | -0.54 ± 0.21 |
| F1-420 | Ni6 | 1 | 130255.436 − 130256.088 = -0.652 | 130235.558 − 130235.764 = -0.206 | -0.43 ± 0.22 |
| F1-420 | Ni7 | 1 | 130260.074 − 130256.088 = +3.986 | 130240.886 − 130235.764 = +5.122 | +4.55 ± 0.57 |
| F1-420 | Ni8 | 1 | 130255.194 − 130256.088 = -0.894 | 130235.473 − 130235.764 = -0.291 | -0.59 ± 0.30 |
| F1-718 | Ni1 | 1 | 130257.501 − 130256.088 = +1.413 | 130237.883 − 130235.764 = +2.119 | +1.77 ± 0.35 |
| F1-718 | Ni2 | 1 | 130255.251 − 130256.088 = -0.837 | 130235.427 − 130235.764 = -0.337 | -0.59 ± 0.25 |
| F1-718 | Ni3 | 1 | 130257.457 − 130256.088 = +1.369 | 130237.451 − 130235.764 = +1.687 | +1.53 ± 0.16 |
| F1-718 | Ni4 | 1 | 130260.782 − 130256.088 = +4.694 | 130241.072 − 130235.764 = +5.308 | +5.00 ± 0.31 |
| F1-718 | Ni5 | 1 | 130256.217 − 130256.088 = +0.129 | 130237.346 − 130235.764 = +1.582 | +0.86 ± 0.73 |
| F1-718 | Ni6 | 1 | 130255.385 − 130256.088 = -0.703 | 130235.521 − 130235.764 = -0.243 | -0.47 ± 0.23 |
| F1-718 | Ni7 | 1 | 130260.993 − 130256.088 = +4.905 | 130241.277 − 130235.764 = +5.513 | +5.21 ± 0.30 |
| F1-718 | Ni8 | 1 | 130255.224 − 130256.088 = -0.864 | 130235.423 − 130235.764 = -0.341 | -0.60 ± 0.26 |
| NiF2 | Ni1 | 2 | 130256.088 − 130256.088 = +0.000 | 130235.764 − 130235.764 = +0.000 | 0 (by definition) |
| Fe2NiO4 | Ni1 | 2 | 130263.461 − 130256.088 = +7.373 | 130242.557 − 130235.764 = +6.793 | +7.08 ± 0.29 |
| Ni | Ni1 | 1 | 130284.948 − 130256.088 = +28.860 | 130264.902 − 130235.764 = +29.138 | +29.00 ± 0.14 |

Among the sites of Fe in F1-420, Fe2 and Fe7 lie farthest apart in density, and so in isomer shift. Their difference is 100449.099 − 100458.931 = -9.832 e/Å³ in r²SCAN and 100440.625 − 100450.483 = -9.858 e/Å³ in HSE06, or -9.85 ± 0.01 e/Å³. Between F1-420 and a competing phase, the two sites of Fe in the table that an isomer shift would separate least are Fe4 of F1-420 and Fe1 of FeF2. Their difference is 100449.464 − 100449.384 = +0.080 e/Å³ in r²SCAN and 100440.932 − 100441.011 = -0.079 e/Å³ in HSE06, or +0.00 ± 0.08 e/Å³, so the runs disagree about which is the higher. Among the sites of Fe in F1-718, Fe2 and Fe4 lie farthest apart in density, and so in isomer shift. Their difference is 100449.236 − 100461.140 = -11.904 e/Å³ in r²SCAN and 100440.691 − 100453.091 = -12.400 e/Å³ in HSE06, or -12.15 ± 0.25 e/Å³. Between F1-718 and a competing phase, the two sites of Fe in the table that an isomer shift would separate least are Fe3 of F1-718 and Fe1 of FeF2. Their difference is 100449.453 − 100449.384 = +0.069 e/Å³ in r²SCAN and 100440.913 − 100441.011 = -0.098 e/Å³ in HSE06, or -0.01 ± 0.08 e/Å³, so the runs disagree about which is the higher.

Among the sites of Ni in F1-420, Ni1 and Ni3 lie farthest apart in density, and so in isomer shift. Their difference is 130260.656 − 130255.200 = +5.456 e/Å³ in r²SCAN and 130240.958 − 130235.447 = +5.511 e/Å³ in HSE06, or +5.48 ± 0.03 e/Å³. Between F1-420 and a competing phase, the two sites of Ni in the table that an isomer shift would separate least are Ni6 of F1-420 and Ni1 of NiF2. Their difference is 130255.436 − 130256.088 = -0.652 e/Å³ in r²SCAN and 130235.558 − 130235.764 = -0.206 e/Å³ in HSE06, or -0.43 ± 0.22 e/Å³. Among the sites of Ni in F1-718, Ni7 and Ni8 lie farthest apart in density, and so in isomer shift. Their difference is 130260.993 − 130255.224 = +5.769 e/Å³ in r²SCAN and 130241.277 − 130235.423 = +5.854 e/Å³ in HSE06, or +5.81 ± 0.04 e/Å³. Between F1-718 and a competing phase, the two sites of Ni in the table that an isomer shift would separate least are Ni6 of F1-718 and Ni1 of NiF2. Their difference is 130255.385 − 130256.088 = -0.703 e/Å³ in r²SCAN and 130235.521 − 130235.764 = -0.243 e/Å³ in HSE06, or -0.47 ± 0.23 e/Å³.

The field gradient sets the quadrupole splitting, and our DFT code's is a second program's value to set beside VASP's. Each atom's tensor above is diagonalised by itself, and the site's eigenvalues are named so that |Vzz| ≥ |Vyy| ≥ |Vxx|. The asymmetry is η = (Vxx − Vyy)/Vzz. It is left out where |Vzz| is under 0.05 × 10²¹ V/m², since it is then a ratio of two nearly vanishing numbers. The eigenvalues are in 10²¹ V/m².



### Pictures

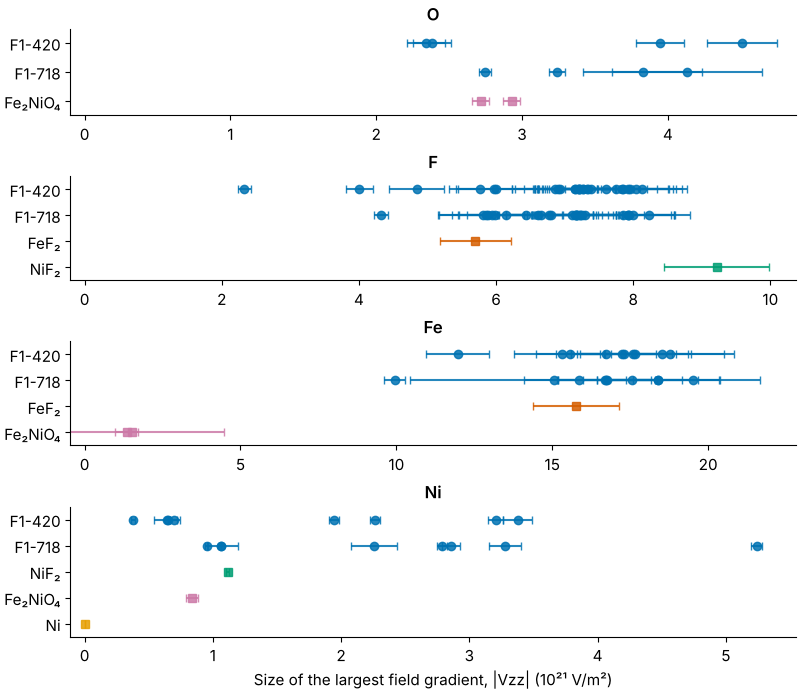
The size of the largest principal field gradient, |Vzz|, at each site of Fe5Ni4O2F14 (F1), as circles, and of its competing phases, as squares, in VASP's r²SCAN+U (with no U in Ni). A bar is the change to LAK. Each element has its own scale.

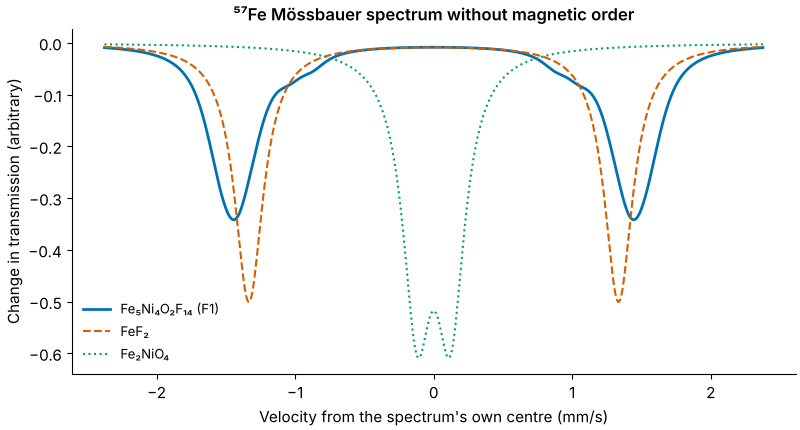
The ⁵⁷Fe Mössbauer spectrum of a powder with no static magnetic field, from VASP's gradients in r²SCAN+U. Lines are drawn 0.25 mm/s wide. Isomer shifts aren't drawn, so every site is centred on zero.


Each is the whole time from the start to the converged result. Like runs can differ several times over from one machine to another.

```
Our DFT code, r²SCAN, densities at the nuclei, Fe5Ni4O2F14 (F1-420), 50 atoms, 500 eV, 4×4×1 k-points: 6.9 min on 16 virtual CPU cores (Intel(R) Xeon(R) Processor @ 2.50GHz)
Our DFT code, HSE06, densities at the nuclei, Fe5Ni4O2F14 (F1-420), 50 atoms, 500 eV, 3×3×1 k-points: 145.5 min on 16 virtual CPU cores (Intel(R) Xeon(R) Processor @ 2.50GHz)
Our DFT code, r²SCAN, densities at the nuclei, Fe5Ni4O2F14 (F1-718), 50 atoms, 500 eV, 4×4×1 k-points: 5.2 min on 16 virtual CPU cores (Intel(R) Xeon(R) Processor @ 2.70GHz)
Our DFT code, HSE06, densities at the nuclei, Fe5Ni4O2F14 (F1-718), 50 atoms, 500 eV, 3×3×1 k-points: 230.7 min on 16 virtual CPU cores (Intel(R) Xeon(R) Processor @ 2.50GHz)
Our DFT code, r²SCAN, densities at the nuclei, FeF2, 6 atoms, 500 eV, 5×4×4 k-points: 0.10 min on 16 virtual CPU cores (Intel(R) Xeon(R) Processor @ 2.50GHz)
Our DFT code, HSE06, densities at the nuclei, FeF2, 6 atoms, 500 eV, 5×4×4 k-points: 0.63 min on 16 virtual CPU cores (Intel(R) Xeon(R) Processor @ 2.60GHz)
Our DFT code, r²SCAN, densities at the nuclei, NiF2, 6 atoms, 500 eV, 6×4×4 k-points: 0.10 min on 16 virtual CPU cores (Intel(R) Xeon(R) Processor @ 2.50GHz)
Our DFT code, HSE06, densities at the nuclei, NiF2, 6 atoms, 500 eV, 6×4×4 k-points: 0.45 min on 16 virtual CPU cores (Intel(R) Xeon(R) Processor @ 2.50GHz)
Our DFT code, r²SCAN, densities at the nuclei, Fe2NiO4, 14 atoms, 500 eV, 4×4×4 k-points: 0.40 min on 16 virtual CPU cores (Intel(R) Xeon(R) Processor @ 2.50GHz)
Our DFT code, HSE06, densities at the nuclei, Fe2NiO4, 14 atoms, 500 eV, 4×4×4 k-points: 3.0 min on 16 virtual CPU cores (Intel(R) Xeon(R) Processor @ 2.50GHz)
Our DFT code, r²SCAN, densities at the nuclei, Ni, 1 atoms, 500 eV, 15×15×15 k-points: 0.05 min on 16 virtual CPU cores (Intel(R) Xeon(R) Processor @ 2.50GHz)
Our DFT code, HSE06, densities at the nuclei, Ni, 1 atoms, 500 eV, 15×15×15 k-points: 0.45 min on 16 virtual CPU cores (Intel(R) Xeon(R) Processor @ 2.50GHz)
```

Further known sources of error: the PAW files or their frozen cores.

## Valence photoemission of Fe5Ni4O2F14, polymorph F1

An X-ray ejects a valence electron from close to a nucleus, where its orbital is much as in the free atom. So the spectrum is the density of filled states, with each element's s, p, d and f parts weighted by that atomic shell's cross-section: I(E) = Σ (σ/s) × D(E), with s the share that is explained below. The weights fall at different rates as the photons harden, so two photon energies tell the orbitals apart.

The states are from r²SCAN+U, at a cutoff of 500 eV, on the structure that r²SCAN+rVV10 relaxed, and are repeated in LAK, a meta-GGA of another design, for an error bar. Their energies are Kohn–Sham levels, which put localised bands at too small a binding energy. Spin–orbit splitting, satellites, lifetimes and the angle of emission are left out. Spectra are broadened to 0.6 eV at half height.

A cross-section is for a whole electron, while D(E) counts only the part of each state that lies inside the atoms' spheres. So each cross-section is divided by the share of the free atom's orbital that lies inside the same sphere. That is rough where the share is small, as for a cation's empty outer shells.

Nothing bound by more than 34 eV is shown.

Orderings of polymorph F1: F1-420, P1, 50 atoms, standing for orderings with 56% of the polymorph's weight at 300 K; F1-718, P1, 50 atoms, standing for orderings with 44% of the polymorph's weight at 300 K. Taken as metals: Ni.

Spins in F1-420 are parallel (ferromagnetic), as relaxed, which need not be the lowest order; in F1-718 are parallel (ferromagnetic), as relaxed, which need not be the lowest order; in FeF2 are parallel (ferromagnetic), as relaxed, which need not be the lowest order; in NiF2 are parallel (ferromagnetic), as relaxed, which need not be the lowest order; in Fe2NiO4 are parallel (ferromagnetic), as relaxed, which need not be the lowest order; in Ni are parallel (ferromagnetic), as relaxed, which need not be the lowest order. U − J is 2 eV on Fe (set by half of HSE06's gap) and 2.5 eV on Ni (set by HSE06's moment), in r²SCAN and LAK alike. The orbitals' filling isn't controlled, so a shell that can be filled in several ways need not be in the lowest, or in the same one in every run. There is no Hubbard U in Ni, since metals and phases without spin get none, so a comparison between a phase with it and one without mixes two methods, which ± leaves out.

For reference, FeF2, NiF2, Fe2NiO4 and Ni are relaxed in the same way and put through the same calculation, but for the U. They made up the lowest mixture of competing phases at 0 K in the learned potential of the structure search. DFT may favour another mixture, so a sample that split could hold other phases, with other spectra.

The cross-sections are calculated for free atoms in their ground configurations, in the Hartree–Fock–Slater model, without relativity. For each electron of a shell l they are σ = (4π²αω/3)[l R(l − 1)² + (l + 1) R(l + 1)²]/(2l + 1), with R the radial dipole integral to the continuum. Each orbital is given the cross-section of the element's outermost shell of that kind. Where the filled s or p shell beneath is in the valence too, states within 6 eV of that deep band's peak are given the deep shell's cross-section instead. A d or f part with no such shell in the valence is mostly the neighbours' tails, and gets no weight.

| Shell | Level in the free atom (eV) | Barns per electron at 1.5 keV | Barns per electron at 6 keV | Radius set for the sphere (Å) | Share inside it |
| --- | --- | --- | --- | --- | --- |
| O 2s | -29.2 | 934 | 18.3 | 0.85 | 0.85 |
| O 2p | -14.2 | 63.5 | 0.31 | 0.85 | 0.778 |
| F 2s | -35.9 | 1400 | 29.8 | 0.85 | 0.908 |
| F 2p | -17.0 | 126 | 0.679 | 0.85 | 0.846 |
| Fe 4s | -7.4 | 330 | 16.4 | 1.32 | 0.387 |
| Fe 4p | -3.6 | 87.4 | 1.55 | 1.32 | 0.124 |
| Fe 3d | -13.1 | 379 | 1.48 | 1.32 | 0.974 |
| Ni 4s | -7.9 | 370 | 19.3 | 1.24 | 0.391 |
| Ni 4p | -3.7 | 98.6 | 1.93 | 1.24 | 0.119 |
| Ni 3d | -15.2 | 661 | 2.87 | 1.24 | 0.979 |

### Fe5Ni4O2F14, polymorph F1, ordering F1-420

In r²SCAN+U, on a 5×5×2 mesh, the highest filled level is at 4.6453 eV. The settings and the last cycles are below, and then, as a sample of VASP's projections, those of the highest filled band of spin up at the first k-point. The atoms are 4 O, 28 F, 10 Fe, 8 Ni, in that order.

```
ENCUT = 500
ISMEAR = 0
SIGMA = 0.03
ISPIN = 2
LDAU = True
LDAUL = -1 -1 2 2
LDAUU = 0.0 0.0 2.0 2.5
METAGGA = R2SCAN
LORBIT = 1
RWIGS = 0.85 0.85 1.32 1.24

       N       E                     dE             d eps       ncg     rms          rms(c)
DAV:  45    -0.463148309900E+03   -0.47750E-04   -0.55759E-04 43584   0.268E-01    0.394E-02
DAV:  46    -0.463148315810E+03   -0.59099E-05   -0.11505E-04 30120   0.161E-01
   1 F= -.46314832E+03 E0= -.46314832E+03  d E =-.102649E-30  mag=    56.0001

band   290 # energy    3.36010748 # occ.  1.00000000
ion      s     py     pz     px    dxy    dyz    dz2    dxz  x2-y2  fy3x2   fxyz   fyz2    fz3   fxz2   fzx2    fx3    tot
    1  0.000  0.012  0.000  0.002  0.000  0.000  0.000  0.000  0.000  0.000  0.000  0.000  0.000  0.000  0.000  0.000  0.014
    2  0.000  0.097  0.006  0.063  0.000  0.000  0.000  0.000  0.000  0.000  0.000  0.000  0.000  0.000  0.000  0.000  0.167
    3  0.000  0.003  0.000  0.002  0.000  0.000  0.000  0.000  0.000  0.000  0.000  0.000  0.000  0.000  0.000  0.000  0.004
    4  0.000  0.113  0.003  0.035  0.000  0.000  0.000  0.000  0.000  0.000  0.000  0.000  0.000  0.000  0.000  0.000  0.151
    5  0.000  0.000  0.000  0.000  0.000  0.000  0.000  0.000  0.000  0.000  0.000  0.000  0.000  0.000  0.000  0.000  0.000
    6  0.000  0.000  0.000  0.000  0.000  0.000  0.000  0.000  0.000  0.000  0.000  0.000  0.000  0.000  0.000  0.000  0.000
    7  0.000  0.000  0.000  0.000  0.000  0.000  0.000  0.000  0.000  0.000  0.000  0.000  0.000  0.000  0.000  0.000  0.000
    8  0.000  0.001  0.000  0.000  0.000  0.000  0.000  0.000  0.000  0.000  0.000  0.000  0.000  0.000  0.000  0.000  0.001
    9  0.000  0.000  0.000  0.000  0.000  0.000  0.000  0.000  0.000  0.000  0.000  0.000  0.000  0.000  0.000  0.000  0.000
   10  0.000  0.000  0.000  0.000  0.000  0.000  0.000  0.000  0.000  0.000  0.000  0.000  0.000  0.000  0.000  0.000  0.000
   11  0.000  0.014  0.000  0.009  0.000  0.000  0.000  0.000  0.000  0.000  0.000  0.000  0.000  0.000  0.000  0.000  0.023
   12  0.000  0.000  0.000  0.000  0.000  0.000  0.000  0.000  0.000  0.000  0.000  0.000  0.000  0.000  0.000  0.000  0.000
   13  0.000  0.000  0.000  0.000  0.000  0.000  0.000  0.000  0.000  0.000  0.000  0.000  0.000  0.000  0.000  0.000  0.000
   14  0.000  0.000  0.000  0.000  0.000  0.000  0.000  0.000  0.000  0.000  0.000  0.000  0.000  0.000  0.000  0.000  0.000
   15  0.000  0.000  0.000  0.000  0.000  0.000  0.000  0.000  0.000  0.000  0.000  0.000  0.000  0.000  0.000  0.000  0.000
   16  0.000  0.006  0.002  0.001  0.000  0.000  0.000  0.000  0.000  0.000  0.000  0.000  0.000  0.000  0.000  0.000  0.009
   17  0.000  0.000  0.000  0.000  0.000  0.000  0.000  0.000  0.000  0.000  0.000  0.000  0.000  0.000  0.000  0.000  0.000
   18  0.000  0.000  0.000  0.000  0.000  0.000  0.000  0.000  0.000  0.000  0.000  0.000  0.000  0.000  0.000  0.000  0.000
   19  0.000  0.000  0.000  0.000  0.000  0.000  0.000  0.000  0.000  0.000  0.000  0.000  0.000  0.000  0.000  0.000  0.000
   20  0.000  0.000  0.000  0.000  0.000  0.000  0.000  0.000  0.000  0.000  0.000  0.000  0.000  0.000  0.000  0.000  0.000
   21  0.000  0.000  0.000  0.000  0.000  0.000  0.000  0.000  0.000  0.000  0.000  0.000  0.000  0.000  0.000  0.000  0.001
   22  0.000  0.000  0.000  0.000  0.000  0.000  0.000  0.000  0.000  0.000  0.000  0.000  0.000  0.000  0.000  0.000  0.000
   23  0.000  0.000  0.000  0.000  0.000  0.000  0.000  0.000  0.000  0.000  0.000  0.000  0.000  0.000  0.000  0.000  0.000
   24  0.000  0.000  0.000  0.000  0.000  0.000  0.000  0.000  0.000  0.000  0.000  0.000  0.000  0.000  0.000  0.000  0.000
   25  0.000  0.018  0.000  0.004  0.000  0.000  0.000  0.000  0.000  0.000  0.000  0.000  0.000  0.000  0.000  0.000  0.022
   26  0.000  0.000  0.000  0.000  0.000  0.000  0.000  0.000  0.000  0.000  0.000  0.000  0.000  0.000  0.000  0.000  0.000
   27  0.000  0.000  0.000  0.000  0.000  0.000  0.000  0.000  0.000  0.000  0.000  0.000  0.000  0.000  0.000  0.000  0.000
   28  0.000  0.000  0.000  0.000  0.000  0.000  0.000  0.000  0.000  0.000  0.000  0.000  0.000  0.000  0.000  0.000  0.000
   29  0.000  0.000  0.000  0.000  0.000  0.000  0.000  0.000  0.000  0.000  0.000  0.000  0.000  0.000  0.000  0.000  0.000
   30  0.000  0.004  0.002  0.003  0.000  0.000  0.000  0.000  0.000  0.000  0.000  0.000  0.000  0.000  0.000  0.000  0.009
   31  0.000  0.000  0.000  0.000  0.000  0.000  0.000  0.000  0.000  0.000  0.000  0.000  0.000  0.000  0.000  0.000  0.000
   32  0.000  0.000  0.000  0.000  0.000  0.000  0.000  0.000  0.000  0.000  0.000  0.000  0.000  0.000  0.000  0.000  0.000
   33  0.000  0.000  0.000  0.000  0.000  0.006  0.000  0.001  0.001  0.000  0.000  0.000  0.000  0.000  0.000  0.000  0.008
   34  0.000  0.000  0.000  0.000  0.000  0.000  0.000  0.000  0.000  0.000  0.000  0.000  0.000  0.000  0.000  0.000  0.000
   35  0.000  0.000  0.000  0.000  0.000  0.000  0.000  0.000  0.000  0.000  0.000  0.000  0.000  0.000  0.000  0.000  0.000
   36  0.000  0.000  0.000  0.000  0.000  0.001  0.000  0.000  0.000  0.000  0.000  0.000  0.000  0.000  0.000  0.000  0.002
   37  0.000  0.002  0.000  0.001  0.005  0.052  0.000  0.015  0.012  0.000  0.000  0.000  0.000  0.000  0.000  0.000  0.088
   38  0.000  0.000  0.000  0.000  0.000  0.000  0.000  0.000  0.000  0.000  0.000  0.000  0.000  0.000  0.000  0.000  0.000
   39  0.000  0.012  0.000  0.005  0.012  0.056  0.000  0.026  0.035  0.000  0.000  0.000  0.000  0.000  0.001  0.000  0.148
   40  0.000  0.000  0.000  0.000  0.000  0.000  0.000  0.000  0.000  0.000  0.000  0.000  0.000  0.000  0.000  0.000  0.000
   41  0.000  0.002  0.000  0.001  0.015  0.113  0.000  0.048  0.029  0.000  0.000  0.001  0.000  0.000  0.000  0.000  0.210
   42  0.000  0.000  0.000  0.000  0.000  0.000  0.000  0.000  0.000  0.000  0.000  0.000  0.000  0.000  0.000  0.000  0.000
   43  0.000  0.001  0.000  0.000  0.002  0.015  0.000  0.005  0.007  0.000  0.000  0.000  0.000  0.000  0.001  0.000  0.032
   44  0.000  0.000  0.000  0.000  0.001  0.007  0.000  0.001  0.001  0.000  0.000  0.000  0.000  0.000  0.000  0.000  0.010
   45  0.000  0.000  0.000  0.000  0.000  0.000  0.000  0.000  0.000  0.000  0.000  0.000  0.000  0.000  0.000  0.000  0.000
   46  0.000  0.000  0.000  0.000  0.000  0.000  0.000  0.001  0.000  0.000  0.000  0.000  0.000  0.000  0.000  0.000  0.002
   47  0.000  0.000  0.000  0.000  0.000  0.000  0.000  0.000  0.000  0.000  0.000  0.000  0.000  0.000  0.000  0.000  0.000
   48  0.000  0.000  0.000  0.000  0.000  0.000  0.000  0.000  0.000  0.000  0.000  0.000  0.000  0.000  0.000  0.000  0.001
   49  0.000  0.000  0.000  0.000  0.000  0.003  0.000  0.002  0.002  0.000  0.000  0.000  0.000  0.000  0.000  0.000  0.008
   50  0.000  0.000  0.000  0.000  0.000  0.000  0.000  0.000  0.000  0.000  0.000  0.000  0.000  0.000  0.000  0.000  0.000
tot    0.002  0.287  0.013  0.127  0.036  0.253  0.001  0.100  0.088  0.000  0.001  0.002  0.000  0.001  0.003  0.000  0.914
```

In LAK+U, on a 5×5×2 mesh, the highest filled level is at 4.9864 eV. The settings and the last cycles are below, and then, as a sample of VASP's projections, those of the highest filled band of spin up at the first k-point. The atoms are 4 O, 28 F, 10 Fe, 8 Ni, in that order.

```
ENCUT = 500
ISMEAR = 0
SIGMA = 0.03
ISPIN = 2
LDAU = True
LDAUL = -1 -1 2 2
LDAUU = 0.0 0.0 2.0 2.5
METAGGA = LAK
LORBIT = 1
RWIGS = 0.85 0.85 1.32 1.24

       N       E                     dE             d eps       ncg     rms          rms(c)
DAV:  32    -0.824766391920E+02   -0.91890E-04   -0.73856E-04 50208   0.258E-01    0.163E-01
DAV:  33    -0.824765968875E+02    0.42305E-04   -0.11102E-04 31088   0.225E-01
   1 F= -.82476597E+02 E0= -.82476597E+02  d E =-.894994E-21  mag=    56.0003

band   290 # energy    3.47854011 # occ.  1.00000000
ion      s     py     pz     px    dxy    dyz    dz2    dxz  x2-y2  fy3x2   fxyz   fyz2    fz3   fxz2   fzx2    fx3    tot
    1  0.000  0.021  0.000  0.004  0.000  0.000  0.000  0.000  0.000  0.000  0.000  0.000  0.000  0.000  0.000  0.000  0.026
    2  0.000  0.095  0.006  0.060  0.000  0.000  0.000  0.000  0.000  0.000  0.000  0.000  0.000  0.000  0.000  0.000  0.161
    3  0.000  0.008  0.001  0.007  0.000  0.000  0.000  0.000  0.000  0.000  0.000  0.000  0.000  0.000  0.000  0.000  0.016
    4  0.000  0.110  0.002  0.034  0.000  0.000  0.000  0.000  0.000  0.000  0.000  0.000  0.000  0.000  0.000  0.000  0.145
    5  0.000  0.000  0.000  0.000  0.000  0.000  0.000  0.000  0.000  0.000  0.000  0.000  0.000  0.000  0.000  0.000  0.000
    6  0.000  0.000  0.000  0.000  0.000  0.000  0.000  0.000  0.000  0.000  0.000  0.000  0.000  0.000  0.000  0.000  0.000
    7  0.000  0.000  0.000  0.000  0.000  0.000  0.000  0.000  0.000  0.000  0.000  0.000  0.000  0.000  0.000  0.000  0.000
    8  0.000  0.002  0.000  0.000  0.000  0.000  0.000  0.000  0.000  0.000  0.000  0.000  0.000  0.000  0.000  0.000  0.003
    9  0.000  0.000  0.000  0.000  0.000  0.000  0.000  0.000  0.000  0.000  0.000  0.000  0.000  0.000  0.000  0.000  0.000
   10  0.000  0.000  0.000  0.000  0.000  0.000  0.000  0.000  0.000  0.000  0.000  0.000  0.000  0.000  0.000  0.000  0.000
   11  0.000  0.013  0.000  0.008  0.000  0.000  0.000  0.000  0.000  0.000  0.000  0.000  0.000  0.000  0.000  0.000  0.021
   12  0.000  0.000  0.000  0.000  0.000  0.000  0.000  0.000  0.000  0.000  0.000  0.000  0.000  0.000  0.000  0.000  0.000
   13  0.000  0.000  0.000  0.000  0.000  0.000  0.000  0.000  0.000  0.000  0.000  0.000  0.000  0.000  0.000  0.000  0.000
   14  0.000  0.000  0.000  0.000  0.000  0.000  0.000  0.000  0.000  0.000  0.000  0.000  0.000  0.000  0.000  0.000  0.000
   15  0.000  0.000  0.000  0.000  0.000  0.000  0.000  0.000  0.000  0.000  0.000  0.000  0.000  0.000  0.000  0.000  0.000
   16  0.000  0.005  0.001  0.001  0.000  0.000  0.000  0.000  0.000  0.000  0.000  0.000  0.000  0.000  0.000  0.000  0.006
   17  0.000  0.000  0.000  0.000  0.000  0.000  0.000  0.000  0.000  0.000  0.000  0.000  0.000  0.000  0.000  0.000  0.000
   18  0.000  0.000  0.000  0.000  0.000  0.000  0.000  0.000  0.000  0.000  0.000  0.000  0.000  0.000  0.000  0.000  0.000
   19  0.000  0.000  0.000  0.000  0.000  0.000  0.000  0.000  0.000  0.000  0.000  0.000  0.000  0.000  0.000  0.000  0.000
   20  0.000  0.000  0.000  0.000  0.000  0.000  0.000  0.000  0.000  0.000  0.000  0.000  0.000  0.000  0.000  0.000  0.000
   21  0.000  0.000  0.000  0.000  0.000  0.000  0.000  0.000  0.000  0.000  0.000  0.000  0.000  0.000  0.000  0.000  0.000
   22  0.000  0.001  0.000  0.001  0.000  0.000  0.000  0.000  0.000  0.000  0.000  0.000  0.000  0.000  0.000  0.000  0.002
   23  0.000  0.000  0.000  0.000  0.000  0.000  0.000  0.000  0.000  0.000  0.000  0.000  0.000  0.000  0.000  0.000  0.000
   24  0.000  0.000  0.000  0.000  0.000  0.000  0.000  0.000  0.000  0.000  0.000  0.000  0.000  0.000  0.000  0.000  0.000
   25  0.000  0.016  0.000  0.004  0.000  0.000  0.000  0.000  0.000  0.000  0.000  0.000  0.000  0.000  0.000  0.000  0.020
   26  0.000  0.000  0.000  0.000  0.000  0.000  0.000  0.000  0.000  0.000  0.000  0.000  0.000  0.000  0.000  0.000  0.000
   27  0.000  0.000  0.000  0.000  0.000  0.000  0.000  0.000  0.000  0.000  0.000  0.000  0.000  0.000  0.000  0.000  0.000
   28  0.000  0.000  0.000  0.000  0.000  0.000  0.000  0.000  0.000  0.000  0.000  0.000  0.000  0.000  0.000  0.000  0.000
   29  0.000  0.000  0.000  0.000  0.000  0.000  0.000  0.000  0.000  0.000  0.000  0.000  0.000  0.000  0.000  0.000  0.000
   30  0.000  0.004  0.001  0.002  0.000  0.000  0.000  0.000  0.000  0.000  0.000  0.000  0.000  0.000  0.000  0.000  0.008
   31  0.000  0.000  0.000  0.000  0.000  0.000  0.000  0.000  0.000  0.000  0.000  0.000  0.000  0.000  0.000  0.000  0.000
   32  0.000  0.000  0.000  0.000  0.000  0.000  0.000  0.000  0.000  0.000  0.000  0.000  0.000  0.000  0.000  0.000  0.000
   33  0.000  0.000  0.000  0.000  0.001  0.015  0.000  0.006  0.004  0.000  0.000  0.000  0.000  0.000  0.000  0.000  0.028
   34  0.000  0.000  0.000  0.000  0.000  0.000  0.000  0.000  0.000  0.000  0.000  0.000  0.000  0.000  0.000  0.000  0.000
   35  0.000  0.000  0.000  0.000  0.000  0.000  0.000  0.000  0.000  0.000  0.000  0.000  0.000  0.000  0.000  0.000  0.000
   36  0.000  0.000  0.000  0.000  0.000  0.001  0.000  0.000  0.000  0.000  0.000  0.000  0.000  0.000  0.000  0.000  0.002
   37  0.000  0.002  0.000  0.001  0.005  0.048  0.000  0.014  0.011  0.000  0.000  0.000  0.000  0.000  0.000  0.000  0.083
   38  0.000  0.000  0.000  0.000  0.000  0.000  0.000  0.000  0.000  0.000  0.000  0.000  0.000  0.000  0.000  0.000  0.000
   39  0.000  0.010  0.000  0.005  0.011  0.053  0.000  0.025  0.029  0.000  0.000  0.000  0.000  0.000  0.001  0.000  0.136
   40  0.000  0.000  0.000  0.000  0.000  0.000  0.000  0.000  0.000  0.000  0.000  0.000  0.000  0.000  0.000  0.000  0.000
   41  0.000  0.002  0.000  0.001  0.017  0.097  0.000  0.050  0.025  0.000  0.000  0.001  0.000  0.000  0.000  0.000  0.193
   42  0.000  0.000  0.000  0.000  0.000  0.000  0.000  0.000  0.000  0.000  0.000  0.000  0.000  0.000  0.000  0.000  0.000
   43  0.000  0.001  0.000  0.000  0.002  0.017  0.000  0.006  0.006  0.000  0.000  0.000  0.000  0.000  0.001  0.000  0.033
   44  0.000  0.000  0.000  0.000  0.000  0.009  0.000  0.002  0.000  0.000  0.000  0.000  0.000  0.000  0.000  0.000  0.013
   45  0.000  0.000  0.000  0.000  0.000  0.000  0.000  0.000  0.000  0.000  0.000  0.000  0.000  0.000  0.000  0.000  0.000
   46  0.000  0.000  0.000  0.000  0.000  0.001  0.000  0.001  0.000  0.000  0.000  0.000  0.000  0.000  0.000  0.000  0.004
   47  0.000  0.000  0.000  0.000  0.000  0.000  0.000  0.000  0.000  0.000  0.000  0.000  0.000  0.000  0.000  0.000  0.000
   48  0.000  0.000  0.000  0.000  0.000  0.000  0.000  0.000  0.000  0.000  0.000  0.000  0.000  0.000  0.000  0.000  0.001
   49  0.000  0.000  0.000  0.000  0.000  0.005  0.000  0.003  0.001  0.000  0.000  0.000  0.000  0.000  0.000  0.000  0.010
   50  0.000  0.000  0.000  0.000  0.000  0.000  0.000  0.000  0.000  0.000  0.000  0.000  0.000  0.000  0.000  0.000  0.000
tot    0.002  0.291  0.011  0.129  0.037  0.247  0.001  0.109  0.077  0.000  0.001  0.002  0.000  0.001  0.003  0.000  0.911
```

The filled states of r²SCAN+U, per eV and atom, summed from VASP's projections with a Gaussian of standard deviation 0.15 eV, and the two spectra in barns per eV and atom, are below. Rows with next to no filled states are left out.

| Binding energy (eV) | O s | O p | F s | F p | Fe s | Fe p | Fe d | Fe f | Ni s | Ni p | Ni d | At 1.5 keV | At 6 keV |
| --- | --- | --- | --- | --- | --- | --- | --- | --- | --- | --- | --- | --- | --- |
| -0.4 | 0.000 | 0.000 | 0.000 | 0.000 | 0.000 | 0.000 | 0.001 | 0.000 | 0.000 | 0.000 | 0.000 | 3.72 | 0.0152 |
| -0.2 | 0.000 | 0.000 | 0.000 | 0.000 | 0.000 | 0.000 | 0.012 | 0.000 | 0.000 | 0.000 | 0.000 | 16.3 | 0.0678 |
| 0.0 | 0.000 | 0.000 | 0.000 | 0.002 | 0.000 | 0.000 | 0.079 | 0.000 | 0.000 | 0.000 | 0.001 | 46.2 | 0.194 |
| 0.2 | 0.000 | 0.001 | 0.000 | 0.008 | 0.000 | 0.000 | 0.252 | 0.000 | 0.000 | 0.000 | 0.002 | 82.6 | 0.35 |
| 0.4 | 0.000 | 0.002 | 0.000 | 0.010 | 0.000 | 0.000 | 0.330 | 0.000 | 0.000 | 0.000 | 0.003 | 90.7 | 0.388 |
| 0.6 | 0.000 | 0.001 | 0.000 | 0.004 | 0.000 | 0.000 | 0.118 | 0.000 | 0.000 | 0.000 | 0.001 | 61.4 | 0.268 |
| 0.8 | 0.000 | 0.001 | 0.000 | 0.001 | 0.000 | 0.000 | 0.031 | 0.000 | 0.000 | 0.000 | 0.001 | 30.6 | 0.144 |
| 1.0 | 0.000 | 0.003 | 0.000 | 0.001 | 0.001 | 0.001 | 0.043 | 0.000 | 0.000 | 0.000 | 0.001 | 18.1 | 0.0969 |
| 1.2 | 0.000 | 0.007 | 0.000 | 0.002 | 0.000 | 0.001 | 0.025 | 0.000 | 0.000 | 0.000 | 0.001 | 14.9 | 0.0854 |
| 1.4 | 0.000 | 0.016 | 0.000 | 0.003 | 0.000 | 0.001 | 0.024 | 0.000 | 0.000 | 0.000 | 0.002 | 15.9 | 0.0918 |
| 1.6 | 0.000 | 0.017 | 0.000 | 0.005 | 0.000 | 0.001 | 0.025 | 0.000 | 0.000 | 0.000 | 0.004 | 24.7 | 0.139 |
| 1.8 | 0.000 | 0.027 | 0.000 | 0.018 | 0.001 | 0.001 | 0.058 | 0.000 | 0.000 | 0.001 | 0.010 | 47.9 | 0.257 |
| 2.0 | 0.000 | 0.036 | 0.000 | 0.050 | 0.001 | 0.001 | 0.142 | 0.000 | 0.000 | 0.001 | 0.018 | 87.1 | 0.453 |
| 2.2 | 0.000 | 0.039 | 0.001 | 0.082 | 0.001 | 0.002 | 0.260 | 0.000 | 0.000 | 0.002 | 0.026 | 133 | 0.683 |
| 2.4 | 0.000 | 0.035 | 0.001 | 0.084 | 0.002 | 0.002 | 0.351 | 0.000 | 0.001 | 0.002 | 0.031 | 173 | 0.893 |
| 2.6 | 0.000 | 0.038 | 0.001 | 0.074 | 0.002 | 0.001 | 0.372 | 0.000 | 0.002 | 0.002 | 0.060 | 206 | 1.07 |
| 2.8 | 0.000 | 0.053 | 0.002 | 0.067 | 0.002 | 0.002 | 0.304 | 0.000 | 0.002 | 0.002 | 0.124 | 242 | 1.27 |
| 3.0 | 0.001 | 0.064 | 0.002 | 0.067 | 0.002 | 0.002 | 0.226 | 0.001 | 0.003 | 0.002 | 0.245 | 301 | 1.56 |
| 3.2 | 0.001 | 0.052 | 0.002 | 0.082 | 0.002 | 0.002 | 0.165 | 0.001 | 0.003 | 0.002 | 0.442 | 374 | 1.88 |
| 3.4 | 0.001 | 0.035 | 0.001 | 0.088 | 0.002 | 0.002 | 0.116 | 0.000 | 0.002 | 0.002 | 0.597 | 421 | 2.05 |
| 3.6 | 0.001 | 0.027 | 0.001 | 0.107 | 0.001 | 0.002 | 0.168 | 0.000 | 0.001 | 0.002 | 0.487 | 415 | 1.99 |
| 3.8 | 0.001 | 0.022 | 0.001 | 0.154 | 0.001 | 0.002 | 0.279 | 0.000 | 0.001 | 0.001 | 0.350 | 386 | 1.85 |
| 4.0 | 0.001 | 0.016 | 0.002 | 0.151 | 0.002 | 0.002 | 0.281 | 0.000 | 0.001 | 0.001 | 0.311 | 371 | 1.78 |
| 4.2 | 0.001 | 0.018 | 0.001 | 0.126 | 0.002 | 0.002 | 0.272 | 0.000 | 0.001 | 0.001 | 0.330 | 388 | 1.86 |
| 4.4 | 0.001 | 0.046 | 0.001 | 0.124 | 0.002 | 0.003 | 0.285 | 0.001 | 0.001 | 0.002 | 0.468 | 423 | 2.03 |
| 4.6 | 0.001 | 0.079 | 0.001 | 0.122 | 0.002 | 0.003 | 0.250 | 0.001 | 0.001 | 0.004 | 0.504 | 415 | 2.02 |
| 4.8 | 0.001 | 0.077 | 0.001 | 0.129 | 0.001 | 0.003 | 0.156 | 0.001 | 0.001 | 0.004 | 0.364 | 345 | 1.72 |
| 5.0 | 0.001 | 0.054 | 0.001 | 0.217 | 0.001 | 0.003 | 0.095 | 0.001 | 0.001 | 0.003 | 0.226 | 262 | 1.37 |
| 5.2 | 0.001 | 0.039 | 0.001 | 0.401 | 0.001 | 0.003 | 0.065 | 0.002 | 0.001 | 0.002 | 0.145 | 207 | 1.15 |
| 5.4 | 0.000 | 0.036 | 0.001 | 0.561 | 0.002 | 0.004 | 0.044 | 0.003 | 0.001 | 0.003 | 0.087 | 183 | 1.09 |
| 5.6 | 0.000 | 0.041 | 0.001 | 0.616 | 0.002 | 0.005 | 0.047 | 0.003 | 0.001 | 0.004 | 0.074 | 177 | 1.11 |
| 5.8 | 0.000 | 0.044 | 0.001 | 0.565 | 0.002 | 0.006 | 0.059 | 0.003 | 0.002 | 0.005 | 0.078 | 180 | 1.18 |
| 6.0 | 0.000 | 0.044 | 0.001 | 0.558 | 0.003 | 0.009 | 0.070 | 0.003 | 0.002 | 0.006 | 0.082 | 190 | 1.3 |
| 6.2 | 0.000 | 0.044 | 0.001 | 0.638 | 0.003 | 0.013 | 0.075 | 0.004 | 0.002 | 0.008 | 0.082 | 205 | 1.46 |
| 6.4 | 0.000 | 0.043 | 0.001 | 0.740 | 0.004 | 0.016 | 0.073 | 0.004 | 0.003 | 0.010 | 0.083 | 217 | 1.63 |
| 6.6 | 0.000 | 0.037 | 0.001 | 0.752 | 0.005 | 0.017 | 0.067 | 0.004 | 0.003 | 0.012 | 0.082 | 219 | 1.72 |
| 6.8 | 0.000 | 0.030 | 0.001 | 0.666 | 0.006 | 0.016 | 0.065 | 0.003 | 0.004 | 0.012 | 0.072 | 209 | 1.74 |
| 7.0 | 0.000 | 0.026 | 0.001 | 0.585 | 0.007 | 0.015 | 0.068 | 0.003 | 0.004 | 0.011 | 0.066 | 199 | 1.73 |
| 7.2 | 0.000 | 0.024 | 0.001 | 0.561 | 0.008 | 0.014 | 0.076 | 0.002 | 0.004 | 0.011 | 0.067 | 196 | 1.77 |
| 7.4 | 0.001 | 0.025 | 0.001 | 0.552 | 0.009 | 0.015 | 0.082 | 0.002 | 0.005 | 0.012 | 0.071 | 199 | 1.87 |
| 7.6 | 0.001 | 0.031 | 0.001 | 0.521 | 0.010 | 0.015 | 0.082 | 0.001 | 0.006 | 0.012 | 0.079 | 202 | 2.01 |
| 7.8 | 0.001 | 0.030 | 0.001 | 0.481 | 0.014 | 0.013 | 0.078 | 0.001 | 0.009 | 0.011 | 0.088 | 205 | 2.19 |
| 8.0 | 0.001 | 0.023 | 0.001 | 0.462 | 0.016 | 0.012 | 0.067 | 0.001 | 0.012 | 0.009 | 0.096 | 209 | 2.39 |
| 8.2 | 0.001 | 0.019 | 0.001 | 0.463 | 0.016 | 0.011 | 0.058 | 0.001 | 0.017 | 0.008 | 0.116 | 210 | 2.52 |
| 8.4 | 0.001 | 0.020 | 0.001 | 0.416 | 0.015 | 0.009 | 0.050 | 0.001 | 0.017 | 0.007 | 0.128 | 200 | 2.46 |
| 8.6 | 0.000 | 0.018 | 0.001 | 0.335 | 0.015 | 0.007 | 0.044 | 0.000 | 0.016 | 0.006 | 0.105 | 168 | 2.18 |
| 8.8 | 0.000 | 0.013 | 0.001 | 0.224 | 0.013 | 0.004 | 0.033 | 0.000 | 0.013 | 0.003 | 0.060 | 122 | 1.71 |
| 9.0 | 0.000 | 0.008 | 0.000 | 0.135 | 0.009 | 0.002 | 0.021 | 0.000 | 0.009 | 0.002 | 0.031 | 76.4 | 1.17 |
| 9.2 | 0.000 | 0.004 | 0.000 | 0.066 | 0.005 | 0.001 | 0.010 | 0.000 | 0.005 | 0.001 | 0.015 | 40.3 | 0.664 |
| 9.4 | 0.000 | 0.001 | 0.000 | 0.014 | 0.001 | 0.000 | 0.002 | 0.000 | 0.001 | 0.000 | 0.003 | 16.2 | 0.281 |
| 9.6 | 0.000 | 0.000 | 0.000 | 0.001 | 0.000 | 0.000 | 0.000 | 0.000 | 0.000 | 0.000 | 0.000 | 4.42 | 0.0798 |
| 19.4 | 0.004 | 0.000 | 0.000 | 0.000 | 0.000 | 0.000 | 0.000 | 0.000 | 0.000 | 0.000 | 0.000 | 19.3 | 0.376 |
| 19.6 | 0.040 | 0.000 | 0.000 | 0.000 | 0.000 | 0.001 | 0.001 | 0.000 | 0.000 | 0.001 | 0.001 | 48.3 | 0.946 |
| 19.8 | 0.084 | 0.000 | 0.000 | 0.000 | 0.001 | 0.001 | 0.001 | 0.000 | 0.001 | 0.002 | 0.002 | 77.3 | 1.52 |
| 20.0 | 0.072 | 0.000 | 0.000 | 0.000 | 0.001 | 0.001 | 0.001 | 0.000 | 0.001 | 0.001 | 0.001 | 95.9 | 1.9 |
| 20.2 | 0.100 | 0.000 | 0.000 | 0.000 | 0.001 | 0.002 | 0.002 | 0.000 | 0.001 | 0.002 | 0.002 | 111 | 2.2 |
| 20.4 | 0.117 | 0.000 | 0.000 | 0.000 | 0.001 | 0.002 | 0.002 | 0.000 | 0.002 | 0.002 | 0.002 | 112 | 2.22 |
| 20.6 | 0.072 | 0.000 | 0.000 | 0.000 | 0.001 | 0.002 | 0.002 | 0.000 | 0.001 | 0.001 | 0.001 | 90.1 | 1.8 |
| 20.8 | 0.053 | 0.000 | 0.000 | 0.000 | 0.001 | 0.001 | 0.001 | 0.000 | 0.001 | 0.001 | 0.000 | 60.2 | 1.22 |
| 21.0 | 0.023 | 0.000 | 0.000 | 0.000 | 0.001 | 0.000 | 0.000 | 0.000 | 0.001 | 0.000 | 0.000 | 32.2 | 0.657 |
| 21.2 | 0.002 | 0.000 | 0.000 | 0.000 | 0.000 | 0.000 | 0.000 | 0.000 | 0.000 | 0.000 | 0.000 | 11.9 | 0.245 |
| 25.2 | 0.000 | 0.000 | 0.011 | 0.000 | 0.000 | 0.000 | 0.000 | 0.000 | 0.000 | 0.000 | 0.000 | 121 | 2.56 |
| 25.4 | 0.000 | 0.000 | 0.140 | 0.000 | 0.000 | 0.001 | 0.001 | 0.000 | 0.000 | 0.000 | 0.001 | 407 | 8.63 |
| 25.6 | 0.000 | 0.000 | 0.561 | 0.000 | 0.001 | 0.003 | 0.004 | 0.001 | 0.000 | 0.002 | 0.003 | 899 | 19.1 |
| 25.8 | 0.000 | 0.000 | 1.054 | 0.000 | 0.002 | 0.007 | 0.007 | 0.002 | 0.001 | 0.004 | 0.004 | 1360 | 28.8 |
| 26.0 | 0.000 | 0.000 | 1.111 | 0.000 | 0.004 | 0.008 | 0.007 | 0.002 | 0.002 | 0.004 | 0.003 | 1460 | 31 |
| 26.2 | 0.000 | 0.000 | 0.774 | 0.000 | 0.004 | 0.005 | 0.004 | 0.001 | 0.003 | 0.003 | 0.002 | 1190 | 25.3 |
| 26.4 | 0.000 | 0.000 | 0.453 | 0.000 | 0.003 | 0.002 | 0.001 | 0.000 | 0.002 | 0.002 | 0.001 | 789 | 16.9 |
| 26.6 | 0.000 | 0.000 | 0.259 | 0.000 | 0.001 | 0.001 | 0.001 | 0.000 | 0.002 | 0.001 | 0.001 | 467 | 9.98 |
| 26.8 | 0.000 | 0.000 | 0.134 | 0.000 | 0.000 | 0.000 | 0.000 | 0.000 | 0.001 | 0.001 | 0.000 | 257 | 5.48 |
| 27.0 | 0.000 | 0.000 | 0.069 | 0.000 | 0.000 | 0.000 | 0.000 | 0.000 | 0.000 | 0.000 | 0.000 | 131 | 2.81 |
| 27.2 | 0.000 | 0.000 | 0.028 | 0.000 | 0.000 | 0.000 | 0.000 | 0.000 | 0.000 | 0.000 | 0.000 | 58.8 | 1.26 |
| 27.4 | 0.000 | 0.000 | 0.003 | 0.000 | 0.000 | 0.000 | 0.000 | 0.000 | 0.000 | 0.000 | 0.000 | 19.8 | 0.422 |

The peaks at 1.5 keV are below. A peak's place in LAK is the energy that has the same share of the electrons above it.

| Phase | Binding energy (eV) | In LAK (eV) | Height (b/eV per atom) | Made of |
| --- | --- | --- | --- | --- |
| F1-420 | 0.3 ± <0.1 | 0.3 | 92.2 | Fe d 96% |
| F1-420 | 3.5 ± 0.2 | 3.7 | 424 | Ni d 78%, Fe d 15% |
| F1-420 | 4.5 ± 0.3 | 4.8 | 427 | Ni d 69%, Fe d 23% |
| F1-420 | 6.5 ± 0.2 | 6.7 | 220 | F p 48%, Ni d 25%, Fe d 12% |
| F1-420 | 20.3 ± 0.6 | 20.9 | 114 | O s 94% |
| F1-420 | 25.9 ± 0.9 | 26.8 | 1460 | F s 99% |

### Fe5Ni4O2F14, polymorph F1, ordering F1-718

In r²SCAN+U, on a 5×5×2 mesh, the highest filled level is at 4.6401 eV. The settings and the last cycles are below, and then, as a sample of VASP's projections, those of the highest filled band of spin up at the first k-point. The atoms are 4 O, 28 F, 10 Fe, 8 Ni, in that order.

```
ENCUT = 500
ISMEAR = 0
SIGMA = 0.03
ISPIN = 2
LDAU = True
LDAUL = -1 -1 2 2
LDAUU = 0.0 0.0 2.0 2.5
METAGGA = R2SCAN
LORBIT = 1
RWIGS = 0.85 0.85 1.32 1.24

       N       E                     dE             d eps       ncg     rms          rms(c)
DAV:  36    -0.462628439726E+03   -0.10164E-03   -0.50889E-04 40536   0.132E-01    0.466E-02
DAV:  37    -0.462628448687E+03   -0.89607E-05   -0.65586E-05 24832   0.104E-01
   1 F= -.46262845E+03 E0= -.46262845E+03  d E =-.310751E-67  mag=    56.0001

band   290 # energy    3.03797266 # occ.  1.00000000
ion      s     py     pz     px    dxy    dyz    dz2    dxz  x2-y2  fy3x2   fxyz   fyz2    fz3   fxz2   fzx2    fx3    tot
    1  0.000  0.067  0.000  0.024  0.000  0.000  0.000  0.000  0.000  0.000  0.000  0.000  0.000  0.000  0.000  0.000  0.091
    2  0.000  0.070  0.001  0.038  0.000  0.000  0.000  0.000  0.000  0.000  0.000  0.000  0.000  0.000  0.000  0.000  0.110
    3  0.000  0.040  0.001  0.026  0.000  0.000  0.000  0.000  0.000  0.000  0.000  0.000  0.000  0.000  0.000  0.000  0.067
    4  0.000  0.110  0.005  0.024  0.000  0.000  0.000  0.000  0.000  0.000  0.000  0.000  0.000  0.000  0.000  0.000  0.139
    5  0.000  0.000  0.000  0.000  0.000  0.000  0.000  0.000  0.000  0.000  0.000  0.000  0.000  0.000  0.000  0.000  0.000
    6  0.000  0.000  0.000  0.000  0.000  0.000  0.000  0.000  0.000  0.000  0.000  0.000  0.000  0.000  0.000  0.000  0.000
    7  0.000  0.000  0.000  0.000  0.000  0.000  0.000  0.000  0.000  0.000  0.000  0.000  0.000  0.000  0.000  0.000  0.000
    8  0.000  0.002  0.000  0.001  0.000  0.000  0.000  0.000  0.000  0.000  0.000  0.000  0.000  0.000  0.000  0.000  0.003
    9  0.000  0.000  0.000  0.000  0.000  0.000  0.000  0.000  0.000  0.000  0.000  0.000  0.000  0.000  0.000  0.000  0.000
   10  0.000  0.000  0.000  0.000  0.000  0.000  0.000  0.000  0.000  0.000  0.000  0.000  0.000  0.000  0.000  0.000  0.000
   11  0.000  0.009  0.001  0.001  0.000  0.000  0.000  0.000  0.000  0.000  0.000  0.000  0.000  0.000  0.000  0.000  0.011
   12  0.000  0.000  0.000  0.000  0.000  0.000  0.000  0.000  0.000  0.000  0.000  0.000  0.000  0.000  0.000  0.000  0.001
   13  0.000  0.000  0.000  0.000  0.000  0.000  0.000  0.000  0.000  0.000  0.000  0.000  0.000  0.000  0.000  0.000  0.000
   14  0.000  0.000  0.000  0.000  0.000  0.000  0.000  0.000  0.000  0.000  0.000  0.000  0.000  0.000  0.000  0.000  0.000
   15  0.000  0.000  0.000  0.000  0.000  0.000  0.000  0.000  0.000  0.000  0.000  0.000  0.000  0.000  0.000  0.000  0.001
   16  0.000  0.003  0.000  0.000  0.000  0.000  0.000  0.000  0.000  0.000  0.000  0.000  0.000  0.000  0.000  0.000  0.003
   17  0.000  0.000  0.000  0.000  0.000  0.000  0.000  0.000  0.000  0.000  0.000  0.000  0.000  0.000  0.000  0.000  0.000
   18  0.000  0.000  0.000  0.000  0.000  0.000  0.000  0.000  0.000  0.000  0.000  0.000  0.000  0.000  0.000  0.000  0.000
   19  0.000  0.000  0.000  0.000  0.000  0.000  0.000  0.000  0.000  0.000  0.000  0.000  0.000  0.000  0.000  0.000  0.000
   20  0.000  0.000  0.000  0.000  0.000  0.000  0.000  0.000  0.000  0.000  0.000  0.000  0.000  0.000  0.000  0.000  0.000
   21  0.000  0.002  0.000  0.000  0.000  0.000  0.000  0.000  0.000  0.000  0.000  0.000  0.000  0.000  0.000  0.000  0.002
   22  0.000  0.002  0.000  0.001  0.000  0.000  0.000  0.000  0.000  0.000  0.000  0.000  0.000  0.000  0.000  0.000  0.003
   23  0.000  0.000  0.000  0.000  0.000  0.000  0.000  0.000  0.000  0.000  0.000  0.000  0.000  0.000  0.000  0.000  0.000
   24  0.000  0.000  0.000  0.000  0.000  0.000  0.000  0.000  0.000  0.000  0.000  0.000  0.000  0.000  0.000  0.000  0.000
   25  0.000  0.006  0.001  0.005  0.000  0.000  0.000  0.000  0.000  0.000  0.000  0.000  0.000  0.000  0.000  0.000  0.012
   26  0.000  0.000  0.000  0.000  0.000  0.000  0.000  0.000  0.000  0.000  0.000  0.000  0.000  0.000  0.000  0.000  0.001
   27  0.000  0.000  0.000  0.000  0.000  0.000  0.000  0.000  0.000  0.000  0.000  0.000  0.000  0.000  0.000  0.000  0.000
   28  0.000  0.000  0.000  0.000  0.000  0.000  0.000  0.000  0.000  0.000  0.000  0.000  0.000  0.000  0.000  0.000  0.000
   29  0.000  0.000  0.000  0.000  0.000  0.000  0.000  0.000  0.000  0.000  0.000  0.000  0.000  0.000  0.000  0.000  0.000
   30  0.000  0.001  0.001  0.001  0.000  0.000  0.000  0.000  0.000  0.000  0.000  0.000  0.000  0.000  0.000  0.000  0.003
   31  0.000  0.000  0.000  0.000  0.000  0.000  0.000  0.000  0.000  0.000  0.000  0.000  0.000  0.000  0.000  0.000  0.000
   32  0.000  0.000  0.000  0.000  0.000  0.000  0.000  0.000  0.000  0.000  0.000  0.000  0.000  0.000  0.000  0.000  0.000
   33  0.000  0.006  0.000  0.002  0.002  0.062  0.000  0.019  0.020  0.000  0.000  0.000  0.000  0.000  0.001  0.000  0.113
   34  0.000  0.000  0.000  0.000  0.000  0.000  0.000  0.000  0.000  0.000  0.000  0.000  0.000  0.000  0.000  0.000  0.000
   35  0.000  0.000  0.000  0.000  0.000  0.000  0.000  0.002  0.000  0.000  0.000  0.000  0.000  0.000  0.000  0.000  0.003
   36  0.000  0.005  0.000  0.002  0.010  0.035  0.002  0.023  0.005  0.000  0.000  0.000  0.000  0.000  0.001  0.000  0.084
   37  0.000  0.000  0.000  0.000  0.000  0.000  0.000  0.000  0.000  0.000  0.000  0.000  0.000  0.000  0.000  0.000  0.001
   38  0.000  0.000  0.000  0.000  0.000  0.000  0.000  0.000  0.000  0.000  0.000  0.000  0.000  0.000  0.000  0.000  0.000
   39  0.000  0.000  0.000  0.000  0.000  0.000  0.000  0.000  0.000  0.000  0.000  0.000  0.000  0.000  0.000  0.000  0.000
   40  0.000  0.000  0.000  0.000  0.000  0.000  0.000  0.000  0.000  0.000  0.000  0.000  0.000  0.000  0.000  0.000  0.001
   41  0.000  0.004  0.000  0.001  0.008  0.043  0.000  0.018  0.018  0.000  0.000  0.000  0.000  0.000  0.000  0.000  0.092
   42  0.000  0.000  0.000  0.000  0.000  0.001  0.000  0.000  0.000  0.000  0.000  0.000  0.000  0.000  0.000  0.000  0.001
   43  0.000  0.000  0.000  0.000  0.000  0.005  0.001  0.009  0.004  0.000  0.000  0.000  0.000  0.000  0.000  0.000  0.020
   44  0.000  0.000  0.000  0.000  0.000  0.000  0.000  0.000  0.000  0.000  0.000  0.000  0.000  0.000  0.000  0.000  0.000
   45  0.000  0.001  0.000  0.001  0.001  0.018  0.000  0.009  0.004  0.000  0.000  0.000  0.000  0.000  0.000  0.000  0.034
   46  0.000  0.001  0.000  0.001  0.002  0.015  0.001  0.013  0.005  0.000  0.000  0.000  0.000  0.000  0.001  0.000  0.040
   47  0.001  0.001  0.000  0.001  0.001  0.006  0.001  0.007  0.002  0.000  0.000  0.000  0.000  0.000  0.000  0.000  0.019
   48  0.000  0.000  0.000  0.000  0.000  0.001  0.000  0.000  0.000  0.000  0.000  0.000  0.000  0.000  0.000  0.000  0.001
   49  0.000  0.001  0.000  0.000  0.001  0.030  0.000  0.005  0.002  0.000  0.000  0.000  0.000  0.000  0.001  0.000  0.041
   50  0.000  0.000  0.000  0.000  0.000  0.000  0.000  0.000  0.000  0.000  0.000  0.000  0.000  0.000  0.000  0.000  0.000
tot    0.002  0.333  0.013  0.130  0.025  0.216  0.006  0.107  0.060  0.000  0.001  0.001  0.000  0.001  0.005  0.000  0.899
```

In LAK+U, on a 5×5×2 mesh, the highest filled level is at 5.1084 eV. The settings and the last cycles are below, and then, as a sample of VASP's projections, those of the highest filled band of spin up at the first k-point. The atoms are 4 O, 28 F, 10 Fe, 8 Ni, in that order.

```
ENCUT = 500
ISMEAR = 0
SIGMA = 0.03
ISPIN = 2
LDAU = True
LDAUL = -1 -1 2 2
LDAUU = 0.0 0.0 2.0 2.5
METAGGA = LAK
LORBIT = 1
RWIGS = 0.85 0.85 1.32 1.24

       N       E                     dE             d eps       ncg     rms          rms(c)
DAV:   4    -0.821249636343E+02   -0.63018E-05   -0.11946E-05 25305   0.706E-02    0.983E-03
DAV:   5    -0.821249688929E+02   -0.52586E-05   -0.92891E-06 24945   0.548E-02
   1 F= -.82124969E+02 E0= -.82124969E+02  d E =-.647109E-85  mag=    56.0000

band   290 # energy    3.16205014 # occ.  1.00000000
ion      s     py     pz     px    dxy    dyz    dz2    dxz  x2-y2  fy3x2   fxyz   fyz2    fz3   fxz2   fzx2    fx3    tot
    1  0.000  0.018  0.000  0.008  0.000  0.000  0.000  0.000  0.000  0.000  0.000  0.000  0.000  0.000  0.000  0.000  0.027
    2  0.000  0.122  0.003  0.051  0.000  0.000  0.000  0.000  0.000  0.000  0.000  0.000  0.000  0.000  0.000  0.000  0.176
    3  0.000  0.012  0.001  0.005  0.000  0.000  0.000  0.000  0.000  0.000  0.000  0.000  0.000  0.000  0.000  0.000  0.019
    4  0.000  0.108  0.005  0.045  0.000  0.000  0.000  0.000  0.000  0.000  0.000  0.000  0.000  0.000  0.000  0.000  0.159
    5  0.000  0.000  0.000  0.000  0.000  0.000  0.000  0.000  0.000  0.000  0.000  0.000  0.000  0.000  0.000  0.000  0.000
    6  0.000  0.001  0.000  0.000  0.000  0.000  0.000  0.000  0.000  0.000  0.000  0.000  0.000  0.000  0.000  0.000  0.001
    7  0.000  0.000  0.000  0.000  0.000  0.000  0.000  0.000  0.000  0.000  0.000  0.000  0.000  0.000  0.000  0.000  0.001
    8  0.000  0.001  0.000  0.000  0.000  0.000  0.000  0.000  0.000  0.000  0.000  0.000  0.000  0.000  0.000  0.000  0.001
    9  0.000  0.000  0.000  0.000  0.000  0.000  0.000  0.000  0.000  0.000  0.000  0.000  0.000  0.000  0.000  0.000  0.000
   10  0.000  0.000  0.000  0.000  0.000  0.000  0.000  0.000  0.000  0.000  0.000  0.000  0.000  0.000  0.000  0.000  0.000
   11  0.000  0.017  0.002  0.001  0.000  0.000  0.000  0.000  0.000  0.000  0.000  0.000  0.000  0.000  0.000  0.000  0.021
   12  0.000  0.000  0.000  0.000  0.000  0.000  0.000  0.000  0.000  0.000  0.000  0.000  0.000  0.000  0.000  0.000  0.000
   13  0.000  0.000  0.000  0.000  0.000  0.000  0.000  0.000  0.000  0.000  0.000  0.000  0.000  0.000  0.000  0.000  0.000
   14  0.000  0.000  0.000  0.000  0.000  0.000  0.000  0.000  0.000  0.000  0.000  0.000  0.000  0.000  0.000  0.000  0.000
   15  0.000  0.001  0.000  0.000  0.000  0.000  0.000  0.000  0.000  0.000  0.000  0.000  0.000  0.000  0.000  0.000  0.001
   16  0.000  0.004  0.000  0.000  0.000  0.000  0.000  0.000  0.000  0.000  0.000  0.000  0.000  0.000  0.000  0.000  0.004
   17  0.000  0.000  0.000  0.000  0.000  0.000  0.000  0.000  0.000  0.000  0.000  0.000  0.000  0.000  0.000  0.000  0.000
   18  0.000  0.000  0.000  0.000  0.000  0.000  0.000  0.000  0.000  0.000  0.000  0.000  0.000  0.000  0.000  0.000  0.000
   19  0.000  0.001  0.000  0.000  0.000  0.000  0.000  0.000  0.000  0.000  0.000  0.000  0.000  0.000  0.000  0.000  0.001
   20  0.000  0.000  0.000  0.000  0.000  0.000  0.000  0.000  0.000  0.000  0.000  0.000  0.000  0.000  0.000  0.000  0.000
   21  0.000  0.000  0.000  0.000  0.000  0.000  0.000  0.000  0.000  0.000  0.000  0.000  0.000  0.000  0.000  0.000  0.000
   22  0.000  0.000  0.000  0.000  0.000  0.000  0.000  0.000  0.000  0.000  0.000  0.000  0.000  0.000  0.000  0.000  0.001
   23  0.000  0.000  0.000  0.000  0.000  0.000  0.000  0.000  0.000  0.000  0.000  0.000  0.000  0.000  0.000  0.000  0.000
   24  0.000  0.000  0.000  0.000  0.000  0.000  0.000  0.000  0.000  0.000  0.000  0.000  0.000  0.000  0.000  0.000  0.000
   25  0.000  0.008  0.002  0.010  0.000  0.000  0.000  0.000  0.000  0.000  0.000  0.000  0.000  0.000  0.000  0.000  0.020
   26  0.000  0.000  0.000  0.000  0.000  0.000  0.000  0.000  0.000  0.000  0.000  0.000  0.000  0.000  0.000  0.000  0.000
   27  0.000  0.000  0.000  0.000  0.000  0.000  0.000  0.000  0.000  0.000  0.000  0.000  0.000  0.000  0.000  0.000  0.000
   28  0.000  0.000  0.000  0.000  0.000  0.000  0.000  0.000  0.000  0.000  0.000  0.000  0.000  0.000  0.000  0.000  0.000
   29  0.000  0.000  0.000  0.000  0.000  0.000  0.000  0.000  0.000  0.000  0.000  0.000  0.000  0.000  0.000  0.000  0.000
   30  0.000  0.005  0.000  0.002  0.000  0.000  0.000  0.000  0.000  0.000  0.000  0.000  0.000  0.000  0.000  0.000  0.007
   31  0.000  0.000  0.000  0.000  0.000  0.000  0.000  0.000  0.000  0.000  0.000  0.000  0.000  0.000  0.000  0.000  0.000
   32  0.000  0.000  0.000  0.000  0.000  0.000  0.000  0.000  0.000  0.000  0.000  0.000  0.000  0.000  0.000  0.000  0.000
   33  0.000  0.007  0.000  0.003  0.011  0.041  0.000  0.026  0.025  0.000  0.000  0.000  0.000  0.000  0.001  0.000  0.115
   34  0.000  0.000  0.000  0.000  0.000  0.000  0.000  0.000  0.000  0.000  0.000  0.000  0.000  0.000  0.000  0.000  0.000
   35  0.000  0.000  0.000  0.000  0.000  0.000  0.000  0.005  0.001  0.000  0.000  0.000  0.000  0.000  0.000  0.000  0.006
   36  0.000  0.001  0.000  0.000  0.001  0.015  0.000  0.009  0.000  0.000  0.000  0.000  0.000  0.000  0.001  0.000  0.027
   37  0.000  0.000  0.000  0.000  0.000  0.000  0.000  0.000  0.000  0.000  0.000  0.000  0.000  0.000  0.000  0.000  0.000
   38  0.000  0.000  0.000  0.000  0.000  0.000  0.000  0.000  0.000  0.000  0.000  0.000  0.000  0.000  0.000  0.000  0.000
   39  0.000  0.000  0.000  0.000  0.000  0.000  0.000  0.000  0.000  0.000  0.000  0.000  0.000  0.000  0.000  0.000  0.000
   40  0.000  0.000  0.000  0.000  0.000  0.001  0.000  0.000  0.001  0.000  0.000  0.000  0.000  0.000  0.000  0.000  0.002
   41  0.000  0.005  0.000  0.001  0.010  0.091  0.000  0.027  0.040  0.000  0.000  0.000  0.000  0.000  0.000  0.000  0.176
   42  0.000  0.000  0.000  0.000  0.000  0.000  0.000  0.000  0.000  0.000  0.000  0.000  0.000  0.000  0.000  0.000  0.000
   43  0.000  0.000  0.000  0.000  0.000  0.001  0.000  0.002  0.001  0.000  0.000  0.000  0.000  0.000  0.000  0.000  0.005
   44  0.000  0.000  0.000  0.000  0.000  0.000  0.000  0.000  0.000  0.000  0.000  0.000  0.000  0.000  0.000  0.000  0.000
   45  0.000  0.001  0.000  0.001  0.001  0.018  0.000  0.013  0.007  0.000  0.000  0.000  0.000  0.000  0.000  0.000  0.042
   46  0.000  0.003  0.000  0.001  0.003  0.027  0.001  0.011  0.017  0.000  0.000  0.000  0.000  0.000  0.001  0.000  0.065
   47  0.000  0.000  0.000  0.000  0.000  0.002  0.000  0.002  0.001  0.000  0.000  0.000  0.000  0.000  0.000  0.000  0.005
   48  0.000  0.000  0.000  0.000  0.000  0.002  0.000  0.000  0.000  0.000  0.000  0.000  0.000  0.000  0.000  0.000  0.002
   49  0.000  0.000  0.000  0.000  0.000  0.012  0.000  0.003  0.000  0.000  0.000  0.000  0.000  0.000  0.001  0.000  0.016
   50  0.000  0.000  0.000  0.000  0.000  0.000  0.000  0.000  0.000  0.000  0.000  0.000  0.000  0.000  0.000  0.000  0.000
tot    0.001  0.315  0.017  0.132  0.028  0.210  0.003  0.098  0.092  0.000  0.001  0.001  0.000  0.000  0.004  0.000  0.902
```

The filled states of r²SCAN+U, per eV and atom, summed from VASP's projections with a Gaussian of standard deviation 0.15 eV, and the two spectra in barns per eV and atom, are below. Rows with next to no filled states are left out.

| Binding energy (eV) | O s | O p | F s | F p | Fe s | Fe p | Fe d | Fe f | Ni s | Ni p | Ni d | At 1.5 keV | At 6 keV |
| --- | --- | --- | --- | --- | --- | --- | --- | --- | --- | --- | --- | --- | --- |
| -0.4 | 0.000 | 0.000 | 0.000 | 0.000 | 0.000 | 0.000 | 0.001 | 0.000 | 0.000 | 0.000 | 0.000 | 4.4 | 0.0177 |
| -0.2 | 0.000 | 0.000 | 0.000 | 0.000 | 0.000 | 0.000 | 0.016 | 0.000 | 0.000 | 0.000 | 0.000 | 17.5 | 0.0722 |
| 0.0 | 0.000 | 0.000 | 0.000 | 0.002 | 0.000 | 0.000 | 0.093 | 0.000 | 0.000 | 0.000 | 0.000 | 44.7 | 0.188 |
| 0.2 | 0.000 | 0.002 | 0.000 | 0.007 | 0.000 | 0.000 | 0.224 | 0.000 | 0.000 | 0.000 | 0.002 | 74.1 | 0.319 |
| 0.4 | 0.000 | 0.002 | 0.000 | 0.008 | 0.001 | 0.000 | 0.270 | 0.000 | 0.000 | 0.000 | 0.003 | 79.2 | 0.352 |
| 0.6 | 0.000 | 0.001 | 0.000 | 0.003 | 0.000 | 0.000 | 0.105 | 0.000 | 0.000 | 0.000 | 0.004 | 56.5 | 0.27 |
| 0.8 | 0.000 | 0.003 | 0.000 | 0.001 | 0.001 | 0.000 | 0.040 | 0.000 | 0.001 | 0.001 | 0.009 | 32.5 | 0.18 |
| 1.0 | 0.000 | 0.002 | 0.000 | 0.001 | 0.000 | 0.000 | 0.030 | 0.000 | 0.000 | 0.000 | 0.006 | 21.7 | 0.132 |
| 1.2 | 0.000 | 0.002 | 0.000 | 0.001 | 0.000 | 0.001 | 0.044 | 0.000 | 0.000 | 0.000 | 0.002 | 19.2 | 0.113 |
| 1.4 | 0.000 | 0.008 | 0.000 | 0.002 | 0.000 | 0.001 | 0.034 | 0.000 | 0.000 | 0.000 | 0.003 | 20.9 | 0.119 |
| 1.6 | 0.000 | 0.026 | 0.000 | 0.006 | 0.000 | 0.001 | 0.029 | 0.000 | 0.000 | 0.001 | 0.009 | 30.4 | 0.171 |
| 1.8 | 0.000 | 0.038 | 0.000 | 0.019 | 0.000 | 0.001 | 0.059 | 0.000 | 0.000 | 0.001 | 0.016 | 54.7 | 0.296 |
| 2.0 | 0.000 | 0.042 | 0.000 | 0.057 | 0.001 | 0.002 | 0.147 | 0.000 | 0.000 | 0.001 | 0.026 | 94.8 | 0.497 |
| 2.2 | 0.000 | 0.047 | 0.001 | 0.088 | 0.001 | 0.002 | 0.259 | 0.000 | 0.001 | 0.002 | 0.036 | 141 | 0.733 |
| 2.4 | 0.000 | 0.047 | 0.001 | 0.082 | 0.002 | 0.002 | 0.333 | 0.000 | 0.001 | 0.002 | 0.046 | 182 | 0.949 |
| 2.6 | 0.000 | 0.048 | 0.001 | 0.070 | 0.002 | 0.002 | 0.345 | 0.000 | 0.002 | 0.002 | 0.089 | 217 | 1.14 |
| 2.8 | 0.000 | 0.054 | 0.002 | 0.061 | 0.002 | 0.003 | 0.272 | 0.001 | 0.002 | 0.002 | 0.166 | 258 | 1.35 |
| 3.0 | 0.000 | 0.054 | 0.002 | 0.065 | 0.002 | 0.003 | 0.197 | 0.001 | 0.003 | 0.002 | 0.292 | 319 | 1.64 |
| 3.2 | 0.000 | 0.041 | 0.002 | 0.080 | 0.002 | 0.002 | 0.143 | 0.000 | 0.002 | 0.002 | 0.495 | 391 | 1.95 |
| 3.4 | 0.000 | 0.030 | 0.001 | 0.084 | 0.002 | 0.002 | 0.114 | 0.000 | 0.002 | 0.002 | 0.613 | 426 | 2.07 |
| 3.6 | 0.001 | 0.022 | 0.001 | 0.109 | 0.002 | 0.002 | 0.196 | 0.000 | 0.001 | 0.001 | 0.450 | 404 | 1.94 |
| 3.8 | 0.001 | 0.014 | 0.001 | 0.150 | 0.002 | 0.002 | 0.299 | 0.000 | 0.001 | 0.001 | 0.289 | 366 | 1.75 |
| 4.0 | 0.001 | 0.012 | 0.001 | 0.149 | 0.001 | 0.002 | 0.270 | 0.000 | 0.001 | 0.001 | 0.287 | 359 | 1.72 |
| 4.2 | 0.001 | 0.029 | 0.001 | 0.136 | 0.002 | 0.002 | 0.231 | 0.001 | 0.001 | 0.002 | 0.383 | 394 | 1.9 |
| 4.4 | 0.001 | 0.050 | 0.001 | 0.132 | 0.002 | 0.003 | 0.243 | 0.001 | 0.001 | 0.002 | 0.518 | 432 | 2.09 |
| 4.6 | 0.001 | 0.067 | 0.002 | 0.123 | 0.002 | 0.004 | 0.232 | 0.001 | 0.001 | 0.003 | 0.513 | 413 | 2.02 |
| 4.8 | 0.001 | 0.076 | 0.002 | 0.136 | 0.001 | 0.004 | 0.158 | 0.001 | 0.001 | 0.004 | 0.322 | 331 | 1.68 |
| 5.0 | 0.001 | 0.059 | 0.001 | 0.242 | 0.001 | 0.004 | 0.123 | 0.001 | 0.001 | 0.003 | 0.164 | 247 | 1.33 |
| 5.2 | 0.000 | 0.041 | 0.001 | 0.419 | 0.002 | 0.003 | 0.118 | 0.002 | 0.001 | 0.003 | 0.110 | 202 | 1.16 |
| 5.4 | 0.000 | 0.038 | 0.001 | 0.543 | 0.002 | 0.004 | 0.078 | 0.003 | 0.001 | 0.003 | 0.081 | 184 | 1.12 |
| 5.6 | 0.000 | 0.040 | 0.001 | 0.586 | 0.003 | 0.005 | 0.063 | 0.003 | 0.001 | 0.004 | 0.071 | 177 | 1.13 |
| 5.8 | 0.000 | 0.038 | 0.001 | 0.554 | 0.003 | 0.006 | 0.070 | 0.003 | 0.001 | 0.004 | 0.073 | 179 | 1.18 |
| 6.0 | 0.000 | 0.039 | 0.001 | 0.560 | 0.003 | 0.009 | 0.077 | 0.003 | 0.002 | 0.005 | 0.077 | 190 | 1.29 |
| 6.2 | 0.000 | 0.042 | 0.001 | 0.657 | 0.003 | 0.013 | 0.084 | 0.004 | 0.002 | 0.008 | 0.081 | 207 | 1.47 |
| 6.4 | 0.000 | 0.042 | 0.001 | 0.746 | 0.004 | 0.016 | 0.083 | 0.004 | 0.003 | 0.010 | 0.080 | 220 | 1.64 |
| 6.6 | 0.000 | 0.039 | 0.001 | 0.738 | 0.005 | 0.017 | 0.078 | 0.004 | 0.003 | 0.012 | 0.078 | 220 | 1.74 |
| 6.8 | 0.000 | 0.033 | 0.001 | 0.663 | 0.006 | 0.017 | 0.074 | 0.004 | 0.004 | 0.011 | 0.071 | 210 | 1.75 |
| 7.0 | 0.000 | 0.027 | 0.001 | 0.582 | 0.007 | 0.015 | 0.073 | 0.003 | 0.004 | 0.011 | 0.063 | 198 | 1.73 |
| 7.2 | 0.000 | 0.023 | 0.001 | 0.553 | 0.008 | 0.014 | 0.079 | 0.002 | 0.005 | 0.010 | 0.062 | 194 | 1.76 |
| 7.4 | 0.001 | 0.023 | 0.001 | 0.556 | 0.009 | 0.015 | 0.083 | 0.002 | 0.005 | 0.011 | 0.067 | 197 | 1.85 |
| 7.6 | 0.001 | 0.026 | 0.001 | 0.526 | 0.010 | 0.015 | 0.081 | 0.001 | 0.007 | 0.011 | 0.080 | 202 | 2 |
| 7.8 | 0.001 | 0.027 | 0.001 | 0.499 | 0.013 | 0.013 | 0.079 | 0.001 | 0.009 | 0.011 | 0.089 | 207 | 2.2 |
| 8.0 | 0.001 | 0.025 | 0.001 | 0.476 | 0.018 | 0.013 | 0.071 | 0.001 | 0.012 | 0.009 | 0.095 | 209 | 2.39 |
| 8.2 | 0.000 | 0.024 | 0.001 | 0.446 | 0.017 | 0.012 | 0.064 | 0.001 | 0.015 | 0.008 | 0.110 | 207 | 2.47 |
| 8.4 | 0.000 | 0.023 | 0.001 | 0.405 | 0.016 | 0.010 | 0.059 | 0.001 | 0.017 | 0.007 | 0.116 | 192 | 2.39 |
| 8.6 | 0.000 | 0.018 | 0.001 | 0.320 | 0.016 | 0.007 | 0.047 | 0.000 | 0.016 | 0.005 | 0.086 | 156 | 2.09 |
| 8.8 | 0.000 | 0.011 | 0.000 | 0.204 | 0.012 | 0.004 | 0.033 | 0.000 | 0.012 | 0.003 | 0.045 | 111 | 1.61 |
| 9.0 | 0.000 | 0.006 | 0.000 | 0.130 | 0.008 | 0.002 | 0.024 | 0.000 | 0.009 | 0.001 | 0.026 | 71.8 | 1.12 |
| 9.2 | 0.000 | 0.004 | 0.000 | 0.079 | 0.005 | 0.001 | 0.014 | 0.000 | 0.006 | 0.001 | 0.016 | 42.5 | 0.698 |
| 9.4 | 0.000 | 0.002 | 0.000 | 0.031 | 0.002 | 0.000 | 0.005 | 0.000 | 0.002 | 0.001 | 0.006 | 20.9 | 0.351 |
| 9.6 | 0.000 | 0.000 | 0.000 | 0.004 | 0.000 | 0.000 | 0.001 | 0.000 | 0.000 | 0.000 | 0.001 | 7.4 | 0.125 |
| 19.4 | 0.006 | 0.000 | 0.000 | 0.000 | 0.000 | 0.000 | 0.000 | 0.000 | 0.000 | 0.000 | 0.000 | 23.2 | 0.453 |
| 19.6 | 0.048 | 0.000 | 0.000 | 0.000 | 0.000 | 0.001 | 0.001 | 0.000 | 0.000 | 0.001 | 0.001 | 55.1 | 1.08 |
| 19.8 | 0.092 | 0.000 | 0.000 | 0.000 | 0.001 | 0.002 | 0.002 | 0.000 | 0.001 | 0.002 | 0.002 | 83.8 | 1.65 |
| 20.0 | 0.072 | 0.000 | 0.000 | 0.000 | 0.001 | 0.002 | 0.001 | 0.000 | 0.001 | 0.001 | 0.001 | 98.9 | 1.96 |
| 20.2 | 0.098 | 0.000 | 0.000 | 0.000 | 0.001 | 0.002 | 0.002 | 0.000 | 0.002 | 0.002 | 0.002 | 111 | 2.22 |
| 20.4 | 0.121 | 0.000 | 0.000 | 0.000 | 0.002 | 0.002 | 0.003 | 0.001 | 0.002 | 0.002 | 0.002 | 112 | 2.23 |
| 20.6 | 0.070 | 0.000 | 0.000 | 0.000 | 0.001 | 0.001 | 0.001 | 0.000 | 0.001 | 0.001 | 0.001 | 87.5 | 1.75 |
| 20.8 | 0.043 | 0.000 | 0.000 | 0.000 | 0.001 | 0.001 | 0.001 | 0.000 | 0.001 | 0.001 | 0.000 | 53.6 | 1.09 |
| 21.0 | 0.015 | 0.000 | 0.000 | 0.000 | 0.000 | 0.000 | 0.000 | 0.000 | 0.000 | 0.000 | 0.000 | 25.6 | 0.526 |
| 21.2 | 0.001 | 0.000 | 0.000 | 0.000 | 0.000 | 0.000 | 0.000 | 0.000 | 0.000 | 0.000 | 0.000 | 8.42 | 0.175 |
| 25.2 | 0.000 | 0.000 | 0.019 | 0.000 | 0.000 | 0.000 | 0.000 | 0.000 | 0.000 | 0.000 | 0.000 | 147 | 3.11 |
| 25.4 | 0.000 | 0.000 | 0.186 | 0.000 | 0.000 | 0.001 | 0.001 | 0.000 | 0.000 | 0.001 | 0.001 | 450 | 9.54 |
| 25.6 | 0.000 | 0.000 | 0.609 | 0.000 | 0.001 | 0.004 | 0.004 | 0.001 | 0.001 | 0.002 | 0.003 | 918 | 19.5 |
| 25.8 | 0.000 | 0.000 | 1.001 | 0.000 | 0.002 | 0.007 | 0.007 | 0.002 | 0.001 | 0.004 | 0.004 | 1320 | 27.9 |
| 26.0 | 0.000 | 0.000 | 1.032 | 0.000 | 0.004 | 0.007 | 0.007 | 0.002 | 0.002 | 0.004 | 0.003 | 1390 | 29.6 |
| 26.2 | 0.000 | 0.000 | 0.767 | 0.000 | 0.005 | 0.005 | 0.004 | 0.001 | 0.003 | 0.003 | 0.002 | 1150 | 24.5 |
| 26.4 | 0.000 | 0.000 | 0.462 | 0.000 | 0.003 | 0.002 | 0.002 | 0.001 | 0.002 | 0.002 | 0.001 | 789 | 16.8 |
| 26.6 | 0.000 | 0.000 | 0.265 | 0.000 | 0.002 | 0.001 | 0.001 | 0.000 | 0.001 | 0.001 | 0.001 | 483 | 10.3 |
| 26.8 | 0.000 | 0.000 | 0.159 | 0.000 | 0.001 | 0.001 | 0.000 | 0.000 | 0.001 | 0.001 | 0.001 | 277 | 5.93 |
| 27.0 | 0.000 | 0.000 | 0.078 | 0.000 | 0.000 | 0.000 | 0.000 | 0.000 | 0.000 | 0.000 | 0.000 | 143 | 3.06 |
| 27.2 | 0.000 | 0.000 | 0.019 | 0.000 | 0.000 | 0.000 | 0.000 | 0.000 | 0.000 | 0.000 | 0.000 | 58.6 | 1.25 |
| 27.4 | 0.000 | 0.000 | 0.001 | 0.000 | 0.000 | 0.000 | 0.000 | 0.000 | 0.000 | 0.000 | 0.000 | 16.5 | 0.352 |

The peaks at 1.5 keV are below. A peak's place in LAK is the energy that has the same share of the electrons above it.

| Phase | Binding energy (eV) | In LAK (eV) | Height (b/eV per atom) | Made of |
| --- | --- | --- | --- | --- |
| F1-718 | 0.3 ± 0.1 | 0.4 | 80.9 | Fe d 95% |
| F1-718 | 3.4 ± 0.4 | 3.8 | 426 | Ni d 80%, Fe d 14% |
| F1-718 | 4.4 ± 0.5 | 4.9 | 432 | Ni d 71%, Fe d 21% |
| F1-718 | 6.5 ± 0.4 | 6.9 | 222 | F p 48%, Ni d 24%, Fe d 14% |
| F1-718 | 20.3 ± 0.9 | 21.2 | 115 | O s 93% |
| F1-718 | 25.9 ± 1.0 | 26.9 | 1400 | F s 99% |

### FeF2, a competing phase

In r²SCAN+U, on a 8×6×6 mesh, the highest filled level is at 3.8204 eV. The settings and the last cycles are below, and then, as a sample of VASP's projections, those of the highest filled band of spin up at the first k-point. The atoms are 4 F, 2 Fe, in that order.

```
ENCUT = 500
ISMEAR = 0
SIGMA = 0.03
ISPIN = 2
LDAU = True
LDAUL = -1 2
LDAUU = 0.0 2.0
METAGGA = R2SCAN
LORBIT = 1
RWIGS = 0.85 1.32

       N       E                     dE             d eps       ncg     rms          rms(c)
DAV:  15    -0.567523509216E+02   -0.34058E-04   -0.36650E-04 16624   0.616E-01    0.347E-02
DAV:  16    -0.567523556614E+02   -0.47397E-05   -0.44970E-05 11512   0.288E-01
   1 F= -.56752356E+02 E0= -.56752356E+02  d E =-.453226E-92  mag=     7.9997

band    34 # energy    2.57561043 # occ.  1.00000000
ion      s     py     pz     px    dxy    dyz    dz2    dxz  x2-y2  fy3x2   fxyz   fyz2    fz3   fxz2   fzx2    fx3    tot
    1  0.000  0.037  0.000  0.037  0.000  0.000  0.000  0.000  0.000  0.000  0.000  0.000  0.000  0.000  0.000  0.000  0.074
    2  0.000  0.037  0.000  0.037  0.000  0.000  0.000  0.000  0.000  0.000  0.000  0.000  0.000  0.000  0.000  0.000  0.074
    3  0.000  0.037  0.000  0.037  0.000  0.000  0.000  0.000  0.000  0.000  0.000  0.000  0.000  0.000  0.000  0.000  0.074
    4  0.000  0.037  0.000  0.037  0.000  0.000  0.000  0.000  0.000  0.000  0.000  0.000  0.000  0.000  0.000  0.000  0.074
    5  0.000  0.000  0.000  0.000  0.034  0.000  0.300  0.000  0.000  0.000  0.000  0.000  0.000  0.000  0.000  0.000  0.335
    6  0.000  0.000  0.000  0.000  0.034  0.000  0.300  0.000  0.000  0.000  0.000  0.000  0.000  0.000  0.000  0.000  0.335
tot    0.001  0.147  0.000  0.147  0.069  0.000  0.600  0.000  0.000  0.000  0.000  0.000  0.000  0.000  0.000  0.000  0.964
```

In LAK+U, on a 8×6×6 mesh, the highest filled level is at 4.1503 eV. The settings and the last cycles are below, and then, as a sample of VASP's projections, those of the highest filled band of spin up at the first k-point. The atoms are 4 F, 2 Fe, in that order.

```
ENCUT = 500
ISMEAR = 0
SIGMA = 0.03
ISPIN = 2
LDAU = True
LDAUL = -1 2
LDAUU = 0.0 2.0
METAGGA = LAK
LORBIT = 1
RWIGS = 0.85 1.32

       N       E                     dE             d eps       ncg     rms          rms(c)
DAV:  19    -0.164787911660E+02    0.32439E-04   -0.38354E-06  6232   0.557E-02    0.386E-03
DAV:  20    -0.164787940304E+02   -0.28643E-05   -0.22586E-06  6152   0.490E-02
   1 F= -.16478794E+02 E0= -.16478794E+02  d E =-.304524E-29  mag=     8.0000

band    34 # energy    2.51693538 # occ.  1.00000000
ion      s     py     pz     px    dxy    dyz    dz2    dxz  x2-y2  fy3x2   fxyz   fyz2    fz3   fxz2   fzx2    fx3    tot
    1  0.000  0.037  0.000  0.037  0.000  0.000  0.000  0.000  0.000  0.000  0.000  0.000  0.000  0.000  0.000  0.000  0.075
    2  0.000  0.037  0.000  0.037  0.000  0.000  0.000  0.000  0.000  0.000  0.000  0.000  0.000  0.000  0.000  0.000  0.075
    3  0.000  0.037  0.000  0.037  0.000  0.000  0.000  0.000  0.000  0.000  0.000  0.000  0.000  0.000  0.000  0.000  0.075
    4  0.000  0.037  0.000  0.037  0.000  0.000  0.000  0.000  0.000  0.000  0.000  0.000  0.000  0.000  0.000  0.000  0.075
    5  0.000  0.000  0.000  0.000  0.038  0.000  0.294  0.000  0.000  0.000  0.000  0.000  0.000  0.000  0.000  0.000  0.332
    6  0.000  0.000  0.000  0.000  0.038  0.000  0.294  0.000  0.000  0.000  0.000  0.000  0.000  0.000  0.000  0.000  0.332
tot    0.001  0.149  0.000  0.149  0.075  0.000  0.588  0.000  0.000  0.000  0.000  0.000  0.000  0.000  0.000  0.000  0.963
```

The filled states of r²SCAN+U, per eV and atom, summed from VASP's projections with a Gaussian of standard deviation 0.15 eV, and the two spectra in barns per eV and atom, are below. Rows with next to no filled states are left out.

| Binding energy (eV) | F s | F p | Fe s | Fe p | Fe d | Fe f | At 1.5 keV | At 6 keV |
| --- | --- | --- | --- | --- | --- | --- | --- | --- |
| -0.4 | 0.000 | 0.000 | 0.000 | 0.000 | 0.009 | 0.000 | 35.3 | 0.149 |
| -0.2 | 0.000 | 0.004 | 0.000 | 0.000 | 0.178 | 0.000 | 105 | 0.451 |
| 0.0 | 0.000 | 0.017 | 0.002 | 0.001 | 0.670 | 0.000 | 175 | 0.761 |
| 0.2 | 0.000 | 0.015 | 0.003 | 0.001 | 0.541 | 0.000 | 162 | 0.719 |
| 0.4 | 0.000 | 0.003 | 0.001 | 0.000 | 0.100 | 0.000 | 84.3 | 0.381 |
| 0.6 | 0.000 | 0.000 | 0.000 | 0.000 | 0.004 | 0.000 | 24.7 | 0.114 |
| 1.0 | 0.000 | 0.000 | 0.000 | 0.000 | 0.001 | 0.000 | 3.08 | 0.0141 |
| 1.2 | 0.000 | 0.004 | 0.000 | 0.000 | 0.009 | 0.000 | 11.3 | 0.0527 |
| 1.4 | 0.000 | 0.019 | 0.000 | 0.000 | 0.042 | 0.000 | 35 | 0.167 |
| 1.6 | 0.000 | 0.067 | 0.001 | 0.000 | 0.147 | 0.000 | 81.4 | 0.395 |
| 1.8 | 0.001 | 0.129 | 0.002 | 0.001 | 0.315 | 0.000 | 144 | 0.707 |
| 2.0 | 0.002 | 0.157 | 0.003 | 0.002 | 0.493 | 0.001 | 200 | 0.988 |
| 2.2 | 0.002 | 0.116 | 0.004 | 0.003 | 0.552 | 0.001 | 231 | 1.13 |
| 2.4 | 0.002 | 0.072 | 0.003 | 0.003 | 0.607 | 0.000 | 231 | 1.11 |
| 2.6 | 0.002 | 0.059 | 0.002 | 0.002 | 0.490 | 0.001 | 207 | 0.995 |
| 2.8 | 0.004 | 0.062 | 0.001 | 0.002 | 0.384 | 0.001 | 179 | 0.882 |
| 3.0 | 0.004 | 0.055 | 0.001 | 0.002 | 0.339 | 0.001 | 170 | 0.848 |
| 3.2 | 0.004 | 0.070 | 0.001 | 0.002 | 0.403 | 0.000 | 188 | 0.908 |
| 3.4 | 0.003 | 0.132 | 0.001 | 0.001 | 0.555 | 0.001 | 211 | 0.968 |
| 3.6 | 0.001 | 0.138 | 0.001 | 0.001 | 0.507 | 0.001 | 210 | 0.927 |
| 3.8 | 0.000 | 0.085 | 0.001 | 0.001 | 0.387 | 0.001 | 201 | 0.869 |
| 4.0 | 0.000 | 0.074 | 0.001 | 0.002 | 0.555 | 0.001 | 199 | 0.854 |
| 4.2 | 0.000 | 0.048 | 0.001 | 0.001 | 0.525 | 0.000 | 168 | 0.717 |
| 4.4 | 0.000 | 0.022 | 0.000 | 0.000 | 0.169 | 0.000 | 103 | 0.447 |
| 4.6 | 0.000 | 0.096 | 0.000 | 0.000 | 0.014 | 0.000 | 63.2 | 0.313 |
| 4.8 | 0.000 | 0.413 | 0.000 | 0.001 | 0.005 | 0.003 | 79 | 0.448 |
| 5.0 | 0.000 | 0.854 | 0.001 | 0.003 | 0.019 | 0.007 | 120 | 0.704 |
| 5.2 | 0.001 | 0.957 | 0.002 | 0.005 | 0.042 | 0.008 | 145 | 0.875 |
| 5.4 | 0.001 | 0.755 | 0.002 | 0.006 | 0.063 | 0.007 | 152 | 0.944 |
| 5.6 | 0.001 | 0.675 | 0.002 | 0.011 | 0.088 | 0.007 | 165 | 1.07 |
| 5.8 | 0.001 | 0.872 | 0.003 | 0.024 | 0.119 | 0.009 | 194 | 1.33 |
| 6.0 | 0.001 | 1.067 | 0.005 | 0.033 | 0.135 | 0.010 | 222 | 1.62 |
| 6.2 | 0.002 | 1.050 | 0.008 | 0.036 | 0.121 | 0.010 | 229 | 1.81 |
| 6.4 | 0.002 | 0.933 | 0.011 | 0.039 | 0.109 | 0.009 | 216 | 1.85 |
| 6.6 | 0.002 | 0.774 | 0.012 | 0.032 | 0.108 | 0.007 | 197 | 1.81 |
| 6.8 | 0.002 | 0.654 | 0.016 | 0.025 | 0.108 | 0.005 | 185 | 1.78 |
| 7.0 | 0.002 | 0.650 | 0.017 | 0.026 | 0.126 | 0.004 | 184 | 1.8 |
| 7.2 | 0.001 | 0.648 | 0.016 | 0.026 | 0.165 | 0.004 | 189 | 1.88 |
| 7.4 | 0.001 | 0.601 | 0.021 | 0.023 | 0.176 | 0.003 | 189 | 2.02 |
| 7.6 | 0.001 | 0.572 | 0.031 | 0.022 | 0.148 | 0.002 | 178 | 2.18 |
| 7.8 | 0.001 | 0.498 | 0.037 | 0.019 | 0.106 | 0.002 | 156 | 2.16 |
| 8.0 | 0.001 | 0.351 | 0.030 | 0.014 | 0.081 | 0.001 | 126 | 1.9 |
| 8.2 | 0.001 | 0.268 | 0.024 | 0.010 | 0.076 | 0.001 | 99.5 | 1.55 |
| 8.4 | 0.000 | 0.205 | 0.022 | 0.006 | 0.062 | 0.001 | 74.3 | 1.19 |
| 8.6 | 0.000 | 0.119 | 0.015 | 0.002 | 0.038 | 0.000 | 47.3 | 0.791 |
| 8.8 | 0.000 | 0.038 | 0.005 | 0.000 | 0.011 | 0.000 | 22.8 | 0.4 |
| 9.0 | 0.000 | 0.005 | 0.001 | 0.000 | 0.001 | 0.000 | 7.59 | 0.14 |
| 24.8 | 0.001 | 0.000 | 0.000 | 0.000 | 0.000 | 0.000 | 65.4 | 1.39 |
| 25.0 | 0.036 | 0.000 | 0.000 | 0.000 | 0.000 | 0.000 | 322 | 6.82 |
| 25.2 | 0.434 | 0.000 | 0.001 | 0.005 | 0.005 | 0.002 | 948 | 20.1 |
| 25.4 | 1.327 | 0.000 | 0.003 | 0.015 | 0.016 | 0.006 | 1750 | 37.1 |
| 25.6 | 1.761 | 0.000 | 0.008 | 0.020 | 0.020 | 0.007 | 2120 | 45 |
| 25.8 | 1.231 | 0.000 | 0.011 | 0.013 | 0.011 | 0.004 | 1750 | 37.2 |
| 26.0 | 0.528 | 0.000 | 0.009 | 0.005 | 0.003 | 0.001 | 1020 | 21.7 |
| 26.2 | 0.143 | 0.000 | 0.003 | 0.001 | 0.001 | 0.000 | 423 | 9.07 |
| 26.4 | 0.019 | 0.000 | 0.001 | 0.000 | 0.000 | 0.000 | 126 | 2.72 |
| 26.6 | 0.001 | 0.000 | 0.000 | 0.000 | 0.000 | 0.000 | 26.1 | 0.562 |

The peaks at 1.5 keV are below. A peak's place in LAK is the energy that has the same share of the electrons above it.

| Phase | Binding energy (eV) | In LAK (eV) | Height (b/eV per atom) | Made of |
| --- | --- | --- | --- | --- |
| FeF2 | 0.1 ± <0.1 | 0.1 | 181 | Fe d 98% |
| FeF2 | 2.3 ± 0.4 | 2.7 | 234 | Fe d 91% |
| FeF2 | 3.5 ± 0.3 | 3.8 | 213 | Fe d 90% |
| FeF2 | 6.2 ± 0.3 | 6.5 | 229 | F p 65%, Fe d 21%, Fe p 11% |
| FeF2 | 25.6 ± 0.9 | 26.5 | 2120 | F s 99% |

### NiF2, a competing phase

In r²SCAN+U, on a 9×6×6 mesh, the highest filled level is at 1.5522 eV. The settings and the last cycles are below, and then, as a sample of VASP's projections, those of the highest filled band of spin up at the first k-point. The atoms are 4 F, 2 Ni, in that order.

```
ENCUT = 500
ISMEAR = 0
SIGMA = 0.03
ISPIN = 2
LDAU = True
LDAUL = -1 2
LDAUU = 0.0 2.5
METAGGA = R2SCAN
LORBIT = 1
RWIGS = 0.85 1.24

       N       E                     dE             d eps       ncg     rms          rms(c)
DAV:  16    -0.502813350752E+02    0.75256E-05   -0.56623E-05  9488   0.204E-01    0.101E-02
DAV:  17    -0.502813364980E+02   -0.14228E-05   -0.48038E-06  6292   0.666E-02
   1 F= -.50281336E+02 E0= -.50281336E+02  d E =-.518527-133  mag=     4.0000

band    34 # energy    1.55215163 # occ.  1.00000000
ion      s     py     pz     px    dxy    dyz    dz2    dxz  x2-y2  fy3x2   fxyz   fyz2    fz3   fxz2   fzx2    fx3    tot
    1  0.000  0.047  0.000  0.047  0.000  0.000  0.000  0.000  0.000  0.000  0.000  0.000  0.000  0.000  0.000  0.000  0.094
    2  0.000  0.047  0.000  0.047  0.000  0.000  0.000  0.000  0.000  0.000  0.000  0.000  0.000  0.000  0.000  0.000  0.094
    3  0.000  0.047  0.000  0.047  0.000  0.000  0.000  0.000  0.000  0.000  0.000  0.000  0.000  0.000  0.000  0.000  0.094
    4  0.000  0.047  0.000  0.047  0.000  0.000  0.000  0.000  0.000  0.000  0.000  0.000  0.000  0.000  0.000  0.000  0.094
    5  0.001  0.000  0.000  0.000  0.047  0.000  0.240  0.000  0.000  0.000  0.000  0.000  0.000  0.000  0.000  0.000  0.288
    6  0.001  0.000  0.000  0.000  0.047  0.000  0.240  0.000  0.000  0.000  0.000  0.000  0.000  0.000  0.000  0.000  0.288
tot    0.002  0.188  0.000  0.188  0.095  0.000  0.480  0.000  0.000  0.000  0.000  0.000  0.000  0.000  0.000  0.000  0.952
```

In LAK+U, on a 9×6×6 mesh, the highest filled level is at 1.6577 eV. The settings and the last cycles are below, and then, as a sample of VASP's projections, those of the highest filled band of spin up at the first k-point. The atoms are 4 F, 2 Ni, in that order.

```
ENCUT = 500
ISMEAR = 0
SIGMA = 0.03
ISPIN = 2
LDAU = True
LDAUL = -1 2
LDAUU = 0.0 2.5
METAGGA = LAK
LORBIT = 1
RWIGS = 0.85 1.24

       N       E                     dE             d eps       ncg     rms          rms(c)
DAV:  20    -0.370648452068E+01   -0.64410E-05   -0.13110E-06  5460   0.524E-02    0.926E-04
DAV:  21    -0.370648600410E+01   -0.14834E-05   -0.10415E-06  5372   0.509E-02
   1 F= -.37064860E+01 E0= -.37064860E+01  d E =-.865382-107  mag=     4.0000

band    34 # energy    1.65774156 # occ.  1.00000000
ion      s     py     pz     px    dxy    dyz    dz2    dxz  x2-y2  fy3x2   fxyz   fyz2    fz3   fxz2   fzx2    fx3    tot
    1  0.000  0.047  0.000  0.047  0.000  0.000  0.000  0.000  0.000  0.000  0.000  0.000  0.000  0.000  0.000  0.000  0.094
    2  0.000  0.047  0.000  0.047  0.000  0.000  0.000  0.000  0.000  0.000  0.000  0.000  0.000  0.000  0.000  0.000  0.094
    3  0.000  0.047  0.000  0.047  0.000  0.000  0.000  0.000  0.000  0.000  0.000  0.000  0.000  0.000  0.000  0.000  0.094
    4  0.000  0.047  0.000  0.047  0.000  0.000  0.000  0.000  0.000  0.000  0.000  0.000  0.000  0.000  0.000  0.000  0.094
    5  0.001  0.000  0.000  0.000  0.059  0.000  0.228  0.000  0.000  0.000  0.000  0.000  0.000  0.000  0.000  0.000  0.288
    6  0.001  0.000  0.000  0.000  0.059  0.000  0.228  0.000  0.000  0.000  0.000  0.000  0.000  0.000  0.000  0.000  0.288
tot    0.002  0.187  0.000  0.187  0.118  0.000  0.457  0.000  0.000  0.000  0.000  0.000  0.000  0.000  0.000  0.000  0.951
```

The filled states of r²SCAN+U, per eV and atom, summed from VASP's projections with a Gaussian of standard deviation 0.15 eV, and the two spectra in barns per eV and atom, are below. Rows with next to no filled states are left out.

| Binding energy (eV) | F s | F p | Ni s | Ni p | Ni d | Ni f | At 1.5 keV | At 6 keV |
| --- | --- | --- | --- | --- | --- | --- | --- | --- |
| -0.2 | 0.000 | 0.002 | 0.000 | 0.000 | 0.004 | 0.000 | 31.2 | 0.14 |
| 0.0 | 0.000 | 0.020 | 0.000 | 0.000 | 0.066 | 0.000 | 119 | 0.533 |
| 0.2 | 0.000 | 0.110 | 0.000 | 0.000 | 0.358 | 0.000 | 298 | 1.34 |
| 0.4 | 0.000 | 0.241 | 0.001 | 0.001 | 0.751 | 0.001 | 546 | 2.48 |
| 0.6 | 0.001 | 0.287 | 0.002 | 0.003 | 1.116 | 0.001 | 806 | 3.7 |
| 0.8 | 0.001 | 0.297 | 0.004 | 0.006 | 1.690 | 0.001 | 952 | 4.41 |
| 1.0 | 0.002 | 0.251 | 0.004 | 0.004 | 1.294 | 0.001 | 875 | 4.1 |
| 1.2 | 0.002 | 0.255 | 0.003 | 0.004 | 0.835 | 0.001 | 681 | 3.23 |
| 1.4 | 0.002 | 0.224 | 0.002 | 0.004 | 0.638 | 0.001 | 548 | 2.62 |
| 1.6 | 0.002 | 0.182 | 0.002 | 0.004 | 0.658 | 0.001 | 528 | 2.53 |
| 1.8 | 0.002 | 0.158 | 0.003 | 0.004 | 0.869 | 0.001 | 553 | 2.65 |
| 2.0 | 0.002 | 0.141 | 0.003 | 0.003 | 0.820 | 0.001 | 516 | 2.49 |
| 2.2 | 0.003 | 0.171 | 0.002 | 0.003 | 0.519 | 0.001 | 403 | 1.99 |
| 2.4 | 0.003 | 0.290 | 0.001 | 0.003 | 0.289 | 0.002 | 294 | 1.51 |
| 2.6 | 0.003 | 0.519 | 0.001 | 0.003 | 0.205 | 0.004 | 235 | 1.27 |
| 2.8 | 0.002 | 0.672 | 0.002 | 0.004 | 0.144 | 0.005 | 213 | 1.2 |
| 3.0 | 0.001 | 0.673 | 0.002 | 0.006 | 0.138 | 0.005 | 207 | 1.2 |
| 3.2 | 0.001 | 0.635 | 0.002 | 0.007 | 0.155 | 0.005 | 211 | 1.25 |
| 3.4 | 0.001 | 0.624 | 0.002 | 0.011 | 0.163 | 0.005 | 221 | 1.36 |
| 3.6 | 0.001 | 0.708 | 0.003 | 0.019 | 0.161 | 0.006 | 239 | 1.56 |
| 3.8 | 0.001 | 0.882 | 0.004 | 0.027 | 0.166 | 0.007 | 256 | 1.79 |
| 4.0 | 0.001 | 0.913 | 0.007 | 0.030 | 0.154 | 0.007 | 255 | 1.93 |
| 4.2 | 0.002 | 0.770 | 0.009 | 0.030 | 0.116 | 0.006 | 235 | 1.93 |
| 4.4 | 0.002 | 0.641 | 0.010 | 0.028 | 0.115 | 0.005 | 215 | 1.88 |
| 4.6 | 0.002 | 0.560 | 0.011 | 0.025 | 0.121 | 0.004 | 203 | 1.83 |
| 4.8 | 0.002 | 0.483 | 0.011 | 0.019 | 0.131 | 0.003 | 199 | 1.83 |
| 5.0 | 0.002 | 0.517 | 0.013 | 0.023 | 0.147 | 0.003 | 200 | 1.88 |
| 5.2 | 0.002 | 0.483 | 0.014 | 0.025 | 0.135 | 0.003 | 197 | 1.94 |
| 5.4 | 0.001 | 0.369 | 0.016 | 0.019 | 0.115 | 0.002 | 209 | 2.17 |
| 5.6 | 0.001 | 0.458 | 0.028 | 0.018 | 0.203 | 0.002 | 255 | 2.7 |
| 5.8 | 0.002 | 0.618 | 0.040 | 0.020 | 0.324 | 0.002 | 290 | 3.13 |
| 6.0 | 0.002 | 0.464 | 0.037 | 0.015 | 0.225 | 0.001 | 261 | 2.98 |
| 6.2 | 0.001 | 0.318 | 0.029 | 0.011 | 0.138 | 0.001 | 195 | 2.42 |
| 6.4 | 0.001 | 0.237 | 0.024 | 0.008 | 0.100 | 0.001 | 137 | 1.84 |
| 6.6 | 0.001 | 0.148 | 0.018 | 0.004 | 0.063 | 0.000 | 89 | 1.28 |
| 6.8 | 0.000 | 0.076 | 0.011 | 0.001 | 0.032 | 0.000 | 49.8 | 0.76 |
| 7.0 | 0.000 | 0.022 | 0.004 | 0.000 | 0.008 | 0.000 | 21.6 | 0.352 |
| 7.2 | 0.000 | 0.003 | 0.001 | 0.000 | 0.001 | 0.000 | 6.65 | 0.116 |
| 22.6 | 0.002 | 0.000 | 0.000 | 0.000 | 0.000 | 0.000 | 93.9 | 1.99 |
| 22.8 | 0.070 | 0.000 | 0.000 | 0.001 | 0.001 | 0.000 | 407 | 8.61 |
| 23.0 | 0.587 | 0.000 | 0.000 | 0.005 | 0.008 | 0.002 | 1070 | 22.6 |
| 23.2 | 1.397 | 0.000 | 0.002 | 0.014 | 0.017 | 0.005 | 1780 | 37.8 |
| 23.4 | 1.609 | 0.000 | 0.007 | 0.018 | 0.017 | 0.005 | 2000 | 42.6 |
| 23.6 | 1.050 | 0.000 | 0.010 | 0.012 | 0.008 | 0.003 | 1590 | 34 |
| 23.8 | 0.517 | 0.000 | 0.009 | 0.005 | 0.002 | 0.001 | 951 | 20.4 |
| 24.0 | 0.193 | 0.000 | 0.005 | 0.001 | 0.000 | 0.000 | 442 | 9.53 |
| 24.2 | 0.043 | 0.000 | 0.001 | 0.000 | 0.000 | 0.000 | 159 | 3.44 |
| 24.4 | 0.004 | 0.000 | 0.000 | 0.000 | 0.000 | 0.000 | 41.4 | 0.9 |

The peaks at 1.5 keV are below. A peak's place in LAK is the energy that has the same share of the electrons above it.

| Phase | Binding energy (eV) | In LAK (eV) | Height (b/eV per atom) | Made of |
| --- | --- | --- | --- | --- |
| NiF2 | 0.8 ± <0.1 | 0.8 | 952 | Ni d 95% |
| NiF2 | 5.8 ± <0.1 | 5.8 | 290 | Ni d 57%, F p 26%, Ni s 11% |
| NiF2 | 23.4 ± 0.6 | 24.0 | 2000 | F s 99% |

### Fe2NiO4, a competing phase

In r²SCAN+U, on a 7×6×6 mesh, the highest filled level is at 5.4420 eV. The settings and the last cycles are below, and then, as a sample of VASP's projections, those of the highest filled band of spin up at the first k-point. The atoms are 8 O, 4 Fe, 2 Ni, in that order.

```
ENCUT = 500
ISMEAR = 0
SIGMA = 0.03
ISPIN = 2
LDAU = True
LDAUL = -1 2 2
LDAUU = 0.0 2.0 2.5
METAGGA = R2SCAN
LORBIT = 1
RWIGS = 0.85 1.32 1.24

       N       E                     dE             d eps       ncg     rms          rms(c)
DAV:  17    -0.151926083164E+03    0.95519E-04   -0.33393E-04 47903   0.417E-01    0.581E-02
DAV:  18    -0.151926089434E+03   -0.62701E-05   -0.13267E-04 41376   0.386E-01
   1 F= -.15192609E+03 E0= -.15192609E+03  d E =-.338464E-18  mag=    24.0001

band    86 # energy    5.44204009 # occ.  1.00000000
ion      s     py     pz     px    dxy    dyz    dz2    dxz  x2-y2  fy3x2   fxyz   fyz2    fz3   fxz2   fzx2    fx3    tot
    1  0.000  0.000  0.000  0.119  0.000  0.000  0.000  0.000  0.000  0.000  0.000  0.000  0.000  0.000  0.000  0.000  0.119
    2  0.000  0.016  0.000  0.000  0.000  0.000  0.000  0.000  0.000  0.000  0.000  0.000  0.000  0.000  0.000  0.000  0.016
    3  0.000  0.000  0.000  0.119  0.000  0.000  0.000  0.000  0.000  0.000  0.000  0.000  0.000  0.000  0.000  0.000  0.119
    4  0.000  0.016  0.000  0.000  0.000  0.000  0.000  0.000  0.000  0.000  0.000  0.000  0.000  0.000  0.000  0.000  0.016
    5  0.000  0.016  0.000  0.000  0.000  0.000  0.000  0.000  0.000  0.000  0.000  0.000  0.000  0.000  0.000  0.000  0.016
    6  0.000  0.000  0.000  0.119  0.000  0.000  0.000  0.000  0.000  0.000  0.000  0.000  0.000  0.000  0.000  0.000  0.119
    7  0.000  0.016  0.000  0.000  0.000  0.000  0.000  0.000  0.000  0.000  0.000  0.000  0.000  0.000  0.000  0.000  0.016
    8  0.000  0.000  0.000  0.119  0.000  0.000  0.000  0.000  0.000  0.000  0.000  0.000  0.000  0.000  0.000  0.000  0.119
    9  0.000  0.000  0.000  0.000  0.019  0.000  0.000  0.000  0.000  0.000  0.001  0.000  0.000  0.000  0.000  0.000  0.019
   10  0.000  0.000  0.000  0.000  0.019  0.000  0.000  0.000  0.000  0.000  0.001  0.000  0.000  0.000  0.000  0.000  0.019
   11  0.000  0.000  0.000  0.000  0.010  0.000  0.000  0.007  0.000  0.000  0.000  0.000  0.000  0.000  0.000  0.000  0.018
   12  0.000  0.000  0.000  0.000  0.010  0.000  0.000  0.007  0.000  0.000  0.000  0.000  0.000  0.000  0.000  0.000  0.018
   13  0.000  0.000  0.000  0.000  0.115  0.007  0.000  0.000  0.000  0.000  0.000  0.000  0.000  0.000  0.000  0.000  0.122
   14  0.000  0.000  0.000  0.000  0.115  0.007  0.000  0.000  0.000  0.000  0.000  0.000  0.000  0.000  0.000  0.000  0.122
tot    0.000  0.065  0.000  0.477  0.290  0.013  0.000  0.015  0.000  0.000  0.001  0.000  0.000  0.000  0.000  0.000  0.862
```

In LAK+U, on a 7×6×6 mesh, the highest filled level is at 5.6793 eV. The settings and the last cycles are below, and then, as a sample of VASP's projections, those of the highest filled band of spin up at the first k-point. The atoms are 8 O, 4 Fe, 2 Ni, in that order.

```
ENCUT = 500
ISMEAR = 0
SIGMA = 0.03
ISPIN = 2
LDAU = True
LDAUL = -1 2 2
LDAUU = 0.0 2.0 2.5
METAGGA = LAK
LORBIT = 1
RWIGS = 0.85 1.32 1.24

       N       E                     dE             d eps       ncg     rms          rms(c)
DAV:  20    -0.343317345716E+02   -0.23983E-04   -0.10345E-04 36864   0.351E-01    0.259E-02
DAV:  21    -0.343317362414E+02   -0.16698E-05   -0.12877E-05 22592   0.126E-01
   1 F= -.34331736E+02 E0= -.34331736E+02  d E =-.432850E-15  mag=    24.0000

band    86 # energy    5.67930078 # occ.  1.00000000
ion      s     py     pz     px    dxy    dyz    dz2    dxz  x2-y2  fy3x2   fxyz   fyz2    fz3   fxz2   fzx2    fx3    tot
    1  0.000  0.000  0.000  0.125  0.000  0.000  0.000  0.000  0.000  0.000  0.000  0.000  0.000  0.000  0.000  0.000  0.125
    2  0.000  0.009  0.000  0.000  0.000  0.000  0.000  0.000  0.000  0.000  0.000  0.000  0.000  0.000  0.000  0.000  0.009
    3  0.000  0.000  0.000  0.125  0.000  0.000  0.000  0.000  0.000  0.000  0.000  0.000  0.000  0.000  0.000  0.000  0.125
    4  0.000  0.009  0.000  0.000  0.000  0.000  0.000  0.000  0.000  0.000  0.000  0.000  0.000  0.000  0.000  0.000  0.009
    5  0.000  0.009  0.000  0.000  0.000  0.000  0.000  0.000  0.000  0.000  0.000  0.000  0.000  0.000  0.000  0.000  0.009
    6  0.000  0.000  0.000  0.125  0.000  0.000  0.000  0.000  0.000  0.000  0.000  0.000  0.000  0.000  0.000  0.000  0.125
    7  0.000  0.009  0.000  0.000  0.000  0.000  0.000  0.000  0.000  0.000  0.000  0.000  0.000  0.000  0.000  0.000  0.009
    8  0.000  0.000  0.000  0.125  0.000  0.000  0.000  0.000  0.000  0.000  0.000  0.000  0.000  0.000  0.000  0.000  0.125
    9  0.000  0.000  0.000  0.000  0.015  0.000  0.000  0.000  0.000  0.000  0.001  0.000  0.000  0.000  0.000  0.000  0.016
   10  0.000  0.000  0.000  0.000  0.015  0.000  0.000  0.000  0.000  0.000  0.001  0.000  0.000  0.000  0.000  0.000  0.016
   11  0.000  0.000  0.000  0.000  0.005  0.000  0.000  0.007  0.000  0.000  0.000  0.000  0.000  0.000  0.000  0.000  0.012
   12  0.000  0.000  0.000  0.000  0.005  0.000  0.000  0.007  0.000  0.000  0.000  0.000  0.000  0.000  0.000  0.000  0.012
   13  0.000  0.000  0.000  0.000  0.129  0.004  0.000  0.000  0.000  0.000  0.000  0.000  0.000  0.000  0.000  0.000  0.133
   14  0.000  0.000  0.000  0.000  0.128  0.004  0.000  0.000  0.000  0.000  0.000  0.000  0.000  0.000  0.000  0.000  0.133
tot    0.000  0.037  0.000  0.500  0.299  0.009  0.000  0.014  0.000  0.000  0.002  0.000  0.000  0.000  0.000  0.000  0.860
```

The filled states of r²SCAN+U, per eV and atom, summed from VASP's projections with a Gaussian of standard deviation 0.15 eV, and the two spectra in barns per eV and atom, are below. Rows with next to no filled states are left out.

| Binding energy (eV) | O s | O p | Fe s | Fe p | Fe d | Fe f | Ni s | Ni p | Ni d | At 1.5 keV | At 6 keV |
| --- | --- | --- | --- | --- | --- | --- | --- | --- | --- | --- | --- |
| -0.2 | 0.000 | 0.011 | 0.000 | 0.000 | 0.002 | 0.000 | 0.000 | 0.000 | 0.004 | 16.9 | 0.0818 |
| 0.0 | 0.000 | 0.086 | 0.000 | 0.001 | 0.017 | 0.001 | 0.000 | 0.000 | 0.035 | 44.2 | 0.221 |
| 0.2 | 0.001 | 0.193 | 0.000 | 0.003 | 0.043 | 0.002 | 0.000 | 0.000 | 0.077 | 78.2 | 0.405 |
| 0.4 | 0.002 | 0.223 | 0.001 | 0.005 | 0.062 | 0.002 | 0.000 | 0.001 | 0.083 | 113 | 0.608 |
| 0.6 | 0.002 | 0.247 | 0.001 | 0.008 | 0.082 | 0.003 | 0.000 | 0.001 | 0.107 | 167 | 0.91 |
| 0.8 | 0.003 | 0.267 | 0.002 | 0.011 | 0.091 | 0.004 | 0.001 | 0.002 | 0.256 | 257 | 1.39 |
| 1.0 | 0.004 | 0.270 | 0.003 | 0.013 | 0.095 | 0.004 | 0.001 | 0.003 | 0.458 | 354 | 1.9 |
| 1.2 | 0.003 | 0.263 | 0.005 | 0.014 | 0.096 | 0.004 | 0.001 | 0.004 | 0.569 | 396 | 2.14 |
| 1.4 | 0.003 | 0.245 | 0.005 | 0.012 | 0.079 | 0.005 | 0.001 | 0.004 | 0.474 | 346 | 1.91 |
| 1.6 | 0.002 | 0.215 | 0.003 | 0.011 | 0.054 | 0.004 | 0.001 | 0.005 | 0.203 | 253 | 1.51 |
| 1.8 | 0.002 | 0.244 | 0.003 | 0.013 | 0.047 | 0.004 | 0.001 | 0.006 | 0.151 | 209 | 1.38 |
| 2.0 | 0.003 | 0.321 | 0.005 | 0.018 | 0.056 | 0.006 | 0.002 | 0.009 | 0.224 | 233 | 1.62 |
| 2.2 | 0.003 | 0.360 | 0.007 | 0.021 | 0.064 | 0.007 | 0.003 | 0.009 | 0.311 | 271 | 1.9 |
| 2.4 | 0.003 | 0.347 | 0.008 | 0.018 | 0.069 | 0.006 | 0.004 | 0.008 | 0.319 | 280 | 1.98 |
| 2.6 | 0.003 | 0.353 | 0.006 | 0.016 | 0.077 | 0.006 | 0.004 | 0.008 | 0.243 | 261 | 1.89 |
| 2.8 | 0.003 | 0.397 | 0.006 | 0.018 | 0.094 | 0.007 | 0.003 | 0.010 | 0.194 | 241 | 1.82 |
| 3.0 | 0.004 | 0.428 | 0.007 | 0.022 | 0.117 | 0.007 | 0.003 | 0.012 | 0.168 | 230 | 1.84 |
| 3.2 | 0.004 | 0.393 | 0.008 | 0.026 | 0.122 | 0.006 | 0.004 | 0.011 | 0.151 | 220 | 1.87 |
| 3.4 | 0.004 | 0.347 | 0.009 | 0.026 | 0.123 | 0.005 | 0.004 | 0.010 | 0.124 | 211 | 1.91 |
| 3.6 | 0.005 | 0.364 | 0.011 | 0.029 | 0.139 | 0.006 | 0.004 | 0.010 | 0.105 | 209 | 2.01 |
| 3.8 | 0.005 | 0.408 | 0.014 | 0.033 | 0.173 | 0.007 | 0.005 | 0.010 | 0.096 | 213 | 2.13 |
| 4.0 | 0.005 | 0.384 | 0.013 | 0.029 | 0.187 | 0.006 | 0.007 | 0.008 | 0.093 | 213 | 2.18 |
| 4.2 | 0.005 | 0.317 | 0.013 | 0.022 | 0.174 | 0.004 | 0.009 | 0.006 | 0.100 | 208 | 2.16 |
| 4.4 | 0.006 | 0.255 | 0.013 | 0.018 | 0.157 | 0.003 | 0.009 | 0.005 | 0.108 | 202 | 2.13 |
| 4.6 | 0.006 | 0.237 | 0.014 | 0.018 | 0.151 | 0.003 | 0.008 | 0.006 | 0.113 | 203 | 2.16 |
| 4.8 | 0.005 | 0.257 | 0.017 | 0.021 | 0.158 | 0.003 | 0.007 | 0.007 | 0.122 | 209 | 2.29 |
| 5.0 | 0.004 | 0.251 | 0.021 | 0.018 | 0.153 | 0.002 | 0.009 | 0.007 | 0.125 | 217 | 2.53 |
| 5.2 | 0.004 | 0.247 | 0.030 | 0.014 | 0.162 | 0.003 | 0.012 | 0.004 | 0.140 | 219 | 2.75 |
| 5.4 | 0.003 | 0.224 | 0.033 | 0.013 | 0.154 | 0.003 | 0.012 | 0.003 | 0.122 | 209 | 2.8 |
| 5.6 | 0.003 | 0.206 | 0.031 | 0.017 | 0.141 | 0.002 | 0.010 | 0.004 | 0.073 | 201 | 2.62 |
| 5.8 | 0.004 | 0.173 | 0.024 | 0.017 | 0.272 | 0.002 | 0.007 | 0.005 | 0.050 | 215 | 2.33 |
| 6.0 | 0.004 | 0.113 | 0.014 | 0.010 | 0.510 | 0.001 | 0.004 | 0.002 | 0.040 | 242 | 2.02 |
| 6.2 | 0.003 | 0.100 | 0.011 | 0.007 | 0.538 | 0.001 | 0.002 | 0.002 | 0.039 | 254 | 1.78 |
| 6.4 | 0.002 | 0.103 | 0.010 | 0.006 | 0.497 | 0.001 | 0.002 | 0.002 | 0.039 | 246 | 1.61 |
| 6.6 | 0.002 | 0.109 | 0.009 | 0.006 | 0.471 | 0.001 | 0.002 | 0.002 | 0.037 | 229 | 1.45 |
| 6.8 | 0.002 | 0.106 | 0.007 | 0.006 | 0.407 | 0.001 | 0.001 | 0.002 | 0.032 | 208 | 1.31 |
| 7.0 | 0.001 | 0.105 | 0.006 | 0.006 | 0.369 | 0.001 | 0.002 | 0.002 | 0.021 | 196 | 1.28 |
| 7.2 | 0.001 | 0.124 | 0.009 | 0.006 | 0.399 | 0.001 | 0.004 | 0.002 | 0.013 | 204 | 1.4 |
| 7.4 | 0.001 | 0.166 | 0.010 | 0.007 | 0.515 | 0.001 | 0.005 | 0.002 | 0.012 | 212 | 1.49 |
| 7.6 | 0.001 | 0.155 | 0.009 | 0.008 | 0.465 | 0.001 | 0.004 | 0.002 | 0.010 | 185 | 1.32 |
| 7.8 | 0.000 | 0.079 | 0.005 | 0.005 | 0.218 | 0.001 | 0.003 | 0.001 | 0.005 | 125 | 0.952 |
| 8.0 | 0.000 | 0.043 | 0.005 | 0.003 | 0.097 | 0.000 | 0.002 | 0.001 | 0.003 | 69.8 | 0.62 |
| 8.2 | 0.000 | 0.030 | 0.005 | 0.002 | 0.063 | 0.000 | 0.001 | 0.001 | 0.002 | 36.7 | 0.389 |
| 8.4 | 0.000 | 0.009 | 0.002 | 0.000 | 0.017 | 0.000 | 0.000 | 0.000 | 0.001 | 16.5 | 0.196 |
| 8.6 | 0.000 | 0.001 | 0.000 | 0.000 | 0.001 | 0.000 | 0.000 | 0.000 | 0.000 | 5.16 | 0.0648 |
| 17.6 | 0.003 | 0.000 | 0.000 | 0.000 | 0.000 | 0.000 | 0.000 | 0.000 | 0.000 | 42.5 | 0.824 |
| 17.8 | 0.059 | 0.000 | 0.000 | 0.002 | 0.002 | 0.000 | 0.000 | 0.000 | 0.001 | 152 | 2.96 |
| 18.0 | 0.313 | 0.000 | 0.002 | 0.010 | 0.011 | 0.002 | 0.000 | 0.003 | 0.004 | 330 | 6.43 |
| 18.2 | 0.505 | 0.000 | 0.005 | 0.015 | 0.019 | 0.004 | 0.001 | 0.005 | 0.005 | 463 | 9.04 |
| 18.4 | 0.421 | 0.000 | 0.005 | 0.014 | 0.015 | 0.004 | 0.002 | 0.004 | 0.002 | 479 | 9.4 |
| 18.6 | 0.328 | 0.000 | 0.006 | 0.012 | 0.009 | 0.003 | 0.002 | 0.002 | 0.002 | 466 | 9.21 |
| 18.8 | 0.419 | 0.000 | 0.007 | 0.014 | 0.013 | 0.003 | 0.002 | 0.004 | 0.004 | 524 | 10.3 |
| 19.0 | 0.601 | 0.000 | 0.010 | 0.017 | 0.023 | 0.004 | 0.003 | 0.006 | 0.006 | 596 | 11.8 |
| 19.2 | 0.533 | 0.000 | 0.012 | 0.015 | 0.021 | 0.004 | 0.004 | 0.004 | 0.004 | 574 | 11.4 |
| 19.4 | 0.411 | 0.000 | 0.011 | 0.012 | 0.014 | 0.004 | 0.004 | 0.002 | 0.002 | 450 | 9.02 |
| 19.6 | 0.207 | 0.000 | 0.008 | 0.006 | 0.005 | 0.002 | 0.003 | 0.001 | 0.001 | 292 | 5.94 |
| 19.8 | 0.115 | 0.000 | 0.006 | 0.003 | 0.002 | 0.001 | 0.002 | 0.001 | 0.000 | 176 | 3.65 |
| 20.0 | 0.097 | 0.000 | 0.007 | 0.002 | 0.002 | 0.001 | 0.002 | 0.000 | 0.000 | 112 | 2.37 |
| 20.2 | 0.054 | 0.000 | 0.004 | 0.001 | 0.001 | 0.000 | 0.001 | 0.000 | 0.000 | 67.5 | 1.45 |
| 20.4 | 0.015 | 0.000 | 0.001 | 0.000 | 0.000 | 0.000 | 0.000 | 0.000 | 0.000 | 31 | 0.672 |
| 20.6 | 0.001 | 0.000 | 0.000 | 0.000 | 0.000 | 0.000 | 0.000 | 0.000 | 0.000 | 9.63 | 0.211 |

The peaks at 1.5 keV are below. A peak's place in LAK is the energy that has the same share of the electrons above it.

| Phase | Binding energy (eV) | In LAK (eV) | Height (b/eV per atom) | Made of |
| --- | --- | --- | --- | --- |
| Fe2NiO4 | 1.2 ± <0.1 | 1.2 | 396 | Ni d 81% |
| Fe2NiO4 | 2.3 ± 0.1 | 2.4 | 280 | Ni d 69%, O p 10% |
| Fe2NiO4 | 6.2 ± 0.2 | 6.4 | 254 | Fe d 76%, Ni d 11% |
| Fe2NiO4 | 19.1 ± 0.5 | 19.6 | 600 | O s 94% |

### Ni, a competing phase

In r²SCAN, on a 18×18×18 mesh, the Fermi level is at 8.3679 eV. The settings and the last cycles are below, and then, as a sample of VASP's projections, those of the highest filled band of spin up at the first k-point. The atoms are 1 Ni, in that order.

```
ENCUT = 500
ISMEAR = 0
SIGMA = 0.1
ISPIN = 2
METAGGA = R2SCAN
LORBIT = 1
RWIGS = 1.24

       N       E                     dE             d eps       ncg     rms          rms(c)
DAV:  16    -0.128661688671E+02    0.19408E-05   -0.39589E-07 14030   0.349E-02    0.807E-03
DAV:  17    -0.128661679625E+02    0.90462E-06   -0.72552E-07  9392   0.761E-02
   1 F= -.12866168E+02 E0= -.12863512E+02  d E =-.531139E-02  mag=     0.7587

band    10 # energy    6.61285007 # occ.  1.00000000
ion      s     py     pz     px    dxy    dyz    dz2    dxz  x2-y2  fy3x2   fxyz   fyz2    fz3   fxz2   fzx2    fx3    tot
    1  0.000  0.000  0.000  0.000  0.000  0.000  0.000  0.000  0.979  0.000  0.000  0.000  0.000  0.000  0.000  0.000  0.979
```

In LAK, on a 18×18×18 mesh, the Fermi level is at 9.0058 eV. The settings and the last cycles are below, and then, as a sample of VASP's projections, those of the highest filled band of spin up at the first k-point. The atoms are 1 Ni, in that order.

```
ENCUT = 500
ISMEAR = 0
SIGMA = 0.1
ISPIN = 2
METAGGA = LAK
LORBIT = 1
RWIGS = 1.24

       N       E                     dE             d eps       ncg     rms          rms(c)
DAV:  20     0.793949187078E+01   -0.30265E-05   -0.75550E-08  9104   0.894E-03    0.371E-04
DAV:  21     0.793949263276E+01    0.76198E-06   -0.32002E-08  9012   0.893E-03
   1 F= 0.79394926E+01 E0= 0.79417211E+01  d E =-.445687E-02  mag=     0.7990

band    10 # energy    6.80261321 # occ.  1.00000000
ion      s     py     pz     px    dxy    dyz    dz2    dxz  x2-y2  fy3x2   fxyz   fyz2    fz3   fxz2   fzx2    fx3    tot
    1  0.000  0.000  0.000  0.000  0.000  0.000  0.980  0.000  0.000  0.000  0.000  0.000  0.000  0.000  0.000  0.000  0.980
```

The filled states of r²SCAN, per eV and atom, summed from VASP's projections with a Gaussian of standard deviation 0.15 eV, and the two spectra in barns per eV and atom, are below. Rows with next to no filled states are left out.

| Binding energy (eV) | Ni s | Ni p | Ni d | Ni f | At 1.5 keV | At 6 keV |
| --- | --- | --- | --- | --- | --- | --- |
| -0.4 | 0.000 | 0.000 | 0.008 | 0.000 | 45.6 | 0.275 |
| -0.2 | 0.002 | 0.004 | 0.110 | 0.000 | 156 | 0.95 |
| 0.0 | 0.009 | 0.019 | 0.485 | 0.002 | 341 | 2.05 |
| 0.2 | 0.014 | 0.028 | 0.838 | 0.003 | 512 | 3 |
| 0.4 | 0.010 | 0.022 | 0.847 | 0.003 | 614 | 3.48 |
| 0.6 | 0.010 | 0.026 | 0.918 | 0.003 | 729 | 4 |
| 0.8 | 0.013 | 0.028 | 1.182 | 0.004 | 976 | 5.13 |
| 1.0 | 0.011 | 0.033 | 1.990 | 0.005 | 1350 | 6.79 |
| 1.2 | 0.008 | 0.039 | 2.753 | 0.007 | 1660 | 8.18 |
| 1.4 | 0.009 | 0.044 | 2.579 | 0.007 | 1760 | 8.71 |
| 1.6 | 0.013 | 0.060 | 2.419 | 0.008 | 1710 | 8.77 |
| 1.8 | 0.016 | 0.072 | 2.337 | 0.009 | 1650 | 8.76 |
| 2.0 | 0.019 | 0.084 | 2.250 | 0.009 | 1550 | 8.57 |
| 2.2 | 0.018 | 0.095 | 1.952 | 0.009 | 1420 | 8.03 |
| 2.4 | 0.013 | 0.090 | 1.690 | 0.009 | 1300 | 7.39 |
| 2.6 | 0.010 | 0.081 | 1.675 | 0.008 | 1270 | 7.13 |
| 2.8 | 0.011 | 0.082 | 1.872 | 0.007 | 1310 | 7.28 |
| 3.0 | 0.014 | 0.087 | 1.915 | 0.007 | 1320 | 7.43 |
| 3.2 | 0.016 | 0.092 | 1.738 | 0.007 | 1250 | 7.27 |
| 3.4 | 0.017 | 0.091 | 1.574 | 0.006 | 1150 | 6.85 |
| 3.6 | 0.017 | 0.082 | 1.393 | 0.005 | 1030 | 6.35 |
| 3.8 | 0.021 | 0.074 | 1.198 | 0.005 | 912 | 6.01 |
| 4.0 | 0.032 | 0.074 | 1.052 | 0.004 | 829 | 6 |
| 4.2 | 0.041 | 0.070 | 0.983 | 0.003 | 792 | 6.37 |
| 4.4 | 0.059 | 0.067 | 1.009 | 0.003 | 790 | 7.11 |
| 4.6 | 0.087 | 0.070 | 1.013 | 0.003 | 774 | 7.84 |
| 4.8 | 0.097 | 0.059 | 0.876 | 0.002 | 700 | 8.04 |
| 5.0 | 0.099 | 0.052 | 0.637 | 0.001 | 580 | 7.81 |
| 5.2 | 0.111 | 0.054 | 0.438 | 0.001 | 459 | 7.48 |
| 5.4 | 0.114 | 0.053 | 0.305 | 0.001 | 352 | 6.86 |
| 5.6 | 0.090 | 0.038 | 0.178 | 0.000 | 256 | 5.86 |
| 5.8 | 0.076 | 0.032 | 0.091 | 0.000 | 187 | 5.06 |
| 6.0 | 0.084 | 0.034 | 0.061 | 0.000 | 151 | 4.71 |
| 6.2 | 0.082 | 0.033 | 0.042 | 0.000 | 127 | 4.35 |
| 6.4 | 0.062 | 0.024 | 0.025 | 0.000 | 104 | 3.8 |
| 6.6 | 0.055 | 0.019 | 0.017 | 0.000 | 90.9 | 3.5 |
| 6.8 | 0.068 | 0.022 | 0.016 | 0.000 | 87.6 | 3.51 |
| 7.0 | 0.066 | 0.020 | 0.012 | 0.000 | 82.6 | 3.41 |
| 7.2 | 0.055 | 0.016 | 0.008 | 0.000 | 73 | 3.09 |
| 7.4 | 0.049 | 0.012 | 0.006 | 0.000 | 65.6 | 2.85 |
| 7.6 | 0.053 | 0.012 | 0.005 | 0.000 | 63.1 | 2.81 |
| 7.8 | 0.056 | 0.012 | 0.004 | 0.000 | 60.4 | 2.74 |
| 8.0 | 0.046 | 0.009 | 0.002 | 0.000 | 54.6 | 2.52 |
| 8.2 | 0.041 | 0.007 | 0.002 | 0.000 | 49.4 | 2.32 |
| 8.4 | 0.045 | 0.007 | 0.001 | 0.000 | 46.6 | 2.22 |
| 8.6 | 0.041 | 0.005 | 0.001 | 0.000 | 43.2 | 2.08 |
| 8.8 | 0.036 | 0.004 | 0.001 | 0.000 | 38.7 | 1.89 |
| 9.0 | 0.034 | 0.003 | 0.000 | 0.000 | 34.4 | 1.7 |
| 9.2 | 0.031 | 0.002 | 0.000 | 0.000 | 30.4 | 1.52 |
| 9.4 | 0.026 | 0.001 | 0.000 | 0.000 | 25.4 | 1.28 |
| 9.6 | 0.020 | 0.001 | 0.000 | 0.000 | 19.5 | 0.993 |
| 9.8 | 0.014 | 0.000 | 0.000 | 0.000 | 13.2 | 0.675 |
| 10.0 | 0.006 | 0.000 | 0.000 | 0.000 | 7.23 | 0.372 |

The peaks at 1.5 keV are below. A peak's place in LAK is the energy that has the same share of the electrons above it.

| Phase | Binding energy (eV) | In LAK (eV) | Height (b/eV per atom) | Made of |
| --- | --- | --- | --- | --- |
| Ni | 1.4 ± 0.3 | 1.7 | 1760 | Ni d 97% |

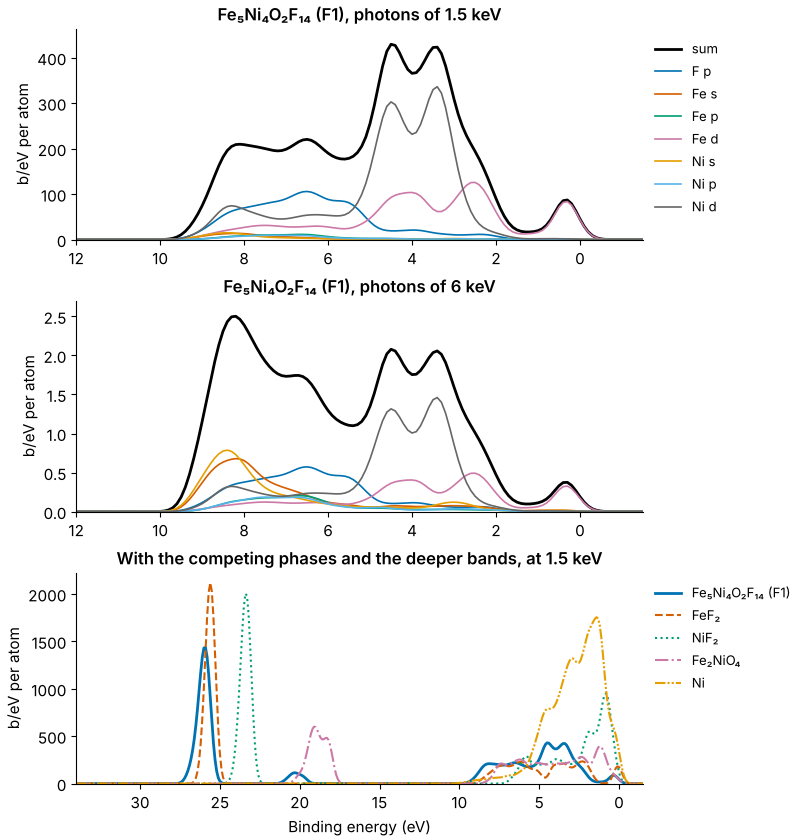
The valence photoemission of Fe5Ni4O2F14 (F1) in r²SCAN+U (with no U in Ni) without spin–orbit coupling, by orbital at two photon energies, and beside its competing phases. Each crystal's energies are counted from its own valence top, or Fermi level if it has no gap, and lines are drawn 0.6 eV wide. The first two panels are scaled to the upper band, so a deeper peak may run off them.


Each is the whole time from the start to the converged result. Like runs can differ several times over from one machine to another.

```
```

